# Simulated properties of Ba3Ta4Ga13, polymorph S3

Ba3Ta4Ga13 is treated as an alloy, with no charges. A structure search gave the polymorphs and their orderings their names. “The learned potential” is the interatomic potential of that search. PET-MAD and PET-OMat are open learned potentials, and are named wherever they're used. Our DFT code, like VASP, is a plane-wave DFT code. These logs supplement a report on the compound, whose other calculations supply the inputs that aren't derived here.

S3, an ordered state, as relaxed in r²SCAN+rVV10 with no U, in fractional coordinates:
Cm; a 47.786, b 4.431, c 8.123, α 90.0, β 93.7, γ 90.0
Ba 2a 0.919 0.500 0.704
Ba 2a 0.510 0.500 0.239
Ba 2a 0.650 0.500 0.783
Ba 2a 0.516 0.000 0.738
Ba 2a 0.870 0.500 0.186
Ba 2a 0.610 0.500 0.278
Ta 2a 0.713 0.000 0.602
Ta 2a 0.736 0.500 0.989
Ta 2a 0.790 0.500 0.145
Ta 2a 0.738 0.500 0.343
Ta 2a 0.705 0.000 0.263
Ta 2a 0.799 0.500 0.806
Ta 2a 0.767 0.000 0.495
Ta 2a 0.765 0.000 0.856
Ga 2a 0.819 0.000 0.670
Ga 2a 0.569 0.500 0.919
Ga 2a 0.968 0.000 0.558
Ga 2a 0.869 0.000 0.514
Ga 2a 0.687 0.500 0.462
Ga 2a 0.657 0.000 0.464
Ga 2a 0.684 0.500 0.125
Ga 2a 0.854 0.500 0.684
Ga 2a 0.956 0.500 0.373
Ga 2a 0.746 0.500 0.671
Ga 2a 0.869 0.000 0.862
Ga 2a 0.568 0.500 0.600
Ga 2a 0.651 0.000 0.122
Ga 2a 0.820 0.000 0.326
Ga 2a 0.604 0.000 0.936
Ga 2a 0.800 0.500 0.470
Ga 2a 0.922 0.000 0.055
Ga 2a 0.559 0.000 0.416
Ga 2a 0.959 0.500 0.060
Ga 2a 0.819 0.000 0.009
Ga 2a 0.703 0.000 0.917
Ga 2a 0.604 0.000 0.611
Ga 2a 0.920 0.000 0.375
Ga 2a 0.757 0.000 0.171
Ga 2a 0.558 0.000 0.095
Ga 2a 0.966 0.000 0.884
Ba has 18 to 21 neighbours at 3.12–4.78 Å (uncounted ones from 4.05); Ta has 10 to 12 neighbours at 2.62–3.82 Å (uncounted ones from 2.96); Ga has 2 to 10 neighbours at 2.55–4.07 Å (uncounted ones from 2.71).

A calculation below may use another cell or other axes, or relax the structure again.

## Vibrations at the zone centre, in DFT: polymorph S3 of Ba3Ta4Ga13

### The relaxed cell

Frequencies are curvatures of the energy at its minimum, and a low one moves a lot with a small error in the structure. So the cell and the atoms were relaxed again with the settings that give the forces: r²SCAN+rVV10 in our DFT code, with projector-augmented waves up to 500 eV and a mesh of 8×5×2 k-points through Γ. All the runs here are without spin polarisation or spin–orbit coupling, so what follows holds for the unpolarised crystal only. Our DFT code's steps follow, between which the energy can also shift slightly as the basis follows the cell. The aim was forces under 0.004 eV/Å and stresses under 0.01 GPa.

| Step | Energy above the lowest (meV/atom) | Largest force component (eV/Å) | Pressure (GPa) |
| --- | --- | --- | --- |
| 1 | 0.584 | 0.1110 | -0.059 |
| 2 | 0.528 | 0.1907 | 0.070 |
| 3 | 0.040 | 0.0714 | -0.017 |
| 4 | 0.004 | 0.0148 | 0.000 |
| 5 | 0.001 | 0.0059 | -0.001 |
| 6 | 0.000 | 0.0012 | 0.000 |

The volume went from 21.457 to 21.443 Å³ per atom. The total energy at rest is -5345.9044 eV per atom, which compares only with runs of the same build and settings. The space group is Cm and the point group m. The primitive cell that it returned, averaged over that symmetry, has these vectors, as rows in Å. They fix the Cartesian axes x, y and z of every tensor below:

```
 0.0000   4.4082   0.0000
-0.5205   0.0000   8.1005
24.0190  -2.2041   0.0177
```

The conventional cell, to whose axes a, b and c the modes' labels refer, is:

```
48.0380   0.0000   0.0354
 0.0000   4.4082   0.0000
-0.5205   0.0000   8.1005
```

| Atom | Fractional coordinates in the primitive cell |
| --- | --- |
| Ga1 | 0.81862 0.66298 0.63724 |
| Ga2 | 0.06918 0.92214 0.13836 |
| Ga3 | 0.96685 0.55964 0.93370 |
| Ga4 | 0.86905 0.51249 0.73809 |
| Ga5 | 0.18718 0.46340 0.37435 |
| Ga6 | 0.65677 0.46506 0.31354 |
| Ga7 | 0.18345 0.12486 0.36691 |
| Ga8 | 0.35320 0.68648 0.70640 |
| Ga9 | 0.45706 0.37634 0.91412 |
| Ga10 | 0.24628 0.66886 0.49257 |
| Ga11 | 0.86971 0.86478 0.73941 |
| Ga12 | 0.06834 0.60248 0.13669 |
| Ga13 | 0.65100 0.12441 0.30200 |
| Ga14 | 0.82000 0.32143 0.64000 |
| Ga15 | 0.60449 0.94009 0.20898 |
| Ga16 | 0.29999 0.46646 0.59998 |
| Ga17 | 0.92170 0.05256 0.84341 |
| Ga18 | 0.55942 0.41879 0.11884 |
| Ga19 | 0.45922 0.06216 0.91843 |
| Ga20 | 0.81916 0.00477 0.63832 |
| Ga21 | 0.70291 0.91642 0.40583 |
| Ga22 | 0.60433 0.61408 0.20867 |
| Ga23 | 0.92006 0.37381 0.84012 |
| Ga24 | 0.75660 0.16851 0.51320 |
| Ga25 | 0.55856 0.09759 0.11711 |
| Ga26 | 0.96669 0.88754 0.93338 |
| Ba1 | 0.41846 0.70646 0.83691 |
| Ba2 | 0.01059 0.24094 0.02117 |
| Ba3 | 0.14991 0.78370 0.29982 |
| Ba4 | 0.51575 0.74136 0.03149 |
| Ba5 | 0.36983 0.18337 0.73965 |
| Ba6 | 0.11075 0.28088 0.22150 |
| Ta1 | 0.71321 0.60277 0.42642 |
| Ta2 | 0.23576 0.98618 0.47151 |
| Ta3 | 0.29004 0.14140 0.58008 |
| Ta4 | 0.23783 0.34165 0.47565 |
| Ta5 | 0.70459 0.26052 0.40919 |
| Ta6 | 0.29897 0.80163 0.59794 |
| Ta7 | 0.76729 0.49246 0.53458 |
| Ta8 | 0.76559 0.85365 0.53118 |

On the 8×5×2 k-mesh, r²SCAN+rVV10 gives this structure no gap. The levels are filled as a metal's, with a Gaussian smearing of 0.1 eV, and the frequencies can depend on both that width and the mesh. The response to an electric field wasn't calculated, as that is done here only for gaps above 0.3 eV.

### Displaced cells and force constants

Each atom that symmetry doesn't relate to an earlier one was moved by 0.015 Å, in as many directions as its site's symmetry needs, and in both senses unless symmetry turns one into the other. That takes 160 cells, where there would be 240 without symmetry. Our DFT code returned these energies in eV (at zero smearing) and forces along x, y and z in eV/Å, with the shifts in Å:

```
at rest; energy -213836.174377
Ga1 -0.00029 -0.00026 0.00026
Ga2 -0.00006 0.00013 -0.00005
Ga3 -0.00003 -0.00008 -0.00019
Ga4 0.00108 0.00009 0.00001
Ga5 0.00003 -0.00008 0.00045
Ga6 0.00002 0.00022 -0.00028
Ga7 0.00040 -0.00058 -0.00027
Ga8 0.00013 -0.00028 -0.00019
Ga9 0.00061 0.00007 0.00012
Ga10 -0.00001 0.00013 0.00071
Ga11 0.00088 0.00094 -0.00019
Ga12 -0.00007 0.00001 0.00028
Ga13 -0.00006 0.00013 0.00052
Ga14 0.00005 -0.00044 -0.00058
Ga15 -0.00035 -0.00017 -0.00044
Ga16 -0.00053 0.00032 0.00003
Ga17 0.00019 0.00022 -0.00055
Ga18 0.00033 -0.00019 0.00037
Ga19 -0.00045 0.00024 -0.00009
Ga20 -0.00105 0.00000 -0.00047
Ga21 -0.00044 0.00062 -0.00034
Ga22 -0.00002 0.00031 -0.00013
Ga23 -0.00012 -0.00017 -0.00030
Ga24 -0.00038 0.00003 0.00087
Ga25 0.00008 -0.00031 0.00005
Ga26 -0.00021 -0.00030 0.00011
Ba1 -0.00075 -0.00029 0.00057
Ba2 0.00016 -0.00020 -0.00031
Ba3 0.00012 -0.00050 -0.00044
Ba4 -0.00030 0.00040 -0.00021
Ba5 -0.00004 -0.00013 -0.00006
Ba6 0.00032 0.00002 -0.00002
Ta1 0.00002 0.00028 0.00097
Ta2 -0.00093 -0.00022 0.00060
Ta3 0.00091 0.00046 0.00024
Ta4 0.00006 -0.00019 -0.00089
Ta5 -0.00004 -0.00029 -0.00117
Ta6 0.00082 -0.00046 0.00052
Ta7 -0.00055 0.00054 0.00114
Ta8 0.00046 -0.00004 -0.00064

Ga1 moved by 0.01494 -0.00137 0.00001; energy -213836.173703
Ga1 -0.10576 0.01002 -0.00532
Ga2 -0.00015 0.00013 0.00004
Ga3 0.00010 -0.00009 0.00047
Ga4 0.01681 0.00055 -0.00840
Ga5 -0.00026 -0.00009 0.00043
Ga6 0.00020 0.00026 -0.00019
Ga7 -0.00056 -0.00063 0.00039
Ga8 0.01727 -0.00235 0.00570
Ga9 -0.00051 0.00007 0.00037
Ga10 0.00321 0.00005 0.00129
Ga11 0.01310 0.00145 0.01129
Ga12 -0.00011 0.00002 0.00039
Ga13 -0.00034 0.00010 0.00041
Ga14 -0.00578 -0.00007 -0.00372
Ga15 -0.00014 -0.00016 -0.00046
Ga16 -0.00605 -0.00158 0.00540
Ga17 -0.00021 0.00038 -0.00079
Ga18 -0.00014 -0.00019 0.00013
Ga19 -0.00079 0.00026 -0.00072
Ga20 -0.00367 -0.00008 -0.00185
Ga21 -0.00047 0.00071 -0.00100
Ga22 -0.00010 0.00030 -0.00012
Ga23 0.00067 -0.00025 -0.00118
Ga24 0.00053 0.00009 0.00206
Ga25 -0.00024 -0.00031 0.00012
Ga26 0.00068 -0.00029 0.00025
Ba1 0.00104 -0.00019 0.00126
Ba2 0.00117 -0.00020 -0.00034
Ba3 -0.00001 -0.00051 -0.00046
Ba4 -0.00038 0.00041 -0.00006
Ba5 0.00114 -0.00011 -0.00174
Ba6 0.00053 0.00002 -0.00014
Ta1 0.00011 0.00025 -0.00027
Ta2 0.00078 -0.00019 -0.00157
Ta3 0.00071 0.00061 -0.00221
Ta4 -0.00029 -0.00018 -0.00140
Ta5 -0.00011 -0.00027 -0.00145
Ta6 0.02112 -0.00868 -0.01662
Ta7 0.04069 0.00134 0.02531
Ta8 0.00618 -0.00058 -0.00528

Ga1 moved by -0.01494 0.00137 -0.00001; energy -213836.173461
Ga1 0.10549 -0.01082 0.00657
Ga2 0.00002 0.00013 -0.00014
Ga3 -0.00017 -0.00006 -0.00083
Ga4 -0.01366 -0.00033 0.00775
Ga5 0.00031 -0.00008 0.00048
Ga6 -0.00015 0.00018 -0.00037
Ga7 0.00135 -0.00054 -0.00094
Ga8 -0.01685 0.00153 -0.00599
Ga9 0.00172 0.00007 -0.00011
Ga10 -0.00331 0.00022 0.00012
Ga11 -0.01079 0.00048 -0.01108
Ga12 -0.00002 0.00000 0.00017
Ga13 0.00023 0.00015 0.00063
Ga14 0.00581 -0.00081 0.00265
Ga15 -0.00056 -0.00018 -0.00042
Ga16 0.00521 0.00228 -0.00529
Ga17 0.00054 0.00005 -0.00033
Ga18 0.00080 -0.00018 0.00061
Ga19 -0.00013 0.00023 0.00053
Ga20 0.00159 0.00008 0.00068
Ga21 -0.00040 0.00054 0.00032
Ga22 0.00005 0.00031 -0.00015
Ga23 -0.00097 -0.00009 0.00059
Ga24 -0.00128 -0.00002 -0.00037
Ga25 0.00041 -0.00031 -0.00001
Ga26 -0.00108 -0.00032 -0.00004
Ba1 -0.00238 -0.00039 -0.00009
Ba2 -0.00084 -0.00019 -0.00028
Ba3 0.00025 -0.00049 -0.00043
Ba4 -0.00022 0.00040 -0.00037
Ba5 -0.00120 -0.00015 0.00163
Ba6 0.00009 0.00002 0.00010
Ta1 -0.00013 0.00032 0.00223
Ta2 -0.00264 -0.00025 0.00278
Ta3 0.00117 0.00032 0.00265
Ta4 0.00036 -0.00019 -0.00038
Ta5 0.00006 -0.00031 -0.00087
Ta6 -0.01911 0.00819 0.01790
Ta7 -0.04361 -0.00030 -0.02441
Ta8 -0.00596 0.00050 0.00451

Ga1 moved by -0.00096 0.00000 0.01497; energy -213836.173629
Ga1 0.00113 -0.00027 -0.07784
Ga2 0.00016 0.00013 -0.00013
Ga3 0.00092 -0.00008 -0.00022
Ga4 -0.00778 0.00009 -0.00236
Ga5 0.00017 -0.00008 0.00023
Ga6 -0.00058 0.00022 -0.00057
Ga7 0.00053 -0.00057 0.00012
Ga8 0.00118 -0.00027 -0.00524
Ga9 0.00135 0.00008 -0.00043
Ga10 -0.00002 0.00013 0.00108
Ga11 0.01176 0.00095 0.00139
Ga12 -0.00006 0.00001 0.00024
Ga13 -0.00030 0.00012 0.00090
Ga14 0.00163 -0.00044 0.02241
Ga15 -0.00030 -0.00017 -0.00050
Ga16 0.00796 0.00032 0.00812
Ga17 0.00074 0.00023 0.00022
Ga18 0.00052 -0.00019 0.00050
Ga19 0.00010 0.00024 0.00023
Ga20 -0.00481 -0.00001 0.02266
Ga21 0.00008 0.00061 -0.00024
Ga22 0.00018 0.00032 -0.00025
Ga23 -0.00078 -0.00017 0.00169
Ga24 -0.00074 0.00004 0.00111
Ga25 0.00018 -0.00032 0.00008
Ga26 -0.00153 -0.00029 -0.00046
Ba1 0.00066 -0.00029 0.00014
Ba2 -0.00019 -0.00020 0.00014
Ba3 -0.00009 -0.00051 -0.00027
Ba4 -0.00017 0.00039 -0.00071
Ba5 -0.00042 -0.00014 0.00388
Ba6 0.00029 0.00002 -0.00003
Ta1 0.00372 0.00028 0.00199
Ta2 -0.00039 -0.00022 0.00286
Ta3 -0.00147 0.00046 -0.00104
Ta4 -0.00162 -0.00020 -0.00099
Ta5 -0.00086 -0.00029 -0.00278
Ta6 -0.02686 -0.00045 0.01502
Ta7 0.01972 0.00054 0.01117
Ta8 -0.00400 -0.00004 -0.00213

Ga1 moved by 0.00096 0.00000 -0.01497; energy -213836.173953
Ga1 -0.00067 -0.00025 0.07863
Ga2 -0.00028 0.00013 0.00003
Ga3 -0.00100 -0.00008 -0.00015
Ga4 0.01022 0.00010 0.00243
Ga5 -0.00009 -0.00008 0.00067
Ga6 0.00063 0.00022 0.00001
Ga7 0.00025 -0.00060 -0.00067
Ga8 -0.00108 -0.00029 0.00479
Ga9 -0.00014 0.00006 0.00069
Ga10 0.00001 0.00013 0.00033
Ga11 -0.00979 0.00094 -0.00175
Ga12 -0.00007 0.00001 0.00032
Ga13 0.00018 0.00013 0.00015
Ga14 -0.00143 -0.00044 -0.02509
Ga15 -0.00040 -0.00017 -0.00039
Ga16 -0.00922 0.00031 -0.00818
Ga17 -0.00039 0.00021 -0.00132
Ga18 0.00014 -0.00019 0.00025
Ga19 -0.00101 0.00025 -0.00042
Ga20 0.00262 0.00001 -0.02219
Ga21 -0.00092 0.00063 -0.00044
Ga22 -0.00022 0.00030 -0.00002
Ga23 0.00053 -0.00017 -0.00234
Ga24 0.00002 0.00003 0.00063
Ga25 -0.00001 -0.00030 0.00002
Ga26 0.00112 -0.00031 0.00068
Ba1 -0.00216 -0.00029 0.00100
Ba2 0.00051 -0.00020 -0.00076
Ba3 0.00031 -0.00049 -0.00062
Ba4 -0.00043 0.00041 0.00028
Ba5 0.00035 -0.00012 -0.00401
Ba6 0.00033 0.00003 -0.00001
Ta1 -0.00369 0.00028 -0.00002
Ta2 -0.00136 -0.00021 -0.00164
Ta3 0.00303 0.00047 0.00136
Ta4 0.00176 -0.00018 -0.00081
Ta5 0.00081 -0.00029 0.00045
Ta6 0.02818 -0.00047 -0.01387
Ta7 -0.02116 0.00054 -0.00889
Ta8 0.00452 -0.00004 0.00090

Ga2 moved by 0.01494 -0.00137 0.00001; energy -213836.174091
Ga1 -0.00038 -0.00026 0.00047
Ga2 -0.03125 0.00721 -0.01039
Ga3 0.00023 -0.00009 -0.00025
Ga4 0.00105 0.00009 0.00012
Ga5 -0.00023 -0.00009 0.00030
Ga6 0.00072 0.00022 -0.00014
Ga7 0.00026 -0.00057 0.00058
Ga8 0.00034 -0.00028 -0.00028
Ga9 0.00042 0.00007 0.00013
Ga10 -0.00017 0.00013 0.00060
Ga11 0.00080 0.00095 -0.00028
Ga12 -0.00144 -0.00032 -0.00026
Ga13 -0.00037 0.00022 0.00041
Ga14 0.00006 -0.00044 -0.00058
Ga15 0.01994 -0.00263 0.00140
Ga16 -0.00063 0.00032 0.00017
Ga17 0.00020 0.00021 -0.00068
Ga18 0.00427 -0.00007 0.00114
Ga19 -0.00045 0.00025 -0.00010
Ga20 -0.00122 -0.00001 -0.00058
Ga21 -0.00070 0.00062 -0.00037
Ga22 0.00037 0.00023 -0.00213
Ga23 -0.00007 -0.00017 -0.00031
Ga24 -0.00060 0.00003 0.00101
Ga25 -0.00789 -0.00393 0.00124
Ga26 -0.00098 -0.00032 0.00016
Ba1 -0.00056 -0.00028 0.00044
Ba2 0.00347 -0.00033 -0.00118
Ba3 -0.00078 -0.00050 0.00044
Ba4 0.00784 -0.00020 0.00480
Ba5 -0.00013 -0.00014 0.00002
Ba6 0.00493 0.00004 0.00383
Ta1 0.00073 0.00029 0.00086
Ta2 0.00013 -0.00024 0.00030
Ta3 0.00092 0.00048 0.00002
Ta4 0.00008 -0.00016 -0.00088
Ta5 0.00042 -0.00039 -0.00097
Ta6 0.00069 -0.00046 0.00046
Ta7 -0.00025 0.00055 0.00121
Ta8 0.00023 -0.00003 -0.00072

Ga2 moved by -0.01494 0.00137 -0.00001; energy -213836.174192
Ga1 -0.00021 -0.00026 0.00005
Ga2 0.03059 -0.00690 0.01001
Ga3 -0.00030 -0.00007 -0.00013
Ga4 0.00111 0.00009 -0.00009
Ga5 0.00030 -0.00007 0.00060
Ga6 -0.00066 0.00023 -0.00040
Ga7 0.00054 -0.00060 -0.00113
Ga8 -0.00009 -0.00028 -0.00010
Ga9 0.00080 0.00006 0.00012
Ga10 0.00015 0.00013 0.00081
Ga11 0.00096 0.00093 -0.00010
Ga12 0.00130 0.00034 0.00109
Ga13 0.00027 0.00003 0.00061
Ga14 0.00003 -0.00044 -0.00057
Ga15 -0.02025 0.00208 -0.00217
Ga16 -0.00043 0.00031 -0.00011
Ga17 0.00017 0.00023 -0.00039
Ga18 -0.00360 -0.00031 -0.00037
Ga19 -0.00047 0.00024 -0.00008
Ga20 -0.00089 0.00000 -0.00036
Ga21 -0.00020 0.00063 -0.00032
Ga22 -0.00044 0.00038 0.00184
Ga23 -0.00019 -0.00017 -0.00030
Ga24 -0.00014 0.00003 0.00073
Ga25 0.00819 0.00345 -0.00125
Ga26 0.00060 -0.00029 0.00005
Ba1 -0.00093 -0.00029 0.00071
Ba2 -0.00320 -0.00006 0.00062
Ba3 0.00115 -0.00052 -0.00137
Ba4 -0.00860 0.00105 -0.00539
Ba5 0.00007 -0.00012 -0.00015
Ba6 -0.00425 0.00001 -0.00374
Ta1 -0.00069 0.00027 0.00108
Ta2 -0.00199 -0.00020 0.00089
Ta3 0.00092 0.00045 0.00047
Ta4 0.00006 -0.00022 -0.00089
Ta5 -0.00048 -0.00019 -0.00137
Ta6 0.00096 -0.00046 0.00059
Ta7 -0.00085 0.00054 0.00107
Ta8 0.00069 -0.00005 -0.00056

Ga2 moved by -0.00096 0.00000 0.01497; energy -213836.173694
Ga1 -0.00019 -0.00024 0.00017
Ga2 -0.00812 0.00014 -0.09030
Ga3 -0.00034 -0.00008 -0.00064
Ga4 0.00106 0.00009 -0.00012
Ga5 0.00011 -0.00008 0.00049
Ga6 -0.00057 0.00021 0.00086
Ga7 0.00055 -0.00059 0.00006
Ga8 0.00009 -0.00029 -0.00004
Ga9 0.00061 0.00007 0.00018
Ga10 -0.00017 0.00013 0.00059
Ga11 0.00079 0.00095 0.00003
Ga12 -0.00334 0.00001 0.04750
Ga13 -0.00070 0.00013 0.00129
Ga14 0.00001 -0.00045 -0.00053
Ga15 0.00712 -0.00017 -0.00195
Ga16 -0.00056 0.00032 -0.00005
Ga17 0.00040 0.00021 -0.00074
Ga18 0.00251 -0.00019 0.00045
Ga19 -0.00015 0.00025 0.00006
Ga20 -0.00092 0.00000 -0.00047
Ga21 -0.00097 0.00062 -0.00029
Ga22 -0.00386 0.00031 -0.00069
Ga23 -0.00003 -0.00017 -0.00015
Ga24 -0.00012 0.00004 0.00081
Ga25 -0.00771 -0.00031 0.02562
Ga26 -0.00059 -0.00031 0.00044
Ba1 -0.00072 -0.00029 0.00055
Ba2 -0.00027 -0.00020 0.00078
Ba3 0.00012 -0.00050 -0.00052
Ba4 0.00584 0.00040 0.00106
Ba5 -0.00020 -0.00013 -0.00005
Ba6 0.00944 0.00003 0.01399
Ta1 0.00112 0.00027 0.00094
Ta2 -0.00032 -0.00022 0.00071
Ta3 0.00088 0.00046 0.00008
Ta4 0.00035 -0.00020 -0.00048
Ta5 -0.00152 -0.00028 -0.00084
Ta6 0.00078 -0.00047 0.00051
Ta7 -0.00057 0.00054 0.00118
Ta8 0.00016 -0.00003 -0.00048

Ga2 moved by 0.00096 0.00000 -0.01497; energy -213836.173700
Ga1 -0.00039 -0.00027 0.00035
Ga2 0.00820 0.00012 0.09251
Ga3 0.00027 -0.00007 0.00026
Ga4 0.00110 0.00009 0.00015
Ga5 -0.00007 -0.00008 0.00041
Ga6 0.00065 0.00023 -0.00144
Ga7 0.00025 -0.00058 -0.00061
Ga8 0.00016 -0.00027 -0.00034
Ga9 0.00062 0.00007 0.00007
Ga10 0.00015 0.00012 0.00082
Ga11 0.00098 0.00093 -0.00041
Ga12 0.00326 0.00000 -0.04984
Ga13 0.00055 0.00012 -0.00026
Ga14 0.00009 -0.00043 -0.00062
Ga15 -0.00802 -0.00017 0.00098
Ga16 -0.00050 0.00031 0.00011
Ga17 -0.00003 0.00022 -0.00036
Ga18 -0.00185 -0.00019 0.00029
Ga19 -0.00075 0.00024 -0.00024
Ga20 -0.00118 -0.00001 -0.00047
Ga21 0.00008 0.00062 -0.00039
Ga22 0.00375 0.00031 0.00048
Ga23 -0.00022 -0.00017 -0.00046
Ga24 -0.00064 0.00003 0.00093
Ga25 0.00766 -0.00031 -0.02525
Ga26 0.00017 -0.00030 -0.00021
Ba1 -0.00078 -0.00028 0.00059
Ba2 0.00056 -0.00020 -0.00135
Ba3 0.00011 -0.00050 -0.00036
Ba4 -0.00652 0.00041 -0.00150
Ba5 0.00013 -0.00013 -0.00008
Ba6 -0.00847 0.00002 -0.01364
Ta1 -0.00110 0.00030 0.00100
Ta2 -0.00155 -0.00021 0.00050
Ta3 0.00095 0.00046 0.00041
Ta4 -0.00021 -0.00018 -0.00131
Ta5 0.00151 -0.00030 -0.00150
Ta6 0.00085 -0.00045 0.00053
Ta7 -0.00053 0.00055 0.00109
Ta8 0.00076 -0.00005 -0.00081

Ga3 moved by 0.01494 -0.00137 0.00001; energy -213836.173996
Ga1 -0.00016 -0.00027 0.00123
Ga2 0.00021 0.00012 -0.00034
Ga3 -0.05434 0.00602 -0.00942
Ga4 0.00169 0.00008 0.00066
Ga5 0.00011 -0.00009 0.00049
Ga6 -0.00005 0.00023 -0.00017
Ga7 0.00066 -0.00059 -0.00037
Ga8 0.00147 -0.00031 0.00009
Ga9 -0.00695 -0.00377 0.00481
Ga10 0.00007 0.00012 0.00052
Ga11 -0.00010 0.00092 -0.00118
Ga12 -0.00048 0.00000 0.00025
Ga13 -0.00011 0.00011 0.00042
Ga14 0.00075 -0.00044 -0.00175
Ga15 -0.00034 -0.00017 -0.00014
Ga16 -0.00056 0.00034 -0.00026
Ga17 0.00297 0.00007 -0.00158
Ga18 0.00234 -0.00019 0.00100
Ga19 0.00239 0.00035 0.00168
Ga20 -0.00124 -0.00002 -0.00019
Ga21 -0.00109 0.00063 -0.00039
Ga22 -0.00007 0.00030 -0.00084
Ga23 0.02859 0.00053 0.00986
Ga24 -0.00042 0.00002 0.00107
Ga25 0.00126 -0.00029 -0.00002
Ga26 -0.00425 -0.00101 -0.00189
Ba1 0.01102 -0.00158 -0.00532
Ba2 0.00405 -0.00016 -0.00481
Ba3 0.00053 -0.00050 -0.00036
Ba4 0.00769 -0.00046 0.00415
Ba5 0.00067 -0.00016 0.00045
Ba6 0.00005 0.00003 0.00019
Ta1 -0.00014 0.00029 0.00125
Ta2 0.00056 -0.00024 0.00079
Ta3 0.00166 0.00050 -0.00091
Ta4 -0.00003 -0.00019 -0.00053
Ta5 0.00074 -0.00028 -0.00130
Ta6 0.00079 -0.00045 0.00246
Ta7 0.00115 0.00056 0.00136
Ta8 -0.00114 -0.00005 -0.00097

Ga3 moved by -0.01494 0.00137 -0.00001; energy -213836.173930
Ga1 -0.00043 -0.00024 -0.00070
Ga2 -0.00033 0.00014 0.00023
Ga3 0.05519 -0.00623 0.00997
Ga4 0.00044 0.00010 -0.00064
Ga5 -0.00004 -0.00008 0.00041
Ga6 0.00010 0.00022 -0.00038
Ga7 0.00012 -0.00058 -0.00017
Ga8 -0.00122 -0.00025 -0.00049
Ga9 0.00833 0.00397 -0.00451
Ga10 -0.00009 0.00014 0.00090
Ga11 0.00185 0.00095 0.00079
Ga12 0.00034 0.00002 0.00032
Ga13 -0.00001 0.00014 0.00062
Ga14 -0.00068 -0.00044 0.00060
Ga15 -0.00036 -0.00017 -0.00074
Ga16 -0.00050 0.00030 0.00033
Ga17 -0.00259 0.00036 0.00053
Ga18 -0.00169 -0.00019 -0.00025
Ga19 -0.00336 0.00013 -0.00185
Ga20 -0.00087 0.00001 -0.00074
Ga21 0.00021 0.00062 -0.00029
Ga22 0.00002 0.00031 0.00057
Ga23 -0.02996 -0.00090 -0.01150
Ga24 -0.00034 0.00005 0.00066
Ga25 -0.00110 -0.00032 0.00012
Ga26 0.00398 0.00039 0.00199
Ba1 -0.01274 0.00109 0.00659
Ba2 -0.00365 -0.00022 0.00397
Ba3 -0.00030 -0.00051 -0.00053
Ba4 -0.00811 0.00120 -0.00434
Ba5 -0.00068 -0.00009 -0.00056
Ba6 0.00057 0.00002 -0.00022
Ta1 0.00020 0.00028 0.00066
Ta2 -0.00240 -0.00019 0.00039
Ta3 0.00014 0.00043 0.00136
Ta4 0.00014 -0.00019 -0.00126
Ta5 -0.00084 -0.00030 -0.00103
Ta6 0.00087 -0.00047 -0.00143
Ta7 -0.00228 0.00053 0.00093
Ta8 0.00206 -0.00004 -0.00029

Ga3 moved by -0.00096 0.00000 0.01497; energy -213836.173696
Ga1 0.00034 -0.00026 0.00021
Ga2 -0.00014 0.00013 -0.00048
Ga3 -0.00585 -0.00008 -0.08409
Ga4 0.00095 0.00009 -0.00039
Ga5 -0.00006 -0.00008 0.00043
Ga6 -0.00004 0.00023 -0.00033
Ga7 0.00041 -0.00059 -0.00016
Ga8 -0.00026 -0.00028 -0.00109
Ga9 -0.00535 0.00007 0.02661
Ga10 0.00003 0.00013 0.00065
Ga11 -0.00002 0.00094 0.00010
Ga12 -0.00016 0.00001 0.00056
Ga13 -0.00021 0.00013 0.00073
Ga14 0.00048 -0.00044 0.00000
Ga15 -0.00045 -0.00017 -0.00033
Ga16 -0.00058 0.00032 0.00018
Ga17 -0.00083 0.00021 0.00221
Ga18 0.00101 -0.00019 0.00027
Ga19 -0.00010 0.00024 -0.00096
Ga20 -0.00091 0.00000 -0.00065
Ga21 -0.00055 0.00064 -0.00026
Ga22 -0.00021 0.00030 -0.00048
Ga23 0.02169 -0.00017 0.01322
Ga24 -0.00066 0.00004 0.00094
Ga25 0.00041 -0.00031 0.00058
Ga26 -0.00138 -0.00030 0.02511
Ba1 -0.00877 -0.00028 0.00191
Ba2 -0.00899 -0.00019 0.01097
Ba3 0.00020 -0.00050 -0.00051
Ba4 0.00866 0.00040 0.00365
Ba5 0.00125 -0.00012 0.00062
Ba6 0.00034 0.00002 0.00004
Ta1 0.00072 0.00029 0.00095
Ta2 -0.00071 -0.00022 0.00083
Ta3 -0.00013 0.00046 -0.00005
Ta4 0.00015 -0.00018 -0.00082
Ta5 -0.00013 -0.00030 -0.00123
Ta6 0.00075 -0.00046 0.00068
Ta7 -0.00104 0.00053 0.00103
Ta8 0.00014 -0.00005 -0.00063

Ga3 moved by 0.00096 0.00000 -0.01497; energy -213836.173812
Ga1 -0.00095 -0.00026 0.00031
Ga2 0.00002 0.00013 0.00038
Ga3 0.00638 -0.00008 0.08268
Ga4 0.00123 0.00009 0.00042
Ga5 0.00014 -0.00008 0.00047
Ga6 0.00008 0.00022 -0.00022
Ga7 0.00039 -0.00058 -0.00039
Ga8 0.00053 -0.00029 0.00070
Ga9 0.00633 0.00007 -0.02674
Ga10 -0.00005 0.00013 0.00076
Ga11 0.00181 0.00094 -0.00050
Ga12 0.00003 0.00000 0.00000
Ga13 0.00008 0.00012 0.00032
Ga14 -0.00040 -0.00044 -0.00114
Ga15 -0.00026 -0.00017 -0.00055
Ga16 -0.00048 0.00032 -0.00012
Ga17 0.00122 0.00022 -0.00319
Ga18 -0.00036 -0.00018 0.00048
Ga19 -0.00082 0.00024 0.00077
Ga20 -0.00120 0.00000 -0.00030
Ga21 -0.00033 0.00060 -0.00042
Ga22 0.00016 0.00031 0.00022
Ga23 -0.02252 -0.00017 -0.01408
Ga24 -0.00009 0.00003 0.00079
Ga25 -0.00024 -0.00030 -0.00049
Ga26 0.00080 -0.00031 -0.02298
Ba1 0.00722 -0.00029 -0.00079
Ba2 0.00965 -0.00020 -0.01190
Ba3 0.00004 -0.00050 -0.00038
Ba4 -0.00916 0.00041 -0.00407
Ba5 -0.00129 -0.00013 -0.00074
Ba6 0.00029 0.00003 -0.00008
Ta1 -0.00066 0.00028 0.00098
Ta2 -0.00116 -0.00021 0.00037
Ta3 0.00195 0.00047 0.00053
Ta4 -0.00003 -0.00020 -0.00095
Ta5 0.00004 -0.00028 -0.00112
Ta6 0.00092 -0.00046 0.00036
Ta7 -0.00009 0.00056 0.00124
Ta8 0.00078 -0.00003 -0.00064

Ga4 moved by 0.01494 -0.00137 0.00001; energy -213836.173787
Ga1 0.01451 0.00016 -0.00749
Ga2 -0.00009 0.00013 -0.00008
Ga3 0.00062 -0.00010 -0.00027
Ga4 -0.07598 0.00212 0.00948
Ga5 0.00013 -0.00007 0.00036
Ga6 0.00009 0.00022 -0.00025
Ga7 0.00054 -0.00060 -0.00040
Ga8 0.00719 -0.00204 -0.00900
Ga9 -0.00046 0.00014 0.00093
Ga10 -0.00047 0.00014 0.00085
Ga11 0.00499 0.00206 -0.00337
Ga12 -0.00018 0.00001 0.00031
Ga13 0.00006 0.00013 0.00055
Ga14 0.01815 -0.00063 0.01061
Ga15 -0.00055 -0.00017 -0.00033
Ga16 0.00267 0.00027 -0.00135
Ga17 -0.00169 0.00025 0.00116
Ga18 0.00053 -0.00018 0.00036
Ga19 -0.00045 0.00018 -0.00113
Ga20 -0.00145 -0.00013 0.00041
Ga21 -0.00054 0.00064 -0.00038
Ga22 -0.00015 0.00031 -0.00026
Ga23 0.01688 -0.00049 -0.00463
Ga24 0.00023 0.00001 0.00063
Ga25 0.00016 -0.00032 0.00008
Ga26 -0.00013 -0.00028 0.00045
Ba1 0.01032 -0.00079 0.00960
Ba2 0.00080 -0.00017 -0.00027
Ba3 0.00016 -0.00050 -0.00037
Ba4 -0.00042 0.00037 -0.00042
Ba5 -0.00285 -0.00082 -0.00175
Ba6 0.00033 0.00002 -0.00003
Ta1 -0.00002 0.00029 0.00107
Ta2 -0.00093 -0.00017 0.00126
Ta3 0.00049 0.00051 -0.00176
Ta4 0.00067 -0.00027 -0.00064
Ta5 0.00025 -0.00028 -0.00093
Ta6 0.00635 -0.00036 -0.00437
Ta7 0.00046 0.00048 0.00180
Ta8 -0.00021 -0.00006 -0.00044

Ga4 moved by -0.01494 0.00137 -0.00001; energy -213836.173810
Ga1 -0.01596 -0.00071 0.00853
Ga2 -0.00003 0.00013 -0.00003
Ga3 -0.00063 -0.00006 -0.00008
Ga4 0.07854 -0.00195 -0.00894
Ga5 -0.00006 -0.00009 0.00054
Ga6 -0.00004 0.00022 -0.00031
Ga7 0.00025 -0.00057 -0.00015
Ga8 -0.00678 0.00160 0.00873
Ga9 0.00170 0.00000 -0.00069
Ga10 0.00045 0.00012 0.00056
Ga11 -0.00318 -0.00019 0.00286
Ga12 0.00005 0.00001 0.00026
Ga13 -0.00018 0.00013 0.00049
Ga14 -0.01887 -0.00027 -0.01249
Ga15 -0.00016 -0.00017 -0.00056
Ga16 -0.00380 0.00036 0.00139
Ga17 0.00212 0.00018 -0.00225
Ga18 0.00013 -0.00019 0.00038
Ga19 -0.00047 0.00030 0.00096
Ga20 -0.00066 0.00013 -0.00136
Ga21 -0.00034 0.00061 -0.00031
Ga22 0.00010 0.00031 -0.00001
Ga23 -0.01609 0.00015 0.00350
Ga24 -0.00098 0.00005 0.00112
Ga25 0.00001 -0.00030 0.00002
Ga26 -0.00026 -0.00032 -0.00027
Ba1 -0.01159 0.00017 -0.00825
Ba2 -0.00050 -0.00023 -0.00036
Ba3 0.00008 -0.00050 -0.00051
Ba4 -0.00018 0.00043 0.00000
Ba5 0.00276 0.00056 0.00171
Ba6 0.00031 0.00003 -0.00001
Ta1 0.00010 0.00028 0.00087
Ta2 -0.00088 -0.00026 -0.00007
Ta3 0.00128 0.00042 0.00223
Ta4 -0.00057 -0.00012 -0.00116
Ta5 -0.00034 -0.00029 -0.00142
Ta6 -0.00479 -0.00055 0.00545
Ta7 -0.00172 0.00061 0.00048
Ta8 0.00116 -0.00003 -0.00089

Ga4 moved by -0.00096 0.00000 0.01497; energy -213836.173764
Ga1 -0.00946 -0.00026 -0.00216
Ga2 0.00004 0.00013 -0.00018
Ga3 0.00057 -0.00008 -0.00053
Ga4 0.01566 0.00008 -0.06747
Ga5 -0.00001 -0.00008 0.00022
Ga6 0.00015 0.00022 -0.00042
Ga7 0.00062 -0.00059 -0.00030
Ga8 -0.01188 -0.00028 0.01149
Ga9 0.00121 0.00007 0.00063
Ga10 0.00036 0.00013 0.00058
Ga11 0.00448 0.00095 0.01819
Ga12 -0.00005 0.00001 0.00038
Ga13 0.00004 0.00014 0.00047
Ga14 0.00259 -0.00044 0.00982
Ga15 -0.00039 -0.00017 -0.00046
Ga16 -0.00212 0.00031 0.00079
Ga17 -0.00248 0.00022 -0.00061
Ga18 0.00037 -0.00019 0.00018
Ga19 -0.00079 0.00025 0.00039
Ga20 -0.00003 0.00000 -0.00096
Ga21 -0.00088 0.00063 -0.00032
Ga22 0.00001 0.00030 -0.00020
Ga23 -0.00407 -0.00016 0.00633
Ga24 0.00037 0.00003 0.00103
Ga25 -0.00013 -0.00031 0.00028
Ga26 0.00096 -0.00031 -0.00055
Ba1 0.00355 -0.00029 0.00261
Ba2 -0.00018 -0.00019 -0.00024
Ba3 0.00003 -0.00050 -0.00053
Ba4 -0.00038 0.00040 0.00045
Ba5 0.00008 -0.00013 0.01642
Ba6 0.00027 0.00003 0.00007
Ta1 0.00058 0.00029 0.00137
Ta2 0.00007 -0.00022 0.00119
Ta3 0.00026 0.00045 0.00222
Ta4 0.00000 -0.00018 -0.00122
Ta5 -0.00023 -0.00030 -0.00089
Ta6 0.00096 -0.00046 0.00013
Ta7 -0.00245 0.00054 0.00211
Ta8 0.00226 -0.00004 -0.00030

Ga4 moved by 0.00096 0.00000 -0.01497; energy -213836.173976
Ga1 0.00867 -0.00026 0.00264
Ga2 -0.00017 0.00013 0.00008
Ga3 -0.00066 -0.00008 0.00019
Ga4 -0.01283 0.00010 0.06687
Ga5 0.00009 -0.00008 0.00068
Ga6 -0.00011 0.00023 -0.00014
Ga7 0.00017 -0.00058 -0.00025
Ga8 0.01170 -0.00028 -0.01174
Ga9 0.00003 0.00007 -0.00040
Ga10 -0.00039 0.00013 0.00084
Ga11 -0.00273 0.00093 -0.01738
Ga12 -0.00009 0.00001 0.00019
Ga13 -0.00016 0.00012 0.00057
Ga14 -0.00298 -0.00044 -0.01119
Ga15 -0.00031 -0.00017 -0.00043
Ga16 0.00105 0.00032 -0.00070
Ga17 0.00283 0.00021 -0.00053
Ga18 0.00029 -0.00019 0.00056
Ga19 -0.00012 0.00024 -0.00056
Ga20 -0.00200 0.00000 -0.00001
Ga21 0.00001 0.00062 -0.00037
Ga22 -0.00006 0.00031 -0.00006
Ga23 0.00403 -0.00018 -0.00697
Ga24 -0.00112 0.00004 0.00071
Ga25 0.00030 -0.00030 -0.00018
Ga26 -0.00135 -0.00029 0.00075
Ba1 -0.00494 -0.00028 -0.00145
Ba2 0.00049 -0.00020 -0.00039
Ba3 0.00020 -0.00050 -0.00036
Ba4 -0.00021 0.00040 -0.00088
Ba5 -0.00010 -0.00013 -0.01699
Ba6 0.00036 0.00002 -0.00011
Ta1 -0.00054 0.00027 0.00056
Ta2 -0.00191 -0.00022 0.00002
Ta3 0.00155 0.00048 -0.00173
Ta4 0.00012 -0.00020 -0.00057
Ta5 0.00014 -0.00028 -0.00144
Ta6 0.00063 -0.00046 0.00093
Ta7 0.00137 0.00055 0.00019
Ta8 -0.00129 -0.00004 -0.00097

Ga5 moved by 0.01494 -0.00137 0.00001; energy -213836.173555
Ga1 -0.00057 -0.00025 0.00038
Ga2 -0.00033 0.00012 0.00002
Ga3 0.00004 -0.00008 -0.00028
Ga4 0.00118 0.00009 -0.00002
Ga5 -0.11619 0.01368 0.02227
Ga6 0.02574 -0.00389 0.00044
Ga7 -0.00139 -0.00077 -0.00157
Ga8 0.00018 -0.00029 -0.00034
Ga9 0.00065 0.00007 0.00007
Ga10 0.00455 0.00027 0.00189
Ga11 0.00085 0.00096 -0.00039
Ga12 0.00018 0.00002 0.00025
Ga13 0.00173 0.00002 0.00284
Ga14 0.00032 -0.00041 -0.00058
Ga15 0.00049 -0.00019 -0.00037
Ga16 -0.00082 0.00032 0.00002
Ga17 0.00024 0.00021 -0.00043
Ga18 0.00023 -0.00018 0.00025
Ga19 -0.00046 0.00024 0.00003
Ga20 -0.00073 0.00001 -0.00040
Ga21 -0.00005 0.00068 -0.00025
Ga22 -0.00061 0.00034 0.00057
Ga23 -0.00013 -0.00017 -0.00030
Ga24 0.00183 0.00003 0.00017
Ga25 0.00088 -0.00032 0.00005
Ga26 -0.00020 -0.00030 0.00016
Ba1 -0.00059 -0.00028 0.00056
Ba2 -0.00013 -0.00020 -0.00032
Ba3 0.00913 -0.00063 -0.01102
Ba4 -0.00044 0.00040 -0.00018
Ba5 -0.00016 -0.00012 0.00010
Ba6 0.00102 0.00016 0.00030
Ta1 0.00613 -0.00581 0.01485
Ta2 -0.00283 -0.00014 -0.00160
Ta3 -0.00131 0.00045 0.00206
Ta4 0.06807 -0.00017 -0.02869
Ta5 -0.00151 -0.00383 -0.00170
Ta6 0.00169 -0.00042 0.00130
Ta7 0.00286 0.00052 0.00081
Ta8 0.00046 -0.00014 -0.00093

Ga5 moved by -0.01494 0.00137 -0.00001; energy -213836.173463
Ga1 -0.00001 -0.00027 0.00015
Ga2 0.00021 0.00014 -0.00012
Ga3 -0.00011 -0.00008 -0.00009
Ga4 0.00098 0.00009 0.00006
Ga5 0.11357 -0.01371 -0.02054
Ga6 -0.02587 0.00468 -0.00095
Ga7 0.00217 -0.00041 0.00109
Ga8 0.00006 -0.00027 -0.00004
Ga9 0.00058 0.00006 0.00018
Ga10 -0.00453 -0.00001 -0.00039
Ga11 0.00092 0.00093 0.00002
Ga12 -0.00032 0.00000 0.00033
Ga13 -0.00184 0.00023 -0.00177
Ga14 -0.00022 -0.00047 -0.00056
Ga15 -0.00123 -0.00015 -0.00053
Ga16 -0.00018 0.00031 0.00004
Ga17 0.00014 0.00023 -0.00067
Ga18 0.00043 -0.00019 0.00050
Ga19 -0.00045 0.00024 -0.00021
Ga20 -0.00135 -0.00001 -0.00055
Ga21 -0.00085 0.00057 -0.00047
Ga22 0.00054 0.00028 -0.00083
Ga23 -0.00011 -0.00017 -0.00031
Ga24 -0.00258 0.00005 0.00156
Ga25 -0.00073 -0.00029 0.00005
Ga26 -0.00021 -0.00030 0.00006
Ba1 -0.00090 -0.00029 0.00059
Ba2 0.00046 -0.00020 -0.00031
Ba3 -0.00897 -0.00038 0.01035
Ba4 -0.00015 0.00041 -0.00025
Ba5 0.00008 -0.00013 -0.00022
Ba6 -0.00060 -0.00011 -0.00044
Ta1 -0.00611 0.00603 -0.01252
Ta2 0.00095 -0.00029 0.00270
Ta3 0.00307 0.00047 -0.00157
Ta4 -0.06476 -0.00017 0.02542
Ta5 0.00137 0.00308 -0.00061
Ta6 -0.00006 -0.00050 -0.00028
Ta7 -0.00388 0.00057 0.00148
Ta8 0.00049 0.00006 -0.00033

Ga5 moved by -0.00096 0.00000 0.01497; energy -213836.173646
Ga1 -0.00030 -0.00026 0.00003
Ga2 -0.00020 0.00013 -0.00003
Ga3 0.00001 -0.00008 -0.00020
Ga4 0.00098 0.00010 -0.00022
Ga5 0.02845 -0.00007 -0.08736
Ga6 -0.00108 0.00022 -0.00330
Ga7 0.00340 -0.00059 0.02520
Ga8 -0.00012 -0.00028 0.00012
Ga9 0.00061 0.00007 0.00011
Ga10 0.00570 0.00013 0.00190
Ga11 0.00083 0.00094 0.00007
Ga12 0.00006 0.00001 0.00042
Ga13 0.00447 0.00013 0.00346
Ga14 -0.00002 -0.00044 -0.00057
Ga15 -0.00053 -0.00017 0.00038
Ga16 0.00033 0.00032 0.00011
Ga17 0.00029 0.00022 -0.00057
Ga18 0.00066 -0.00019 0.00022
Ga19 -0.00043 0.00024 -0.00011
Ga20 -0.00128 -0.00001 -0.00046
Ga21 -0.00073 0.00062 0.00072
Ga22 0.00099 0.00031 0.00019
Ga23 -0.00005 -0.00017 -0.00028
Ga24 -0.00124 0.00004 0.00064
Ga25 -0.00010 -0.00031 0.00004
Ga26 -0.00028 -0.00030 0.00013
Ba1 -0.00068 -0.00029 0.00061
Ba2 0.00024 -0.00020 -0.00043
Ba3 -0.01567 -0.00050 0.01995
Ba4 -0.00047 0.00040 -0.00018
Ba5 -0.00008 -0.00013 -0.00019
Ba6 -0.00036 0.00002 0.00024
Ta1 0.00853 0.00028 0.02175
Ta2 0.00086 -0.00022 0.00482
Ta3 0.00148 0.00047 -0.00148
Ta4 -0.02633 -0.00019 0.00476
Ta5 -0.01082 -0.00029 0.01013
Ta6 0.00209 -0.00046 0.00097
Ta7 0.00154 0.00054 -0.00128
Ta8 -0.00074 -0.00004 -0.00030

Ga5 moved by 0.00096 0.00000 -0.01497; energy -213836.173753
Ga1 -0.00028 -0.00025 0.00048
Ga2 0.00007 0.00013 -0.00008
Ga3 -0.00007 -0.00008 -0.00017
Ga4 0.00118 0.00009 0.00025
Ga5 -0.02935 -0.00009 0.08990
Ga6 0.00142 0.00023 0.00274
Ga7 -0.00261 -0.00058 -0.02733
Ga8 0.00037 -0.00028 -0.00050
Ga9 0.00061 0.00007 0.00014
Ga10 -0.00573 0.00013 -0.00056
Ga11 0.00094 0.00094 -0.00045
Ga12 -0.00019 0.00001 0.00015
Ga13 -0.00463 0.00012 -0.00251
Ga14 0.00009 -0.00044 -0.00057
Ga15 -0.00017 -0.00017 -0.00129
Ga16 -0.00142 0.00032 -0.00005
Ga17 0.00010 0.00022 -0.00052
Ga18 0.00000 -0.00019 0.00053
Ga19 -0.00047 0.00024 -0.00007
Ga20 -0.00082 0.00000 -0.00048
Ga21 -0.00017 0.00062 -0.00142
Ga22 -0.00103 0.00031 -0.00045
Ga23 -0.00020 -0.00017 -0.00033
Ga24 0.00049 0.00003 0.00110
Ga25 0.00027 -0.00030 0.00006
Ga26 -0.00013 -0.00031 0.00009
Ba1 -0.00082 -0.00028 0.00053
Ba2 0.00007 -0.00020 -0.00019
Ba3 0.01532 -0.00050 -0.02029
Ba4 -0.00012 0.00041 -0.00025
Ba5 0.00001 -0.00012 0.00006
Ba6 0.00101 0.00003 -0.00028
Ta1 -0.00815 0.00029 -0.02000
Ta2 -0.00269 -0.00021 -0.00365
Ta3 0.00035 0.00046 0.00196
Ta4 0.02709 -0.00019 -0.00651
Ta5 0.01109 -0.00029 -0.01270
Ta6 -0.00042 -0.00046 0.00009
Ta7 -0.00261 0.00055 0.00354
Ta8 0.00161 -0.00005 -0.00100

Ga6 moved by 0.01494 -0.00137 0.00001; energy -213836.173664
Ga1 -0.00011 -0.00022 -0.00033
Ga2 0.00063 0.00013 -0.00062
Ga3 -0.00011 -0.00008 -0.00025
Ga4 0.00114 0.00010 0.00015
Ga5 0.02599 -0.00454 0.00086
Ga6 -0.09619 0.00702 0.00642
Ga7 0.00156 -0.00089 -0.00173
Ga8 -0.00004 -0.00030 -0.00024
Ga9 0.00056 0.00007 0.00000
Ga10 0.00028 0.00017 -0.00001
Ga11 0.00080 0.00096 -0.00001
Ga12 -0.00090 0.00011 0.00022
Ga13 0.00430 0.00007 -0.00181
Ga14 -0.00031 -0.00042 -0.00061
Ga15 -0.00169 -0.00023 0.00215
Ga16 -0.00066 0.00028 -0.00006
Ga17 0.00015 0.00022 -0.00049
Ga18 0.00045 -0.00026 -0.00025
Ga19 -0.00049 0.00024 -0.00005
Ga20 -0.00115 -0.00001 -0.00013
Ga21 -0.00097 0.00068 0.00097
Ga22 0.00816 -0.00014 -0.00349
Ga23 -0.00020 -0.00018 -0.00034
Ga24 -0.00009 0.00002 0.00180
Ga25 -0.00070 -0.00031 0.00147
Ga26 0.00002 -0.00030 0.00014
Ba1 -0.00079 -0.00027 0.00058
Ba2 0.00015 -0.00021 -0.00086
Ba3 -0.00091 -0.00123 -0.00881
Ba4 -0.00019 0.00044 -0.00023
Ba5 -0.00004 -0.00012 -0.00016
Ba6 0.01322 -0.00125 0.01206
Ta1 0.01918 0.00043 0.00373
Ta2 0.00007 -0.00021 -0.00148
Ta3 0.00013 0.00052 0.00064
Ta4 0.00278 -0.00011 0.00144
Ta5 0.01909 -0.00021 -0.01442
Ta6 0.00018 -0.00055 0.00090
Ta7 0.00297 0.00060 0.00249
Ta8 0.00373 0.00001 0.00034

Ga6 moved by -0.01494 0.00137 -0.00001; energy -213836.173659
Ga1 -0.00047 -0.00029 0.00086
Ga2 -0.00075 0.00013 0.00051
Ga3 0.00004 -0.00007 -0.00012
Ga4 0.00102 0.00009 -0.00012
Ga5 -0.02562 0.00403 0.00005
Ga6 0.09426 -0.00634 -0.00712
Ga7 -0.00078 -0.00029 0.00125
Ga8 0.00029 -0.00026 -0.00014
Ga9 0.00066 0.00007 0.00024
Ga10 -0.00030 0.00009 0.00140
Ga11 0.00097 0.00092 -0.00037
Ga12 0.00074 -0.00009 0.00036
Ga13 -0.00442 0.00018 0.00296
Ga14 0.00041 -0.00046 -0.00055
Ga15 0.00094 -0.00011 -0.00301
Ga16 -0.00040 0.00036 0.00011
Ga17 0.00024 0.00022 -0.00060
Ga18 0.00016 -0.00011 0.00097
Ga19 -0.00042 0.00025 -0.00013
Ga20 -0.00094 0.00001 -0.00081
Ga21 0.00011 0.00057 -0.00168
Ga22 -0.00882 0.00075 0.00355
Ga23 -0.00004 -0.00016 -0.00027
Ga24 -0.00068 0.00005 -0.00004
Ga25 0.00089 -0.00031 -0.00134
Ga26 -0.00044 -0.00031 0.00008
Ba1 -0.00071 -0.00030 0.00056
Ba2 0.00017 -0.00018 0.00024
Ba3 0.00119 0.00024 0.00779
Ba4 -0.00039 0.00036 -0.00021
Ba5 -0.00003 -0.00013 0.00004
Ba6 -0.01285 0.00138 -0.01238
Ta1 -0.01768 0.00015 -0.00114
Ta2 -0.00200 -0.00022 0.00268
Ta3 0.00166 0.00041 -0.00014
Ta4 -0.00243 -0.00028 -0.00324
Ta5 -0.01817 -0.00035 0.01144
Ta6 0.00143 -0.00038 0.00011
Ta7 -0.00404 0.00049 -0.00022
Ta8 -0.00277 -0.00009 -0.00160

Ga6 moved by -0.00096 0.00000 0.01497; energy -213836.173957
Ga1 -0.00021 -0.00025 0.00001
Ga2 0.00003 0.00013 0.00114
Ga3 0.00008 -0.00008 -0.00023
Ga4 0.00111 0.00010 -0.00013
Ga5 -0.00104 -0.00007 -0.00256
Ga6 0.01310 0.00023 -0.05866
Ga7 -0.00152 -0.00058 0.00430
Ga8 0.00003 -0.00029 -0.00011
Ga9 0.00047 0.00007 0.00021
Ga10 -0.00017 0.00012 0.00032
Ga11 0.00078 0.00092 -0.00004
Ga12 0.00148 0.00001 0.00038
Ga13 0.00174 0.00012 0.01881
Ga14 -0.00050 -0.00044 -0.00036
Ga15 -0.00043 -0.00017 -0.00105
Ga16 -0.00071 0.00032 -0.00048
Ga17 0.00023 0.00022 -0.00055
Ga18 0.00079 -0.00019 -0.00045
Ga19 -0.00060 0.00023 -0.00014
Ga20 -0.00117 -0.00001 -0.00038
Ga21 0.00187 0.00061 0.00259
Ga22 -0.00210 0.00031 0.00377
Ga23 -0.00018 -0.00017 -0.00026
Ga24 0.00039 0.00003 0.00090
Ga25 0.00023 -0.00031 -0.00008
Ga26 -0.00035 -0.00030 0.00015
Ba1 -0.00061 -0.00028 0.00049
Ba2 0.00060 -0.00019 0.00026
Ba3 -0.00371 -0.00050 0.01691
Ba4 -0.00060 0.00039 -0.00011
Ba5 -0.00009 -0.00013 0.00003
Ba6 0.00921 0.00002 0.00159
Ta1 -0.00216 0.00028 0.00499
Ta2 -0.00039 -0.00021 -0.00122
Ta3 0.00149 0.00046 0.00068
Ta4 -0.00351 -0.00020 0.00103
Ta5 -0.01919 -0.00029 0.00783
Ta6 0.00090 -0.00044 0.00088
Ta7 0.00414 0.00055 0.00065
Ta8 0.00062 -0.00005 -0.00112

Ga6 moved by 0.00096 0.00000 -0.01497; energy -213836.173901
Ga1 -0.00037 -0.00026 0.00050
Ga2 -0.00013 0.00013 -0.00125
Ga3 -0.00015 -0.00008 -0.00014
Ga4 0.00105 0.00008 0.00016
Ga5 0.00088 -0.00009 0.00344
Ga6 -0.01282 0.00022 0.05955
Ga7 0.00229 -0.00059 -0.00489
Ga8 0.00021 -0.00028 -0.00027
Ga9 0.00075 0.00007 0.00003
Ga10 0.00016 0.00013 0.00108
Ga11 0.00099 0.00096 -0.00034
Ga12 -0.00160 0.00001 0.00020
Ga13 -0.00197 0.00013 -0.01938
Ga14 0.00060 -0.00044 -0.00079
Ga15 -0.00027 -0.00017 0.00016
Ga16 -0.00035 0.00031 0.00055
Ga17 0.00015 0.00021 -0.00054
Ga18 -0.00013 -0.00019 0.00118
Ga19 -0.00031 0.00025 -0.00004
Ga20 -0.00093 0.00000 -0.00057
Ga21 -0.00275 0.00063 -0.00323
Ga22 0.00187 0.00031 -0.00401
Ga23 -0.00007 -0.00017 -0.00035
Ga24 -0.00114 0.00003 0.00084
Ga25 -0.00005 -0.00031 0.00019
Ga26 -0.00006 -0.00031 0.00007
Ba1 -0.00089 -0.00029 0.00066
Ba2 -0.00026 -0.00020 -0.00088
Ba3 0.00376 -0.00050 -0.01737
Ba4 0.00002 0.00041 -0.00032
Ba5 0.00002 -0.00012 -0.00015
Ba6 -0.00873 0.00003 -0.00163
Ta1 0.00220 0.00029 -0.00314
Ta2 -0.00145 -0.00022 0.00237
Ta3 0.00031 0.00046 -0.00021
Ta4 0.00365 -0.00018 -0.00279
Ta5 0.01976 -0.00029 -0.01032
Ta6 0.00073 -0.00048 0.00013
Ta7 -0.00523 0.00054 0.00164
Ta8 0.00027 -0.00004 -0.00013

Ga7 moved by 0.01494 -0.00137 0.00001; energy -213836.173750
Ga1 -0.00125 -0.00029 0.00034
Ga2 -0.00021 0.00015 0.00008
Ga3 0.00023 -0.00008 -0.00015
Ga4 0.00123 0.00007 0.00024
Ga5 -0.00175 -0.00027 0.00322
Ga6 0.00118 -0.00008 -0.00211
Ga7 -0.08768 0.01388 -0.02551
Ga8 0.00044 -0.00026 -0.00061
Ga9 0.00052 0.00007 0.00017
Ga10 0.00010 0.00017 0.00001
Ga11 0.00133 0.00096 -0.00108
Ga12 -0.00031 0.00002 0.00010
Ga13 0.02377 -0.00309 0.00239
Ga14 -0.00019 -0.00039 0.00001
Ga15 0.00043 -0.00018 -0.00127
Ga16 -0.00171 0.00032 0.00009
Ga17 0.00016 0.00022 -0.00035
Ga18 0.00097 -0.00021 0.00048
Ga19 -0.00044 0.00024 0.00002
Ga20 -0.00185 -0.00002 -0.00064
Ga21 -0.00503 -0.00009 -0.00460
Ga22 0.00012 0.00021 0.00018
Ga23 -0.00008 -0.00017 -0.00036
Ga24 0.00274 0.00001 0.00060
Ga25 -0.00030 -0.00030 0.00027
Ga26 -0.00033 -0.00029 0.00005
Ba1 -0.00093 -0.00027 0.00050
Ba2 -0.00026 -0.00022 -0.00036
Ba3 0.00704 -0.00024 0.01467
Ba4 -0.00022 0.00041 -0.00023
Ba5 0.00019 -0.00013 0.00028
Ba6 0.00236 0.00029 0.00050
Ta1 -0.00041 0.00064 0.00543
Ta2 0.04014 0.00016 -0.01155
Ta3 0.00145 0.00054 -0.00010
Ta4 0.00781 -0.00025 0.00390
Ta5 0.01219 -0.01149 0.01568
Ta6 0.00096 -0.00058 0.00178
Ta7 -0.00170 0.00038 -0.00150
Ta8 -0.00073 0.00015 -0.00060

Ga7 moved by -0.01494 0.00137 -0.00001; energy -213836.173682
Ga1 0.00066 -0.00023 0.00019
Ga2 0.00007 0.00012 -0.00019
Ga3 -0.00031 -0.00008 -0.00021
Ga4 0.00093 0.00011 -0.00023
Ga5 0.00182 0.00010 -0.00259
Ga6 -0.00116 0.00053 0.00154
Ga7 0.08715 -0.01485 0.02550
Ga8 -0.00020 -0.00030 0.00022
Ga9 0.00071 0.00007 0.00008
Ga10 -0.00012 0.00009 0.00141
Ga11 0.00043 0.00092 0.00072
Ga12 0.00019 0.00000 0.00048
Ga13 -0.02425 0.00363 -0.00144
Ga14 0.00030 -0.00049 -0.00116
Ga15 -0.00117 -0.00016 0.00041
Ga16 0.00068 0.00031 -0.00004
Ga17 0.00022 0.00022 -0.00074
Ga18 -0.00029 -0.00017 0.00024
Ga19 -0.00047 0.00025 -0.00020
Ga20 -0.00023 0.00002 -0.00030
Ga21 0.00396 0.00130 0.00392
Ga22 -0.00018 0.00040 -0.00044
Ga23 -0.00017 -0.00017 -0.00025
Ga24 -0.00342 0.00005 0.00115
Ga25 0.00045 -0.00031 -0.00016
Ga26 -0.00008 -0.00032 0.00017
Ba1 -0.00056 -0.00030 0.00064
Ba2 0.00058 -0.00018 -0.00027
Ba3 -0.00676 -0.00077 -0.01573
Ba4 -0.00037 0.00040 -0.00019
Ba5 -0.00026 -0.00012 -0.00041
Ba6 -0.00206 -0.00024 -0.00043
Ta1 0.00045 -0.00007 -0.00339
Ta2 -0.04018 -0.00056 0.01189
Ta3 0.00041 0.00038 0.00060
Ta4 -0.00689 -0.00013 -0.00514
Ta5 -0.01272 0.01043 -0.01795
Ta6 0.00065 -0.00034 -0.00073
Ta7 0.00052 0.00070 0.00374
Ta8 0.00168 -0.00023 -0.00067

Ga7 moved by -0.00096 0.00000 0.01497; energy -213836.173715
Ga1 0.00044 -0.00027 0.00069
Ga2 0.00081 0.00013 0.00034
Ga3 -0.00015 -0.00008 -0.00008
Ga4 0.00095 0.00009 -0.00003
Ga5 -0.00122 -0.00008 0.02719
Ga6 -0.00154 0.00023 0.00438
Ga7 -0.01976 -0.00058 -0.09321
Ga8 0.00028 -0.00028 0.00026
Ga9 0.00078 0.00007 0.00002
Ga10 0.00082 0.00013 0.00145
Ga11 0.00113 0.00094 0.00023
Ga12 0.00064 0.00001 -0.00024
Ga13 -0.00195 0.00012 0.00033
Ga14 0.00018 -0.00044 -0.00097
Ga15 -0.00084 -0.00017 -0.00091
Ga16 -0.00179 0.00031 0.00080
Ga17 -0.00001 0.00021 -0.00076
Ga18 -0.00033 -0.00019 -0.00001
Ga19 -0.00037 0.00024 -0.00008
Ga20 -0.00060 0.00000 -0.00043
Ga21 -0.00132 0.00063 0.00648
Ga22 -0.00027 0.00032 -0.00021
Ga23 -0.00004 -0.00017 -0.00040
Ga24 -0.00063 0.00003 0.00173
Ga25 0.00057 -0.00031 0.00084
Ga26 0.00025 -0.00030 0.00014
Ba1 -0.00095 -0.00028 0.00073
Ba2 0.00031 -0.00019 -0.00034
Ba3 0.01465 -0.00051 0.02833
Ba4 -0.00051 0.00040 -0.00013
Ba5 0.00009 -0.00013 -0.00033
Ba6 -0.00105 0.00002 0.00083
Ta1 0.00004 0.00027 0.00619
Ta2 -0.01415 -0.00024 0.00396
Ta3 -0.00294 0.00047 0.00196
Ta4 0.00767 -0.00019 0.00418
Ta5 0.02215 -0.00028 0.00890
Ta6 -0.00091 -0.00046 -0.00188
Ta7 -0.00205 0.00056 -0.00023
Ta8 0.00161 -0.00004 0.00027

Ga7 moved by 0.00096 0.00000 -0.01497; energy -213836.173672
Ga1 -0.00102 -0.00025 -0.00017
Ga2 -0.00092 0.00013 -0.00043
Ga3 0.00008 -0.00008 -0.00029
Ga4 0.00122 0.00009 0.00006
Ga5 0.00125 -0.00008 -0.02479
Ga6 0.00160 0.00022 -0.00485
Ga7 0.01998 -0.00059 0.09200
Ga8 -0.00002 -0.00029 -0.00064
Ga9 0.00044 0.00007 0.00022
Ga10 -0.00081 0.00013 -0.00005
Ga11 0.00064 0.00094 -0.00060
Ga12 -0.00077 0.00001 0.00080
Ga13 0.00215 0.00013 0.00055
Ga14 -0.00009 -0.00044 -0.00019
Ga15 0.00014 -0.00017 0.00003
Ga16 0.00075 0.00032 -0.00075
Ga17 0.00040 0.00022 -0.00033
Ga18 0.00099 -0.00019 0.00076
Ga19 -0.00053 0.00024 -0.00009
Ga20 -0.00149 0.00000 -0.00051
Ga21 0.00053 0.00061 -0.00719
Ga22 0.00021 0.00030 -0.00006
Ga23 -0.00020 -0.00017 -0.00021
Ga24 -0.00010 0.00003 0.00006
Ga25 -0.00042 -0.00030 -0.00074
Ga26 -0.00066 -0.00030 0.00008
Ba1 -0.00055 -0.00029 0.00041
Ba2 0.00001 -0.00020 -0.00028
Ba3 -0.01499 -0.00049 -0.03009
Ba4 -0.00009 0.00040 -0.00029
Ba5 -0.00016 -0.00013 0.00020
Ba6 0.00166 0.00003 -0.00084
Ta1 0.00009 0.00029 -0.00420
Ta2 0.01239 -0.00019 -0.00284
Ta3 0.00477 0.00045 -0.00143
Ta4 -0.00719 -0.00019 -0.00587
Ta5 -0.02203 -0.00030 -0.01127
Ta6 0.00251 -0.00046 0.00293
Ta7 0.00095 0.00053 0.00250
Ta8 -0.00072 -0.00005 -0.00156

Ga8 moved by 0.01494 -0.00137 0.00001; energy -213836.173735
Ga1 0.01659 -0.00207 0.00252
Ga2 0.00015 0.00013 -0.00008
Ga3 0.00130 -0.00010 -0.00047
Ga4 0.00799 -0.00180 -0.01131
Ga5 0.00010 -0.00008 0.00021
Ga6 -0.00014 0.00022 -0.00037
Ga7 0.00071 -0.00056 -0.00010
Ga8 -0.10411 0.00669 0.00414
Ga9 0.00100 0.00012 0.00050
Ga10 0.00054 0.00017 0.00185
Ga11 0.00133 -0.00176 0.00623
Ga12 0.00006 0.00001 0.00022
Ga13 -0.00024 0.00012 0.00063
Ga14 0.00085 -0.00076 -0.00066
Ga15 -0.00016 -0.00018 -0.00053
Ga16 0.00572 0.00040 0.00714
Ga17 0.00145 0.00004 0.00116
Ga18 0.00044 -0.00019 0.00046
Ga19 -0.00019 0.00028 -0.00006
Ga20 -0.00196 -0.00018 -0.00383
Ga21 -0.00031 0.00058 -0.00036
Ga22 0.00024 0.00031 -0.00015
Ga23 -0.00061 -0.00021 -0.00060
Ga24 -0.00037 0.00005 0.00089
Ga25 0.00010 -0.00030 -0.00001
Ga26 -0.00055 -0.00037 -0.00029
Ba1 0.03626 -0.00044 0.00151
Ba2 -0.00080 -0.00018 -0.00001
Ba3 -0.00010 -0.00049 -0.00064
Ba4 -0.00156 0.00041 -0.00073
Ba5 0.00265 -0.00021 0.00093
Ba6 0.00026 0.00002 0.00010
Ta1 0.00022 0.00025 -0.00028
Ta2 -0.00092 -0.00023 0.00116
Ta3 0.00343 0.00028 -0.00468
Ta4 0.00083 -0.00023 0.00088
Ta5 -0.00033 -0.00025 -0.00172
Ta6 0.03040 -0.00012 -0.00418
Ta7 -0.00148 0.00039 0.00220
Ta8 0.00122 0.00026 -0.00166

Ga8 moved by -0.01494 0.00137 -0.00001; energy -213836.173443
Ga1 -0.01753 0.00182 -0.00193
Ga2 -0.00028 0.00013 -0.00003
Ga3 -0.00140 -0.00005 0.00015
Ga4 -0.00598 0.00185 0.01130
Ga5 -0.00003 -0.00008 0.00070
Ga6 0.00019 0.00023 -0.00018
Ga7 0.00007 -0.00061 -0.00045
Ga8 0.10578 -0.00723 -0.00507
Ga9 0.00021 0.00002 -0.00024
Ga10 -0.00057 0.00008 -0.00047
Ga11 0.00027 0.00354 -0.00656
Ga12 -0.00019 0.00001 0.00035
Ga13 0.00013 0.00013 0.00042
Ga14 -0.00080 -0.00013 -0.00050
Ga15 -0.00053 -0.00016 -0.00036
Ga16 -0.00702 0.00021 -0.00738
Ga17 -0.00105 0.00039 -0.00227
Ga18 0.00021 -0.00019 0.00028
Ga19 -0.00074 0.00021 -0.00014
Ga20 -0.00008 0.00017 0.00287
Ga21 -0.00055 0.00066 -0.00030
Ga22 -0.00028 0.00030 -0.00010
Ga23 0.00041 -0.00014 -0.00004
Ga24 -0.00038 0.00002 0.00083
Ga25 0.00006 -0.00031 0.00012
Ga26 0.00017 -0.00024 0.00048
Ba1 -0.03618 -0.00010 -0.00028
Ba2 0.00112 -0.00021 -0.00062
Ba3 0.00033 -0.00051 -0.00024
Ba4 0.00095 0.00039 0.00030
Ba5 -0.00273 -0.00004 -0.00105
Ba6 0.00038 0.00002 -0.00014
Ta1 -0.00014 0.00032 0.00220
Ta2 -0.00094 -0.00020 0.00003
Ta3 -0.00165 0.00064 0.00522
Ta4 -0.00068 -0.00015 -0.00264
Ta5 0.00023 -0.00032 -0.00062
Ta6 -0.03076 -0.00082 0.00594
Ta7 0.00024 0.00070 0.00003
Ta8 -0.00027 -0.00035 0.00041

Ga8 moved by -0.00096 0.00000 0.01497; energy -213836.174208
Ga1 0.00450 -0.00025 -0.00450
Ga2 -0.00017 0.00013 0.00009
Ga3 0.00016 -0.00008 -0.00102
Ga4 -0.00810 0.00009 0.01174
Ga5 -0.00011 -0.00008 0.00076
Ga6 -0.00002 0.00023 -0.00020
Ga7 -0.00003 -0.00059 0.00013
Ga8 0.01126 -0.00029 -0.03118
Ga9 0.00079 0.00007 0.00067
Ga10 -0.00043 0.00013 0.00023
Ga11 0.01247 0.00094 0.01245
Ga12 -0.00009 0.00001 0.00015
Ga13 0.00004 0.00013 0.00047
Ga14 0.00351 -0.00044 0.00215
Ga15 -0.00044 -0.00017 -0.00038
Ga16 -0.00126 0.00031 0.00177
Ga17 -0.00050 0.00022 0.00000
Ga18 0.00049 -0.00019 0.00061
Ga19 0.00023 0.00025 0.00081
Ga20 -0.00172 0.00000 0.00133
Ga21 -0.00036 0.00063 -0.00049
Ga22 -0.00012 0.00030 -0.00026
Ga23 0.00000 -0.00017 0.00028
Ga24 -0.00086 0.00003 0.00105
Ga25 0.00025 -0.00031 -0.00015
Ga26 -0.00137 -0.00030 0.00016
Ba1 -0.00212 -0.00029 0.00082
Ba2 -0.00048 -0.00019 -0.00017
Ba3 0.00016 -0.00050 -0.00047
Ba4 0.00004 0.00039 -0.00068
Ba5 -0.00008 -0.00013 -0.00213
Ba6 0.00040 0.00002 -0.00011
Ta1 0.00042 0.00030 -0.00010
Ta2 -0.00081 -0.00023 -0.00037
Ta3 -0.00095 0.00047 0.00285
Ta4 -0.00053 -0.00019 -0.00119
Ta5 -0.00015 -0.00030 -0.00180
Ta6 -0.01382 -0.00046 0.00182
Ta7 0.00001 0.00055 0.00363
Ta8 -0.00022 -0.00003 0.00124

Ga8 moved by 0.00096 0.00000 -0.01497; energy -213836.174072
Ga1 -0.00503 -0.00026 0.00506
Ga2 0.00004 0.00013 -0.00020
Ga3 -0.00025 -0.00008 0.00069
Ga4 0.01059 0.00010 -0.01181
Ga5 0.00019 -0.00008 0.00013
Ga6 0.00006 0.00022 -0.00036
Ga7 0.00084 -0.00058 -0.00069
Ga8 -0.01151 -0.00027 0.03082
Ga9 0.00045 0.00007 -0.00046
Ga10 0.00043 0.00013 0.00118
Ga11 -0.01040 0.00094 -0.01280
Ga12 -0.00005 0.00001 0.00043
Ga13 -0.00016 0.00012 0.00058
Ga14 -0.00346 -0.00044 -0.00335
Ga15 -0.00026 -0.00017 -0.00050
Ga16 0.00018 0.00032 -0.00176
Ga17 0.00087 0.00022 -0.00113
Ga18 0.00017 -0.00019 0.00012
Ga19 -0.00115 0.00024 -0.00096
Ga20 -0.00039 0.00000 -0.00232
Ga21 -0.00052 0.00062 -0.00018
Ga22 0.00008 0.00031 0.00000
Ga23 -0.00024 -0.00017 -0.00088
Ga24 0.00012 0.00003 0.00068
Ga25 -0.00008 -0.00030 0.00026
Ga26 0.00098 -0.00030 0.00002
Ba1 0.00065 -0.00028 0.00038
Ba2 0.00080 -0.00020 -0.00045
Ba3 0.00008 -0.00050 -0.00043
Ba4 -0.00062 0.00041 0.00025
Ba5 0.00007 -0.00012 0.00209
Ba6 0.00023 0.00002 0.00007
Ta1 -0.00040 0.00027 0.00201
Ta2 -0.00100 -0.00021 0.00163
Ta3 0.00265 0.00046 -0.00244
Ta4 0.00070 -0.00019 -0.00059
Ta5 0.00009 -0.00028 -0.00051
Ta6 0.01531 -0.00047 -0.00078
Ta7 -0.00115 0.00054 -0.00129
Ta8 0.00112 -0.00005 -0.00250

Ga9 moved by 0.01494 -0.00137 0.00001; energy -213836.174147
Ga1 -0.00140 -0.00026 0.00092
Ga2 -0.00025 0.00013 -0.00007
Ga3 -0.00767 -0.00399 -0.00657
Ga4 -0.00001 0.00016 0.00053
Ga5 0.00007 -0.00008 0.00045
Ga6 -0.00003 0.00023 -0.00042
Ga7 0.00030 -0.00058 -0.00011
Ga8 0.00053 -0.00022 0.00001
Ga9 -0.03129 0.00672 0.02270
Ga10 -0.00012 0.00013 0.00092
Ga11 0.00182 0.00091 0.00015
Ga12 -0.00013 0.00001 0.00023
Ga13 -0.00015 0.00013 0.00067
Ga14 -0.00031 -0.00045 -0.00117
Ga15 -0.00028 -0.00018 -0.00046
Ga16 -0.00043 0.00031 -0.00011
Ga17 -0.00009 0.00022 0.00081
Ga18 -0.00018 -0.00020 0.00035
Ga19 -0.00172 -0.00003 -0.00711
Ga20 -0.00095 0.00000 -0.00016
Ga21 -0.00009 0.00062 -0.00026
Ga22 -0.00007 0.00031 0.00004
Ga23 0.01859 -0.00221 0.00010
Ga24 -0.00019 0.00005 0.00077
Ga25 0.00047 -0.00031 0.00005
Ga26 0.00476 -0.00017 0.00037
Ba1 0.00631 -0.00018 -0.00604
Ba2 0.01044 -0.00091 -0.00459
Ba3 -0.00012 -0.00051 -0.00060
Ba4 0.00220 0.00031 0.00089
Ba5 -0.00168 -0.00003 -0.00166
Ba6 0.00053 0.00002 0.00003
Ta1 0.00021 0.00028 0.00094
Ta2 -0.00166 -0.00018 0.00053
Ta3 0.00130 0.00042 0.00045
Ta4 0.00012 -0.00018 -0.00121
Ta5 -0.00022 -0.00030 -0.00103
Ta6 0.00084 -0.00046 -0.00094
Ta7 -0.00064 0.00052 0.00103
Ta8 0.00117 -0.00005 -0.00042

Ga9 moved by -0.01494 0.00137 -0.00001; energy -213836.174118
Ga1 0.00083 -0.00025 -0.00042
Ga2 0.00012 0.00013 -0.00003
Ga3 0.00760 0.00376 0.00602
Ga4 0.00215 0.00003 -0.00051
Ga5 0.00000 -0.00009 0.00045
Ga6 0.00007 0.00022 -0.00014
Ga7 0.00049 -0.00059 -0.00044
Ga8 -0.00027 -0.00034 -0.00039
Ga9 0.03296 -0.00663 -0.02265
Ga10 0.00010 0.00013 0.00049
Ga11 -0.00008 0.00097 -0.00051
Ga12 0.00001 0.00000 0.00033
Ga13 0.00003 0.00012 0.00037
Ga14 0.00039 -0.00043 0.00002
Ga15 -0.00041 -0.00016 -0.00042
Ga16 -0.00063 0.00032 0.00017
Ga17 0.00050 0.00022 -0.00189
Ga18 0.00083 -0.00018 0.00039
Ga19 0.00071 0.00051 0.00717
Ga20 -0.00115 -0.00001 -0.00077
Ga21 -0.00079 0.00062 -0.00043
Ga22 0.00003 0.00031 -0.00029
Ga23 -0.01925 0.00203 -0.00069
Ga24 -0.00056 0.00002 0.00098
Ga25 -0.00029 -0.00030 0.00005
Ga26 -0.00516 -0.00042 -0.00014
Ba1 -0.00793 -0.00039 0.00740
Ba2 -0.00989 0.00046 0.00380
Ba3 0.00036 -0.00050 -0.00029
Ba4 -0.00279 0.00049 -0.00128
Ba5 0.00157 -0.00021 0.00153
Ba6 0.00010 0.00003 -0.00006
Ta1 -0.00017 0.00029 0.00100
Ta2 -0.00019 -0.00026 0.00066
Ta3 0.00053 0.00051 0.00003
Ta4 0.00000 -0.00020 -0.00057
Ta5 0.00014 -0.00028 -0.00132
Ta6 0.00081 -0.00047 0.00200
Ta7 -0.00048 0.00057 0.00124
Ta8 -0.00027 -0.00004 -0.00087

Ga9 moved by -0.00096 0.00000 0.01497; energy -213836.173715
Ga1 0.00001 -0.00025 -0.00032
Ga2 -0.00005 0.00013 0.00001
Ga3 0.00518 -0.00008 0.02736
Ga4 0.00196 0.00010 0.00053
Ga5 -0.00002 -0.00008 0.00043
Ga6 -0.00010 0.00022 -0.00019
Ga7 0.00045 -0.00059 -0.00038
Ga8 0.00049 -0.00029 0.00040
Ga9 0.02522 0.00007 -0.09651
Ga10 0.00001 0.00013 0.00051
Ga11 0.00225 0.00095 -0.00040
Ga12 -0.00023 0.00000 0.00040
Ga13 -0.00006 0.00012 0.00044
Ga14 0.00033 -0.00045 -0.00062
Ga15 -0.00042 -0.00017 -0.00032
Ga16 -0.00035 0.00032 0.00000
Ga17 0.00297 0.00023 -0.00100
Ga18 0.00045 -0.00019 0.00061
Ga19 -0.00521 0.00025 0.05379
Ga20 -0.00094 0.00000 -0.00037
Ga21 -0.00082 0.00062 -0.00059
Ga22 0.00005 0.00031 -0.00019
Ga23 -0.00901 -0.00018 -0.00389
Ga24 -0.00083 0.00003 0.00121
Ga25 0.00040 -0.00031 -0.00032
Ga26 -0.00309 -0.00031 -0.00092
Ba1 -0.01428 -0.00030 0.01734
Ba2 -0.00634 -0.00020 0.00026
Ba3 0.00026 -0.00051 -0.00041
Ba4 0.00008 0.00040 0.00089
Ba5 0.00005 -0.00013 0.00036
Ba6 0.00029 0.00003 -0.00013
Ta1 -0.00037 0.00028 0.00125
Ta2 -0.00050 -0.00022 0.00076
Ta3 0.00116 0.00048 0.00053
Ta4 -0.00004 -0.00022 -0.00092
Ta5 0.00034 -0.00028 -0.00118
Ta6 0.00062 -0.00046 0.00121
Ta7 0.00007 0.00056 0.00121
Ta8 0.00001 -0.00004 -0.00084

Ga9 moved by 0.00096 0.00000 -0.01497; energy -213836.173551
Ga1 -0.00062 -0.00026 0.00084
Ga2 -0.00008 0.00013 -0.00011
Ga3 -0.00511 -0.00008 -0.02740
Ga4 0.00020 0.00009 -0.00053
Ga5 0.00009 -0.00009 0.00047
Ga6 0.00014 0.00023 -0.00037
Ga7 0.00034 -0.00058 -0.00017
Ga8 -0.00020 -0.00028 -0.00076
Ga9 -0.02451 0.00006 0.09919
Ga10 -0.00003 0.00012 0.00091
Ga11 -0.00051 0.00094 0.00002
Ga12 0.00010 0.00001 0.00017
Ga13 -0.00005 0.00013 0.00060
Ga14 -0.00025 -0.00043 -0.00055
Ga15 -0.00028 -0.00017 -0.00056
Ga16 -0.00072 0.00031 0.00004
Ga17 -0.00249 0.00021 -0.00004
Ga18 0.00021 -0.00019 0.00014
Ga19 0.00479 0.00024 -0.05718
Ga20 -0.00117 0.00000 -0.00057
Ga21 -0.00005 0.00062 -0.00009
Ga22 -0.00009 0.00030 -0.00007
Ga23 0.00893 -0.00016 0.00326
Ga24 0.00009 0.00004 0.00052
Ga25 -0.00023 -0.00030 0.00042
Ga26 0.00268 -0.00029 0.00110
Ba1 0.01235 -0.00027 -0.01579
Ba2 0.00673 -0.00020 -0.00089
Ba3 -0.00002 -0.00050 -0.00048
Ba4 -0.00065 0.00040 -0.00126
Ba5 -0.00014 -0.00013 -0.00047
Ba6 0.00035 0.00002 0.00010
Ta1 0.00043 0.00029 0.00067
Ta2 -0.00137 -0.00021 0.00044
Ta3 0.00065 0.00044 -0.00006
Ta4 0.00017 -0.00016 -0.00086
Ta5 -0.00044 -0.00030 -0.00117
Ta6 0.00104 -0.00046 -0.00017
Ta7 -0.00119 0.00053 0.00108
Ta8 0.00092 -0.00005 -0.00043

Ga10 moved by 0.01494 -0.00137 0.00001; energy -213836.173571
Ga1 0.00299 -0.00035 0.00046
Ga2 -0.00022 0.00013 -0.00022
Ga3 0.00005 -0.00008 -0.00014
Ga4 0.00063 0.00010 0.00036
Ga5 0.00454 0.00006 0.00643
Ga6 0.00031 0.00026 -0.00042
Ga7 0.00051 -0.00056 0.00053
Ga8 0.00067 -0.00023 -0.00060
Ga9 0.00050 0.00007 0.00013
Ga10 -0.11923 0.01463 -0.02536
Ga11 0.00038 0.00091 -0.00019
Ga12 -0.00028 0.00001 0.00035
Ga13 -0.00044 0.00012 0.00029
Ga14 0.00126 -0.00046 -0.00152
Ga15 -0.00017 -0.00017 -0.00072
Ga16 0.00552 0.00023 -0.00377
Ga17 0.00029 0.00023 -0.00076
Ga18 0.00042 -0.00020 0.00037
Ga19 -0.00021 0.00023 -0.00025
Ga20 0.00043 0.00002 0.00194
Ga21 0.00281 0.00043 -0.00269
Ga22 -0.00021 0.00032 -0.00040
Ga23 -0.00001 -0.00016 -0.00028
Ga24 -0.00187 0.00010 -0.00076
Ga25 0.00041 -0.00031 0.00016
Ga26 -0.00005 -0.00029 0.00029
Ba1 -0.00115 -0.00028 0.00071
Ba2 -0.00002 -0.00020 -0.00034
Ba3 0.00077 -0.00053 -0.00150
Ba4 -0.00041 0.00040 -0.00031
Ba5 -0.00015 -0.00014 -0.00032
Ba6 0.00103 0.00000 0.00023
Ta1 0.03153 -0.00532 0.00964
Ta2 0.00470 -0.00017 -0.01548
Ta3 -0.00227 0.00059 0.00141
Ta4 -0.00677 -0.00021 0.00379
Ta5 -0.00045 -0.00027 0.00026
Ta6 0.05735 -0.00055 0.02300
Ta7 0.01096 -0.00316 -0.01179
Ta8 0.00587 -0.00522 0.01747

Ga10 moved by -0.01494 0.00137 -0.00001; energy -213836.173405
Ga1 -0.00352 -0.00016 0.00008
Ga2 0.00010 0.00013 0.00012
Ga3 -0.00012 -0.00007 -0.00023
Ga4 0.00155 0.00008 -0.00033
Ga5 -0.00453 -0.00023 -0.00555
Ga6 -0.00027 0.00018 -0.00013
Ga7 0.00029 -0.00062 -0.00111
Ga8 -0.00045 -0.00034 0.00019
Ga9 0.00072 0.00007 0.00011
Ga10 0.11655 -0.01446 0.02549
Ga11 0.00136 0.00098 -0.00018
Ga12 0.00014 0.00000 0.00022
Ga13 0.00031 0.00013 0.00077
Ga14 -0.00116 -0.00043 0.00037
Ga15 -0.00052 -0.00017 -0.00017
Ga16 -0.00639 0.00041 0.00370
Ga17 0.00010 0.00020 -0.00033
Ga18 0.00024 -0.00018 0.00038
Ga19 -0.00069 0.00025 0.00007
Ga20 -0.00254 -0.00003 -0.00285
Ga21 -0.00369 0.00083 0.00200
Ga22 0.00017 0.00030 0.00014
Ga23 -0.00024 -0.00018 -0.00032
Ga24 0.00115 -0.00004 0.00250
Ga25 -0.00024 -0.00030 -0.00007
Ga26 -0.00036 -0.00031 -0.00007
Ba1 -0.00035 -0.00029 0.00043
Ba2 0.00033 -0.00020 -0.00028
Ba3 -0.00050 -0.00048 0.00063
Ba4 -0.00018 0.00040 -0.00013
Ba5 0.00007 -0.00012 0.00020
Ba6 -0.00040 0.00005 -0.00026
Ta1 -0.03192 0.00637 -0.00817
Ta2 -0.00640 -0.00027 0.01685
Ta3 0.00399 0.00033 -0.00092
Ta4 0.00702 -0.00019 -0.00521
Ta5 0.00039 -0.00029 -0.00259
Ta6 -0.05255 -0.00032 -0.02039
Ta7 -0.01222 0.00403 0.01371
Ta8 -0.00523 0.00493 -0.01864

Ga10 moved by -0.00096 0.00000 0.01497; energy -213836.172833
Ga1 0.00007 -0.00025 0.00067
Ga2 -0.00016 0.00013 -0.00016
Ga3 -0.00023 -0.00008 -0.00026
Ga4 0.00125 0.00009 -0.00014
Ga5 0.00087 -0.00008 0.00140
Ga6 -0.00070 0.00023 -0.00070
Ga7 -0.00034 -0.00058 0.00037
Ga8 0.00124 -0.00028 -0.00056
Ga9 0.00084 0.00007 -0.00007
Ga10 -0.01750 0.00013 -0.20218
Ga11 0.00063 0.00094 -0.00040
Ga12 -0.00019 0.00001 0.00039
Ga13 -0.00008 0.00013 0.00095
Ga14 0.00039 -0.00044 -0.00038
Ga15 -0.00050 -0.00017 -0.00069
Ga16 -0.00520 0.00032 0.00053
Ga17 0.00033 0.00022 -0.00079
Ga18 0.00047 -0.00018 0.00053
Ga19 -0.00020 0.00024 0.00002
Ga20 -0.00039 0.00000 -0.00019
Ga21 -0.00480 0.00062 0.00220
Ga22 -0.00009 0.00031 -0.00013
Ga23 0.00010 -0.00017 -0.00002
Ga24 0.00020 0.00003 0.00360
Ga25 0.00016 -0.00031 -0.00012
Ga26 -0.00027 -0.00030 0.00026
Ba1 -0.00124 -0.00029 0.00076
Ba2 0.00016 -0.00020 -0.00032
Ba3 0.00096 -0.00050 -0.00173
Ba4 -0.00017 0.00040 -0.00012
Ba5 -0.00045 -0.00013 0.00006
Ba6 0.00060 0.00002 0.00019
Ta1 0.01014 0.00028 -0.00066
Ta2 -0.02365 -0.00022 0.07166
Ta3 0.00493 0.00047 -0.00074
Ta4 0.00549 -0.00020 0.07440
Ta5 0.00035 -0.00029 0.00157
Ta6 0.01724 -0.00047 0.00770
Ta7 -0.01297 0.00054 0.01819
Ta8 0.02272 -0.00003 0.02489

Ga10 moved by 0.00096 0.00000 -0.01497; energy -213836.172903
Ga1 -0.00067 -0.00026 -0.00014
Ga2 0.00004 0.00013 0.00006
Ga3 0.00016 -0.00008 -0.00012
Ga4 0.00091 0.00010 0.00016
Ga5 -0.00082 -0.00008 -0.00043
Ga6 0.00075 0.00022 0.00013
Ga7 0.00108 -0.00059 -0.00094
Ga8 -0.00101 -0.00028 0.00019
Ga9 0.00039 0.00007 0.00031
Ga10 0.01793 0.00013 0.20350
Ga11 0.00113 0.00094 0.00004
Ga12 0.00006 0.00001 0.00018
Ga13 -0.00004 0.00013 0.00010
Ga14 -0.00030 -0.00044 -0.00077
Ga15 -0.00020 -0.00017 -0.00020
Ga16 0.00433 0.00032 -0.00052
Ga17 0.00005 0.00021 -0.00030
Ga18 0.00019 -0.00019 0.00021
Ga19 -0.00071 0.00024 -0.00020
Ga20 -0.00170 0.00000 -0.00078
Ga21 0.00392 0.00063 -0.00288
Ga22 0.00005 0.00031 -0.00013
Ga23 -0.00034 -0.00017 -0.00059
Ga24 -0.00094 0.00003 -0.00189
Ga25 0.00001 -0.00031 0.00022
Ga26 -0.00013 -0.00030 -0.00003
Ba1 -0.00026 -0.00029 0.00038
Ba2 0.00016 -0.00020 -0.00031
Ba3 -0.00071 -0.00051 0.00084
Ba4 -0.00043 0.00040 -0.00031
Ba5 0.00037 -0.00012 -0.00018
Ba6 0.00003 0.00003 -0.00023
Ta1 -0.01000 0.00028 0.00274
Ta2 0.02059 -0.00021 -0.06617
Ta3 -0.00302 0.00045 0.00124
Ta4 -0.00588 -0.00018 -0.08064
Ta5 -0.00049 -0.00029 -0.00388
Ta6 -0.01541 -0.00045 -0.00674
Ta7 0.01223 0.00054 -0.01609
Ta8 -0.02130 -0.00005 -0.02583

Ga11 moved by 0.01494 -0.00137 0.00001; energy -213836.173893
Ga1 0.01139 0.00021 0.01156
Ga2 -0.00014 0.00014 -0.00015
Ga3 -0.00099 -0.00009 -0.00115
Ga4 0.00518 0.00120 0.00395
Ga5 0.00000 -0.00008 0.00040
Ga6 -0.00006 0.00024 -0.00039
Ga7 0.00085 -0.00058 0.00000
Ga8 0.00074 -0.00287 0.01125
Ga9 0.00155 0.00004 0.00157
Ga10 -0.00050 0.00009 0.00042
Ga11 -0.04866 0.00349 -0.00386
Ga12 0.00005 0.00001 0.00033
Ga13 -0.00004 0.00015 0.00051
Ga14 -0.00048 -0.00043 -0.00062
Ga15 -0.00063 -0.00018 -0.00049
Ga16 -0.00385 0.00019 0.00035
Ga17 0.00747 -0.00007 0.00158
Ga18 0.00043 -0.00019 0.00018
Ga19 -0.00093 0.00025 -0.00006
Ga20 0.01525 0.00016 -0.01232
Ga21 -0.00089 0.00059 -0.00057
Ga22 -0.00006 0.00030 -0.00016
Ga23 -0.00090 -0.00017 -0.00337
Ga24 -0.00046 0.00001 0.00072
Ga25 0.00010 -0.00031 0.00031
Ga26 0.00047 -0.00027 0.00036
Ba1 0.01146 -0.00079 -0.00643
Ba2 0.00041 -0.00019 -0.00054
Ba3 -0.00005 -0.00051 -0.00071
Ba4 -0.00035 0.00039 0.00043
Ba5 -0.00038 -0.00113 -0.00008
Ba6 0.00013 0.00003 -0.00002
Ta1 -0.00025 0.00028 0.00074
Ta2 -0.00018 -0.00024 0.00136
Ta3 0.00263 0.00037 -0.00115
Ta4 -0.00005 -0.00026 -0.00110
Ta5 0.00028 -0.00026 -0.00092
Ta6 0.00194 -0.00002 -0.00407
Ta7 -0.00149 0.00056 0.00246
Ta8 0.00103 -0.00006 -0.00032

Ga11 moved by -0.01494 0.00137 -0.00001; energy -213836.174113
Ga1 -0.01250 -0.00076 -0.01149
Ga2 0.00002 0.00012 0.00005
Ga3 0.00096 -0.00006 0.00080
Ga4 -0.00299 -0.00103 -0.00379
Ga5 0.00007 -0.00008 0.00051
Ga6 0.00011 0.00021 -0.00017
Ga7 -0.00005 -0.00059 -0.00055
Ga8 -0.00032 0.00243 -0.01165
Ga9 -0.00035 0.00010 -0.00131
Ga10 0.00048 0.00017 0.00098
Ga11 0.05117 -0.00159 0.00288
Ga12 -0.00019 0.00001 0.00024
Ga13 -0.00008 0.00010 0.00053
Ga14 0.00056 -0.00045 -0.00055
Ga15 -0.00007 -0.00016 -0.00040
Ga16 0.00279 0.00045 -0.00030
Ga17 -0.00653 0.00050 -0.00230
Ga18 0.00023 -0.00019 0.00056
Ga19 0.00001 0.00024 -0.00010
Ga20 -0.01868 -0.00020 0.01202
Ga21 0.00001 0.00066 -0.00011
Ga22 0.00002 0.00032 -0.00010
Ga23 0.00065 -0.00017 0.00277
Ga24 -0.00029 0.00005 0.00100
Ga25 0.00005 -0.00030 -0.00020
Ga26 -0.00087 -0.00033 -0.00020
Ba1 -0.01273 0.00015 0.00740
Ba2 -0.00007 -0.00021 -0.00008
Ba3 0.00029 -0.00049 -0.00017
Ba4 -0.00024 0.00041 -0.00089
Ba5 0.00036 0.00088 -0.00001
Ba6 0.00050 0.00002 -0.00002
Ta1 0.00031 0.00029 0.00118
Ta2 -0.00164 -0.00019 -0.00013
Ta3 -0.00087 0.00056 0.00153
Ta4 0.00019 -0.00012 -0.00067
Ta5 -0.00037 -0.00032 -0.00142
Ta6 -0.00015 -0.00094 0.00523
Ta7 0.00037 0.00054 -0.00011
Ta8 -0.00017 -0.00002 -0.00098

Ga11 moved by -0.00096 0.00000 0.01497; energy -213836.174026
Ga1 0.00995 -0.00026 0.00177
Ga2 -0.00015 0.00013 0.00016
Ga3 -0.00097 -0.00008 0.00014
Ga4 -0.00228 0.00011 0.01673
Ga5 -0.00017 -0.00007 0.00071
Ga6 0.00020 0.00020 -0.00011
Ga7 -0.00053 -0.00059 0.00006
Ga8 0.00627 -0.00028 0.01207
Ga9 0.00088 0.00007 -0.00017
Ga10 0.00001 0.00012 0.00049
Ga11 0.00117 0.00093 -0.05999
Ga12 0.00005 0.00001 0.00012
Ga13 -0.00003 0.00014 0.00048
Ga14 -0.00213 -0.00043 -0.00099
Ga15 -0.00012 -0.00016 -0.00024
Ga16 -0.00149 0.00031 0.00016
Ga17 0.00115 0.00021 0.00206
Ga18 0.00088 -0.00019 0.00071
Ga19 -0.00010 0.00024 -0.00098
Ga20 0.00205 -0.00001 0.00543
Ga21 0.00049 0.00063 -0.00020
Ga22 0.00000 0.00031 -0.00029
Ga23 0.00132 -0.00017 0.00018
Ga24 -0.00067 0.00004 0.00197
Ga25 0.00075 -0.00031 -0.00027
Ga26 0.00126 -0.00030 0.00024
Ba1 -0.00622 -0.00028 0.00268
Ba2 -0.00019 -0.00019 -0.00052
Ba3 0.00015 -0.00050 -0.00036
Ba4 -0.00115 0.00040 0.00082
Ba5 -0.00478 -0.00013 0.01615
Ba6 0.00054 0.00002 -0.00013
Ta1 0.00022 0.00029 0.00080
Ta2 -0.00196 -0.00020 -0.00180
Ta3 -0.00013 0.00047 0.00565
Ta4 -0.00028 -0.00020 -0.00146
Ta5 -0.00033 -0.00029 -0.00098
Ta6 -0.00123 -0.00047 -0.00014
Ta7 -0.00401 0.00052 -0.00119
Ta8 0.00158 -0.00005 0.00023

Ga11 moved by 0.00096 0.00000 -0.01497; energy -213836.173847
Ga1 -0.01092 -0.00025 -0.00132
Ga2 0.00002 0.00013 -0.00027
Ga3 0.00087 -0.00008 -0.00045
Ga4 0.00452 0.00007 -0.01794
Ga5 0.00024 -0.00009 0.00020
Ga6 -0.00016 0.00025 -0.00045
Ga7 0.00134 -0.00058 -0.00062
Ga8 -0.00647 -0.00028 -0.01253
Ga9 0.00033 0.00007 0.00039
Ga10 -0.00004 0.00013 0.00090
Ga11 0.00140 0.00096 0.06011
Ga12 -0.00017 0.00001 0.00044
Ga13 -0.00009 0.00011 0.00058
Ga14 0.00224 -0.00045 -0.00011
Ga15 -0.00059 -0.00018 -0.00065
Ga16 0.00043 0.00033 -0.00012
Ga17 -0.00064 0.00022 -0.00311
Ga18 -0.00024 -0.00019 0.00003
Ga19 -0.00084 0.00025 0.00084
Ga20 -0.00481 0.00000 -0.00626
Ga21 -0.00136 0.00062 -0.00048
Ga22 -0.00004 0.00031 0.00003
Ga23 -0.00155 -0.00017 -0.00081
Ga24 -0.00008 0.00002 -0.00025
Ga25 -0.00058 -0.00030 0.00039
Ga26 -0.00170 -0.00031 -0.00003
Ba1 0.00486 -0.00029 -0.00145
Ba2 0.00052 -0.00020 -0.00009
Ba3 0.00009 -0.00050 -0.00053
Ba4 0.00057 0.00041 -0.00125
Ba5 0.00473 -0.00013 -0.01571
Ba6 0.00009 0.00003 0.00009
Ta1 -0.00020 0.00027 0.00114
Ta2 0.00013 -0.00023 0.00300
Ta3 0.00211 0.00046 -0.00521
Ta4 0.00039 -0.00018 -0.00031
Ta5 0.00027 -0.00029 -0.00136
Ta6 0.00295 -0.00046 0.00117
Ta7 0.00299 0.00056 0.00350
Ta8 -0.00062 -0.00003 -0.00152

Ga12 moved by 0.01494 -0.00137 0.00001; energy -213836.174079
Ga1 -0.00033 -0.00024 0.00026
Ga2 -0.00141 -0.00019 -0.00352
Ga3 -0.00043 -0.00010 -0.00030
Ga4 0.00097 0.00010 0.00003
Ga5 0.00029 -0.00007 0.00059
Ga6 -0.00078 0.00031 0.00120
Ga7 0.00015 -0.00058 0.00042
Ga8 0.00025 -0.00029 -0.00020
Ga9 0.00053 0.00007 -0.00004
Ga10 -0.00023 0.00013 0.00056
Ga11 0.00100 0.00093 -0.00008
Ga12 -0.03421 0.00718 0.01661
Ga13 -0.00021 0.00006 0.00058
Ga14 0.00003 -0.00044 -0.00060
Ga15 0.00003 -0.00024 0.00147
Ga16 -0.00060 0.00033 0.00015
Ga17 0.00019 0.00020 -0.00068
Ga18 -0.00672 -0.00392 -0.00639
Ga19 -0.00064 0.00025 -0.00009
Ga20 -0.00115 0.00000 -0.00053
Ga21 -0.00026 0.00062 -0.00046
Ga22 0.02044 -0.00216 0.00118
Ga23 -0.00006 -0.00017 -0.00007
Ga24 -0.00016 0.00003 0.00081
Ga25 0.00380 -0.00017 -0.00029
Ga26 -0.00016 -0.00031 0.00032
Ba1 -0.00060 -0.00029 0.00053
Ba2 0.00308 -0.00031 0.00099
Ba3 -0.00037 -0.00052 -0.00144
Ba4 0.00964 -0.00031 -0.00426
Ba5 -0.00012 -0.00013 -0.00007
Ba6 0.00655 0.00011 -0.00741
Ta1 0.00117 0.00022 0.00091
Ta2 0.00016 -0.00022 0.00011
Ta3 0.00073 0.00045 -0.00001
Ta4 -0.00001 -0.00020 -0.00046
Ta5 -0.00124 -0.00025 -0.00100
Ta6 0.00087 -0.00043 0.00040
Ta7 -0.00064 0.00056 0.00124
Ta8 0.00045 -0.00003 -0.00049

Ga12 moved by -0.01494 0.00137 -0.00001; energy -213836.174158
Ga1 -0.00025 -0.00027 0.00026
Ga2 0.00133 0.00046 0.00317
Ga3 0.00039 -0.00006 -0.00006
Ga4 0.00119 0.00008 0.00000
Ga5 -0.00021 -0.00009 0.00030
Ga6 0.00086 0.00013 -0.00176
Ga7 0.00065 -0.00060 -0.00095
Ga8 0.00000 -0.00027 -0.00018
Ga9 0.00068 0.00007 0.00030
Ga10 0.00020 0.00012 0.00084
Ga11 0.00077 0.00095 -0.00031
Ga12 0.03359 -0.00709 -0.01590
Ga13 0.00010 0.00019 0.00045
Ga14 0.00006 -0.00044 -0.00056
Ga15 -0.00077 -0.00011 -0.00233
Ga16 -0.00047 0.00030 -0.00008
Ga17 0.00018 0.00023 -0.00041
Ga18 0.00739 0.00362 0.00730
Ga19 -0.00028 0.00024 -0.00010
Ga20 -0.00095 0.00000 -0.00041
Ga21 -0.00061 0.00063 -0.00022
Ga22 -0.02012 0.00258 -0.00144
Ga23 -0.00020 -0.00017 -0.00056
Ga24 -0.00059 0.00003 0.00093
Ga25 -0.00359 -0.00045 0.00039
Ga26 -0.00026 -0.00029 -0.00011
Ba1 -0.00091 -0.00028 0.00061
Ba2 -0.00276 -0.00009 -0.00165
Ba3 0.00071 -0.00050 0.00059
Ba4 -0.01046 0.00117 0.00399
Ba5 0.00005 -0.00013 -0.00005
Ba6 -0.00579 -0.00007 0.00713
Ta1 -0.00114 0.00035 0.00104
Ta2 -0.00202 -0.00022 0.00105
Ta3 0.00108 0.00047 0.00049
Ta4 0.00015 -0.00019 -0.00132
Ta5 0.00118 -0.00033 -0.00134
Ta6 0.00078 -0.00049 0.00065
Ta7 -0.00045 0.00053 0.00103
Ta8 0.00047 -0.00005 -0.00080

Ga12 moved by -0.00096 0.00000 0.01497; energy -213836.173661
Ga1 -0.00018 -0.00026 0.00022
Ga2 -0.00078 0.00013 0.05026
Ga3 -0.00005 -0.00007 0.00009
Ga4 0.00111 0.00009 0.00011
Ga5 -0.00002 -0.00008 0.00057
Ga6 0.00000 0.00023 -0.00029
Ga7 0.00022 -0.00058 -0.00085
Ga8 0.00006 -0.00028 -0.00034
Ga9 0.00057 0.00007 0.00025
Ga10 0.00007 0.00013 0.00082
Ga11 0.00092 0.00094 -0.00035
Ga12 0.01863 0.00001 -0.09442
Ga13 0.00012 0.00013 0.00174
Ga14 0.00013 -0.00044 -0.00053
Ga15 0.00304 -0.00017 -0.00025
Ga16 -0.00051 0.00031 0.00003
Ga17 -0.00002 0.00022 -0.00027
Ga18 0.00447 -0.00018 0.02934
Ga19 -0.00064 0.00024 -0.00012
Ga20 -0.00112 0.00000 -0.00043
Ga21 -0.00051 0.00062 -0.00053
Ga22 -0.00759 0.00030 -0.00272
Ga23 -0.00020 -0.00018 -0.00037
Ga24 -0.00060 0.00004 0.00088
Ga25 -0.00167 -0.00030 -0.00002
Ga26 0.00044 -0.00030 -0.00033
Ba1 -0.00082 -0.00028 0.00047
Ba2 0.00051 -0.00020 0.00142
Ba3 0.00002 -0.00050 -0.00025
Ba4 -0.00695 0.00040 0.00045
Ba5 0.00011 -0.00013 -0.00002
Ba6 -0.01071 0.00002 0.01446
Ta1 0.00004 0.00029 0.00104
Ta2 -0.00148 -0.00022 0.00116
Ta3 0.00112 0.00046 0.00030
Ta4 -0.00004 -0.00017 -0.00114
Ta5 0.00148 -0.00029 -0.00123
Ta6 0.00082 -0.00047 0.00065
Ta7 -0.00068 0.00054 0.00100
Ta8 0.00069 -0.00004 -0.00080

Ga12 moved by 0.00096 0.00000 -0.01497; energy -213836.173675
Ga1 -0.00040 -0.00025 0.00029
Ga2 0.00046 0.00013 -0.04743
Ga3 -0.00002 -0.00008 -0.00048
Ga4 0.00104 0.00009 -0.00009
Ga5 0.00009 -0.00008 0.00032
Ga6 0.00003 0.00022 -0.00027
Ga7 0.00057 -0.00059 0.00030
Ga8 0.00020 -0.00028 -0.00005
Ga9 0.00066 0.00007 0.00000
Ga10 -0.00008 0.00013 0.00059
Ga11 0.00084 0.00094 -0.00002
Ga12 -0.01846 0.00001 0.09281
Ga13 -0.00024 0.00012 -0.00068
Ga14 -0.00004 -0.00045 -0.00062
Ga15 -0.00380 -0.00017 -0.00065
Ga16 -0.00055 0.00033 0.00003
Ga17 0.00040 0.00021 -0.00081
Ga18 -0.00395 -0.00019 -0.02893
Ga19 -0.00027 0.00024 -0.00006
Ga20 -0.00098 0.00000 -0.00051
Ga21 -0.00036 0.00063 -0.00015
Ga22 0.00739 0.00032 0.00248
Ga23 -0.00004 -0.00017 -0.00024
Ga24 -0.00016 0.00003 0.00086
Ga25 0.00183 -0.00031 0.00012
Ga26 -0.00085 -0.00030 0.00055
Ba1 -0.00068 -0.00029 0.00068
Ba2 -0.00024 -0.00019 -0.00212
Ba3 0.00022 -0.00050 -0.00065
Ba4 0.00625 0.00040 -0.00088
Ba5 -0.00019 -0.00013 -0.00010
Ba6 0.01174 0.00003 -0.01482
Ta1 -0.00001 0.00028 0.00090
Ta2 -0.00040 -0.00021 0.00004
Ta3 0.00072 0.00046 0.00018
Ta4 0.00017 -0.00021 -0.00065
Ta5 -0.00151 -0.00028 -0.00112
Ta6 0.00082 -0.00045 0.00039
Ta7 -0.00043 0.00055 0.00127
Ta8 0.00023 -0.00005 -0.00048

Ga13 moved by 0.01494 -0.00137 0.00001; energy -213836.173451
Ga1 -0.00057 -0.00028 0.00000
Ga2 -0.00040 0.00022 -0.00070
Ga3 -0.00008 -0.00009 -0.00033
Ga4 0.00120 0.00009 0.00012
Ga5 0.00182 -0.00017 0.00510
Ga6 0.00440 0.00015 0.00188
Ga7 0.02463 -0.00408 -0.00073
Ga8 -0.00006 -0.00028 -0.00009
Ga9 0.00052 0.00008 0.00012
Ga10 -0.00038 0.00012 0.00066
Ga11 0.00090 0.00095 -0.00016
Ga12 -0.00021 -0.00007 0.00045
Ga13 -0.12917 0.00603 -0.02826
Ga14 -0.00097 -0.00042 -0.00062
Ga15 0.02531 -0.00062 0.01494
Ga16 -0.00042 0.00031 -0.00012
Ga17 0.00025 0.00022 -0.00054
Ga18 0.00008 -0.00009 0.00049
Ga19 -0.00042 0.00024 0.00002
Ga20 -0.00149 -0.00003 -0.00050
Ga21 0.00376 0.00091 -0.00563
Ga22 -0.00055 0.00028 -0.00041
Ga23 -0.00009 -0.00017 -0.00031
Ga24 0.00103 0.00009 0.00047
Ga25 0.00222 -0.00041 0.00034
Ga26 -0.00010 -0.00030 0.00019
Ba1 -0.00071 -0.00028 0.00063
Ba2 0.00003 -0.00022 -0.00043
Ba3 -0.00148 -0.00112 -0.00032
Ba4 0.00003 0.00044 -0.00008
Ba5 -0.00009 -0.00013 -0.00012
Ba6 0.01792 -0.00229 -0.01375
Ta1 -0.00068 0.00009 0.00489
Ta2 0.00076 -0.00018 0.00081
Ta3 0.00132 0.00045 0.00125
Ta4 0.00014 -0.00020 -0.00103
Ta5 0.04705 0.00077 0.02185
Ta6 0.00144 -0.00042 0.00099
Ta7 0.00097 0.00046 0.00101
Ta8 0.00208 -0.00004 -0.00208

Ga13 moved by -0.01494 0.00137 -0.00001; energy -213836.173377
Ga1 -0.00001 -0.00023 0.00051
Ga2 0.00024 0.00004 0.00058
Ga3 0.00001 -0.00007 -0.00004
Ga4 0.00096 0.00009 -0.00009
Ga5 -0.00175 0.00001 -0.00422
Ga6 -0.00432 0.00029 -0.00242
Ga7 -0.02340 0.00262 0.00027
Ga8 0.00031 -0.00028 -0.00028
Ga9 0.00071 0.00006 0.00013
Ga10 0.00037 0.00014 0.00074
Ga11 0.00087 0.00093 -0.00022
Ga12 0.00010 0.00008 0.00011
Ga13 0.12748 -0.00564 0.02872
Ga14 0.00106 -0.00046 -0.00053
Ga15 -0.02717 0.00025 -0.01695
Ga16 -0.00064 0.00032 0.00018
Ga17 0.00013 0.00021 -0.00055
Ga18 0.00057 -0.00029 0.00023
Ga19 -0.00048 0.00025 -0.00020
Ga20 -0.00060 0.00003 -0.00044
Ga21 -0.00448 0.00035 0.00482
Ga22 0.00046 0.00034 0.00007
Ga23 -0.00016 -0.00017 -0.00030
Ga24 -0.00175 -0.00002 0.00126
Ga25 -0.00208 -0.00020 -0.00021
Ga26 -0.00031 -0.00031 0.00002
Ba1 -0.00079 -0.00029 0.00052
Ba2 0.00028 -0.00018 -0.00019
Ba3 0.00166 0.00010 -0.00043
Ba4 -0.00062 0.00036 -0.00035
Ba5 0.00002 -0.00012 -0.00001
Ba6 -0.01755 0.00246 0.01404
Ta1 0.00073 0.00048 -0.00293
Ta2 -0.00246 -0.00026 0.00034
Ta3 0.00042 0.00048 -0.00079
Ta4 0.00006 -0.00018 -0.00073
Ta5 -0.04477 -0.00128 -0.02285
Ta6 0.00018 -0.00050 0.00005
Ta7 -0.00206 0.00062 0.00129
Ta8 -0.00124 -0.00004 0.00084

Ga13 moved by -0.00096 0.00000 0.01497; energy -213836.173893
Ga1 -0.00039 -0.00028 0.00065
Ga2 -0.00016 0.00013 0.00075
Ga3 -0.00013 -0.00007 0.00002
Ga4 0.00110 0.00009 -0.00004
Ga5 0.00221 -0.00008 0.00329
Ga6 -0.00257 0.00023 0.01929
Ga7 0.00069 -0.00058 -0.00018
Ga8 0.00024 -0.00027 -0.00024
Ga9 0.00076 0.00007 0.00005
Ga10 -0.00023 0.00013 0.00111
Ga11 0.00087 0.00094 -0.00025
Ga12 0.00000 0.00001 0.00149
Ga13 -0.01992 0.00013 -0.06367
Ga14 0.00041 -0.00044 -0.00079
Ga15 0.01087 -0.00017 0.01343
Ga16 -0.00052 0.00032 0.00003
Ga17 0.00021 0.00024 -0.00054
Ga18 -0.00003 -0.00019 0.00047
Ga19 -0.00047 0.00025 -0.00005
Ga20 -0.00090 0.00000 -0.00041
Ga21 0.00530 0.00062 0.00047
Ga22 0.00157 0.00032 0.00071
Ga23 -0.00003 -0.00017 -0.00039
Ga24 -0.00058 0.00003 0.00087
Ga25 -0.00130 -0.00030 -0.00174
Ga26 -0.00030 -0.00031 -0.00001
Ba1 -0.00082 -0.00030 0.00058
Ba2 0.00041 -0.00021 0.00010
Ba3 -0.00117 -0.00051 0.01414
Ba4 -0.00012 0.00040 0.00031
Ba5 0.00001 -0.00014 -0.00001
Ba6 -0.01416 0.00002 0.00366
Ta1 -0.00107 0.00028 0.00720
Ta2 -0.00525 -0.00022 0.00032
Ta3 -0.00001 0.00047 -0.00046
Ta4 0.00123 -0.00019 -0.00059
Ta5 0.02339 -0.00030 0.00062
Ta6 0.00037 -0.00047 0.00047
Ta7 -0.00140 0.00057 0.00045
Ta8 0.00187 -0.00004 -0.00112

Ga13 moved by 0.00096 0.00000 -0.01497; energy -213836.173926
Ga1 -0.00020 -0.00024 -0.00013
Ga2 0.00000 0.00013 -0.00087
Ga3 0.00006 -0.00008 -0.00039
Ga4 0.00106 0.00009 0.00007
Ga5 -0.00217 -0.00008 -0.00238
Ga6 0.00280 0.00022 -0.01831
Ga7 -0.00006 -0.00059 -0.00027
Ga8 0.00000 -0.00030 -0.00014
Ga9 0.00046 0.00007 0.00020
Ga10 0.00020 0.00013 0.00029
Ga11 0.00090 0.00094 -0.00014
Ga12 -0.00015 0.00001 -0.00091
Ga13 0.02052 0.00013 0.06352
Ga14 -0.00031 -0.00044 -0.00037
Ga15 -0.01214 -0.00017 -0.01447
Ga16 -0.00054 0.00032 0.00002
Ga17 0.00017 0.00019 -0.00055
Ga18 0.00071 -0.00019 0.00026
Ga19 -0.00044 0.00024 -0.00013
Ga20 -0.00121 0.00000 -0.00053
Ga21 -0.00632 0.00062 -0.00114
Ga22 -0.00165 0.00030 -0.00097
Ga23 -0.00021 -0.00017 -0.00022
Ga24 -0.00017 0.00003 0.00087
Ga25 0.00144 -0.00031 0.00187
Ga26 -0.00012 -0.00030 0.00023
Ba1 -0.00068 -0.00028 0.00056
Ba2 -0.00009 -0.00019 -0.00073
Ba3 0.00141 -0.00050 -0.01536
Ba4 -0.00046 0.00041 -0.00074
Ba5 -0.00008 -0.00012 -0.00010
Ba6 0.01456 0.00003 -0.00373
Ta1 0.00125 0.00029 -0.00520
Ta2 0.00339 -0.00021 0.00094
Ta3 0.00185 0.00046 0.00093
Ta4 -0.00110 -0.00019 -0.00113
Ta5 -0.02322 -0.00028 -0.00303
Ta6 0.00128 -0.00045 0.00056
Ta7 0.00027 0.00052 0.00180
Ta8 -0.00102 -0.00005 -0.00016

Ga14 moved by 0.01494 -0.00137 0.00001; energy -213836.173969
Ga1 -0.00605 0.00010 0.00134
Ga2 -0.00005 0.00012 -0.00009
Ga3 0.00069 -0.00008 0.00030
Ga4 0.02005 -0.00009 0.00439
Ga5 0.00030 -0.00005 0.00041
Ga6 -0.00034 0.00024 -0.00085
Ga7 0.00016 -0.00053 -0.00016
Ga8 0.00093 -0.00060 0.00333
Ga9 0.00027 0.00006 0.00038
Ga10 0.00121 0.00011 0.00113
Ga11 0.00039 0.00097 -0.00240
Ga12 -0.00008 0.00001 0.00037
Ga13 -0.00107 0.00014 0.00081
Ga14 -0.06762 0.00514 0.00603
Ga15 -0.00020 -0.00016 -0.00051
Ga16 0.00616 -0.00288 -0.01175
Ga17 0.00086 0.00018 -0.00050
Ga18 0.00053 -0.00019 0.00038
Ga19 -0.00045 0.00025 -0.00011
Ga20 -0.00317 0.00019 0.00004
Ga21 -0.00069 0.00056 -0.00056
Ga22 -0.00011 0.00030 -0.00009
Ga23 -0.00113 -0.00022 -0.00013
Ga24 0.00439 -0.00007 0.00469
Ga25 0.00007 -0.00030 0.00008
Ga26 -0.00024 -0.00032 -0.00010
Ba1 -0.00217 -0.00037 -0.00021
Ba2 0.00037 -0.00020 -0.00009
Ba3 0.00011 -0.00048 -0.00035
Ba4 -0.00048 0.00040 -0.00063
Ba5 0.01358 -0.00106 -0.00778
Ba6 0.00049 0.00001 -0.00001
Ta1 -0.00169 0.00015 0.00049
Ta2 0.00000 -0.00018 0.00013
Ta3 0.01225 -0.00129 0.00422
Ta4 0.00532 -0.00035 -0.00117
Ta5 0.00105 -0.00023 -0.00130
Ta6 -0.00111 -0.00034 0.00134
Ta7 0.01519 0.00109 -0.00160
Ta8 0.00231 -0.00003 0.00052

Ga14 moved by -0.01494 0.00137 -0.00001; energy -213836.173769
Ga1 0.00555 -0.00062 -0.00101
Ga2 -0.00007 0.00014 -0.00001
Ga3 -0.00074 -0.00007 -0.00067
Ga4 -0.01698 0.00028 -0.00357
Ga5 -0.00023 -0.00011 0.00049
Ga6 0.00038 0.00020 0.00030
Ga7 0.00064 -0.00063 -0.00040
Ga8 -0.00071 0.00003 -0.00374
Ga9 0.00097 0.00008 -0.00015
Ga10 -0.00121 0.00014 0.00028
Ga11 0.00143 0.00091 0.00203
Ga12 -0.00005 0.00001 0.00020
Ga13 0.00096 0.00011 0.00023
Ga14 0.06729 -0.00631 -0.00855
Ga15 -0.00050 -0.00018 -0.00037
Ga16 -0.00696 0.00370 0.01197
Ga17 -0.00049 0.00025 -0.00057
Ga18 0.00013 -0.00018 0.00037
Ga19 -0.00045 0.00023 -0.00005
Ga20 0.00110 -0.00019 -0.00066
Ga21 -0.00020 0.00069 -0.00012
Ga22 0.00008 0.00031 -0.00018
Ga23 0.00091 -0.00012 -0.00043
Ga24 -0.00523 0.00014 -0.00305
Ga25 0.00010 -0.00032 0.00002
Ga26 -0.00018 -0.00029 0.00032
Ba1 0.00074 -0.00020 0.00137
Ba2 -0.00007 -0.00020 -0.00052
Ba3 0.00012 -0.00052 -0.00054
Ba4 -0.00011 0.00040 0.00020
Ba5 -0.01329 0.00074 0.00747
Ba6 0.00014 0.00003 -0.00003
Ta1 0.00178 0.00041 0.00147
Ta2 -0.00175 -0.00026 0.00114
Ta3 -0.01064 0.00238 -0.00404
Ta4 -0.00527 -0.00002 -0.00061
Ta5 -0.00112 -0.00035 -0.00105
Ta6 0.00273 -0.00056 -0.00021
Ta7 -0.01746 0.00000 0.00447
Ta8 -0.00136 -0.00005 -0.00178

Ga14 moved by -0.00096 0.00000 0.01497; energy -213836.173552
Ga1 -0.00320 -0.00025 0.02443
Ga2 -0.00007 0.00013 0.00000
Ga3 -0.00126 -0.00009 0.00028
Ga4 0.01162 0.00010 0.01107
Ga5 0.00000 -0.00008 0.00045
Ga6 0.00002 0.00022 -0.00003
Ga7 0.00100 -0.00059 -0.00063
Ga8 -0.00001 -0.00028 0.00233
Ga9 0.00004 0.00007 0.00004
Ga10 -0.00102 0.00013 0.00081
Ga11 0.00091 0.00093 -0.00048
Ga12 -0.00009 0.00001 0.00032
Ga13 -0.00004 0.00013 0.00029
Ga14 0.01192 -0.00044 -0.10583
Ga15 -0.00033 -0.00018 -0.00049
Ga16 -0.01135 0.00032 0.00736
Ga17 -0.00027 0.00021 -0.00125
Ga18 -0.00001 -0.00018 0.00021
Ga19 -0.00095 0.00024 -0.00021
Ga20 -0.00463 0.00000 0.04093
Ga21 -0.00114 0.00063 -0.00022
Ga22 0.00007 0.00030 -0.00001
Ga23 -0.00006 -0.00017 -0.00184
Ga24 0.00196 0.00003 0.00044
Ga25 -0.00016 -0.00030 0.00013
Ga26 0.00060 -0.00030 0.00005
Ba1 -0.00244 -0.00028 0.00052
Ba2 0.00073 -0.00020 -0.00061
Ba3 0.00009 -0.00049 -0.00045
Ba4 -0.00033 0.00040 0.00014
Ba5 -0.00466 -0.00012 -0.00031
Ba6 0.00026 0.00002 -0.00004
Ta1 -0.00006 0.00029 0.00080
Ta2 0.00211 -0.00022 0.00136
Ta3 0.00603 0.00046 0.00737
Ta4 -0.00033 -0.00018 0.00029
Ta5 0.00067 -0.00030 -0.00092
Ta6 -0.00163 -0.00047 0.01048
Ta7 -0.00464 0.00055 0.00302
Ta8 0.00065 -0.00005 0.00020

Ga14 moved by 0.00096 0.00000 -0.01497; energy -213836.173606
Ga1 0.00247 -0.00026 -0.02251
Ga2 -0.00005 0.00013 -0.00010
Ga3 0.00119 -0.00007 -0.00065
Ga4 -0.00912 0.00009 -0.01091
Ga5 0.00006 -0.00008 0.00045
Ga6 0.00003 0.00022 -0.00053
Ga7 -0.00020 -0.00058 0.00008
Ga8 0.00026 -0.00028 -0.00270
Ga9 0.00118 0.00007 0.00022
Ga10 0.00103 0.00013 0.00059
Ga11 0.00092 0.00095 0.00011
Ga12 -0.00004 0.00001 0.00025
Ga13 -0.00008 0.00012 0.00075
Ga14 -0.01155 -0.00044 0.10626
Ga15 -0.00037 -0.00016 -0.00039
Ga16 0.01001 0.00032 -0.00740
Ga17 0.00064 0.00022 0.00017
Ga18 0.00067 -0.00019 0.00053
Ga19 0.00004 0.00024 0.00002
Ga20 0.00273 -0.00001 -0.04495
Ga21 0.00025 0.00062 -0.00047
Ga22 -0.00012 0.00031 -0.00025
Ga23 -0.00017 -0.00017 0.00121
Ga24 -0.00274 0.00004 0.00132
Ga25 0.00033 -0.00031 -0.00003
Ga26 -0.00101 -0.00031 0.00017
Ba1 0.00094 -0.00029 0.00064
Ba2 -0.00042 -0.00020 -0.00002
Ba3 0.00013 -0.00051 -0.00044
Ba4 -0.00026 0.00040 -0.00056
Ba5 0.00460 -0.00013 0.00026
Ba6 0.00037 0.00003 0.00000
Ta1 0.00011 0.00028 0.00115
Ta2 -0.00389 -0.00021 -0.00012
Ta3 -0.00435 0.00046 -0.00714
Ta4 0.00049 -0.00020 -0.00207
Ta5 -0.00073 -0.00028 -0.00140
Ta6 0.00311 -0.00046 -0.00948
Ta7 0.00327 0.00054 -0.00055
Ta8 0.00026 -0.00004 -0.00151

Ga15 moved by 0.01494 -0.00137 0.00001; energy -213836.173637
Ga1 -0.00008 -0.00024 0.00032
Ga2 0.01979 -0.00211 0.00870
Ga3 -0.00002 -0.00007 -0.00028
Ga4 0.00088 0.00009 -0.00004
Ga5 0.00088 -0.00010 0.00030
Ga6 -0.00127 0.00016 -0.00046
Ga7 0.00122 -0.00059 -0.00069
Ga8 0.00031 -0.00029 -0.00027
Ga9 0.00068 0.00005 0.00006
Ga10 0.00017 0.00013 0.00057
Ga11 0.00061 0.00094 0.00002
Ga12 0.00035 -0.00005 0.00372
Ga13 0.02678 -0.00030 0.01420
Ga14 0.00020 -0.00043 -0.00055
Ga15 -0.09917 0.00384 0.00702
Ga16 -0.00054 0.00032 -0.00004
Ga17 0.00030 0.00021 -0.00068
Ga18 0.00117 -0.00028 -0.00054
Ga19 -0.00046 0.00024 -0.00013
Ga20 -0.00066 -0.00001 -0.00039
Ga21 -0.00023 0.00068 0.00000
Ga22 0.00300 0.00044 0.00020
Ga23 -0.00013 -0.00016 -0.00017
Ga24 -0.00050 0.00003 0.00069
Ga25 0.03481 0.00030 -0.02156
Ga26 0.00002 -0.00030 0.00022
Ba1 -0.00074 -0.00029 0.00059
Ba2 0.00209 -0.00012 0.00023
Ba3 0.01551 -0.00175 -0.01082
Ba4 0.00059 0.00045 -0.00028
Ba5 -0.00019 -0.00012 -0.00017
Ba6 -0.00238 -0.00064 0.00169
Ta1 -0.00014 0.00028 -0.00037
Ta2 0.00039 -0.00030 0.00029
Ta3 -0.00002 0.00047 -0.00002
Ta4 -0.00029 -0.00012 -0.00065
Ta5 -0.00283 -0.00037 -0.00236
Ta6 0.00052 -0.00046 0.00073
Ta7 -0.00113 0.00050 0.00120
Ta8 0.00049 -0.00004 -0.00028

Ga15 moved by -0.01494 0.00137 -0.00001; energy -213836.173632
Ga1 -0.00050 -0.00027 0.00020
Ga2 -0.02038 0.00260 -0.00899
Ga3 -0.00004 -0.00008 -0.00009
Ga4 0.00127 0.00009 0.00006
Ga5 -0.00083 -0.00006 0.00055
Ga6 0.00136 0.00029 -0.00013
Ga7 -0.00038 -0.00058 0.00019
Ga8 -0.00006 -0.00028 -0.00011
Ga9 0.00055 0.00009 0.00019
Ga10 -0.00018 0.00013 0.00084
Ga11 0.00116 0.00094 -0.00040
Ga12 -0.00045 0.00007 -0.00316
Ga13 -0.02571 0.00058 -0.01217
Ga14 -0.00010 -0.00045 -0.00061
Ga15 0.09896 -0.00432 -0.00989
Ga16 -0.00052 0.00032 0.00010
Ga17 0.00008 0.00022 -0.00041
Ga18 -0.00062 -0.00009 0.00125
Ga19 -0.00045 0.00025 -0.00005
Ga20 -0.00144 0.00000 -0.00055
Ga21 -0.00066 0.00056 -0.00065
Ga22 -0.00308 0.00017 -0.00023
Ga23 -0.00012 -0.00018 -0.00044
Ga24 -0.00026 0.00004 0.00105
Ga25 -0.03620 -0.00097 0.02283
Ga26 -0.00042 -0.00030 -0.00001
Ba1 -0.00076 -0.00028 0.00055
Ba2 -0.00183 -0.00028 -0.00082
Ba3 -0.01498 0.00066 0.00973
Ba4 -0.00124 0.00035 -0.00017
Ba5 0.00012 -0.00013 0.00004
Ba6 0.00304 0.00070 -0.00178
Ta1 0.00016 0.00029 0.00231
Ta2 -0.00227 -0.00014 0.00090
Ta3 0.00184 0.00046 0.00051
Ta4 0.00045 -0.00026 -0.00112
Ta5 0.00290 -0.00020 0.00007
Ta6 0.00111 -0.00047 0.00030
Ta7 0.00002 0.00058 0.00108
Ta8 0.00043 -0.00005 -0.00100

Ga15 moved by -0.00096 0.00000 0.01497; energy -213836.173789
Ga1 -0.00033 -0.00025 0.00020
Ga2 0.00050 0.00013 -0.00199
Ga3 0.00027 -0.00008 -0.00005
Ga4 0.00121 0.00009 0.00001
Ga5 0.00004 -0.00008 0.00129
Ga6 0.00270 0.00022 -0.00070
Ga7 -0.00050 -0.00058 -0.00076
Ga8 0.00002 -0.00028 -0.00013
Ga9 0.00059 0.00007 0.00024
Ga10 -0.00030 0.00014 0.00046
Ga11 0.00086 0.00095 0.00000
Ga12 0.00181 0.00001 0.00041
Ga13 0.01445 0.00012 0.01469
Ga14 -0.00003 -0.00045 -0.00063
Ga15 0.01427 -0.00018 -0.07985
Ga16 -0.00040 0.00032 0.00011
Ga17 0.00013 0.00021 -0.00040
Ga18 -0.00091 -0.00019 0.00288
Ga19 -0.00078 0.00024 -0.00021
Ga20 -0.00087 0.00000 -0.00047
Ga21 0.00050 0.00062 -0.00059
Ga22 -0.00407 0.00031 0.03548
Ga23 -0.00023 -0.00017 -0.00049
Ga24 -0.00046 0.00003 0.00068
Ga25 -0.01049 -0.00030 0.01164
Ga26 0.00048 -0.00030 0.00003
Ba1 -0.00089 -0.00029 0.00048
Ba2 -0.00173 -0.00020 0.00004
Ba3 -0.01014 -0.00050 0.00314
Ba4 -0.00210 0.00040 -0.00031
Ba5 0.00012 -0.00012 -0.00013
Ba6 -0.00120 0.00002 0.01521
Ta1 0.00069 0.00028 0.00091
Ta2 -0.00288 -0.00022 0.00017
Ta3 0.00080 0.00046 0.00061
Ta4 0.00016 -0.00020 -0.00049
Ta5 -0.00235 -0.00028 -0.00215
Ta6 0.00091 -0.00046 0.00039
Ta7 -0.00050 0.00053 0.00103
Ta8 0.00067 -0.00004 -0.00072

Ga15 moved by 0.00096 0.00000 -0.01497; energy -213836.173748
Ga1 -0.00026 -0.00026 0.00032
Ga2 -0.00049 0.00013 0.00185
Ga3 -0.00033 -0.00008 -0.00032
Ga4 0.00095 0.00009 0.00002
Ga5 0.00000 -0.00008 -0.00040
Ga6 -0.00265 0.00022 0.00015
Ga7 0.00129 -0.00059 0.00022
Ga8 0.00022 -0.00028 -0.00025
Ga9 0.00063 0.00007 0.00000
Ga10 0.00028 0.00012 0.00096
Ga11 0.00091 0.00093 -0.00038
Ga12 -0.00195 0.00001 0.00021
Ga13 -0.01410 0.00013 -0.01355
Ga14 0.00013 -0.00044 -0.00052
Ga15 -0.01556 -0.00017 0.08092
Ga16 -0.00066 0.00031 -0.00004
Ga17 0.00025 0.00022 -0.00069
Ga18 0.00153 -0.00018 -0.00216
Ga19 -0.00014 0.00024 0.00003
Ga20 -0.00122 0.00000 -0.00047
Ga21 -0.00139 0.00063 -0.00009
Ga22 0.00422 0.00030 -0.03827
Ga23 -0.00002 -0.00017 -0.00013
Ga24 -0.00030 0.00003 0.00106
Ga25 0.01020 -0.00031 -0.01146
Ga26 -0.00088 -0.00031 0.00019
Ba1 -0.00061 -0.00028 0.00067
Ba2 0.00206 -0.00020 -0.00065
Ba3 0.01056 -0.00051 -0.00399
Ba4 0.00154 0.00040 -0.00012
Ba5 -0.00019 -0.00013 0.00001
Ba6 0.00189 0.00002 -0.01489
Ta1 -0.00063 0.00028 0.00103
Ta2 0.00102 -0.00022 0.00103
Ta3 0.00103 0.00046 -0.00013
Ta4 -0.00004 -0.00018 -0.00129
Ta5 0.00232 -0.00030 -0.00022
Ta6 0.00073 -0.00046 0.00064
Ta7 -0.00060 0.00056 0.00125
Ta8 0.00024 -0.00004 -0.00055

Ga16 moved by 0.01494 -0.00137 0.00001; energy -213836.173824
Ga1 -0.00600 -0.00221 0.00850
Ga2 -0.00016 0.00013 -0.00009
Ga3 -0.00006 -0.00007 -0.00024
Ga4 0.00434 0.00005 -0.00137
Ga5 -0.00034 -0.00008 0.00130
Ga6 -0.00011 0.00018 -0.00047
Ga7 -0.00082 -0.00058 -0.00164
Ga8 0.00655 -0.00019 -0.00048
Ga9 0.00071 0.00007 0.00031
Ga10 0.00592 0.00005 -0.00357
Ga11 -0.00247 0.00080 -0.00140
Ga12 -0.00013 0.00001 0.00030
Ga13 0.00005 0.00013 0.00054
Ga14 0.00654 -0.00383 -0.01092
Ga15 -0.00036 -0.00017 -0.00032
Ga16 -0.05137 0.01244 0.00168
Ga17 0.00087 0.00015 -0.00130
Ga18 0.00039 -0.00019 0.00031
Ga19 -0.00065 0.00024 -0.00038
Ga20 -0.00065 0.00004 -0.00105
Ga21 0.00000 0.00068 -0.00011
Ga22 -0.00012 0.00032 -0.00016
Ga23 -0.00058 -0.00014 0.00006
Ga24 0.00174 -0.00016 0.00335
Ga25 0.00008 -0.00031 0.00006
Ga26 0.00010 -0.00030 -0.00008
Ba1 -0.00036 -0.00029 0.00104
Ba2 0.00048 -0.00020 -0.00041
Ba3 0.00028 -0.00051 -0.00035
Ba4 -0.00010 0.00041 -0.00001
Ba5 -0.00176 -0.00013 0.00025
Ba6 0.00042 0.00001 0.00007
Ta1 0.00259 0.00058 0.00077
Ta2 -0.00128 -0.00008 -0.00174
Ta3 0.00128 0.00092 0.01269
Ta4 0.01108 -0.00060 0.00180
Ta5 -0.00210 -0.00022 -0.00141
Ta6 0.00039 0.00006 -0.00641
Ta7 0.02186 -0.00659 0.00398
Ta8 0.00375 -0.00042 -0.00311

Ga16 moved by -0.01494 0.00137 -0.00001; energy -213836.174147
Ga1 0.00526 0.00162 -0.00793
Ga2 0.00004 0.00013 -0.00001
Ga3 0.00000 -0.00009 -0.00013
Ga4 -0.00214 0.00013 0.00137
Ga5 0.00031 -0.00008 -0.00040
Ga6 0.00015 0.00026 -0.00009
Ga7 0.00158 -0.00059 0.00105
Ga8 -0.00620 -0.00036 0.00013
Ga9 0.00051 0.00007 -0.00006
Ga10 -0.00600 0.00021 0.00517
Ga11 0.00418 0.00108 0.00094
Ga12 0.00000 0.00001 0.00027
Ga13 -0.00017 0.00012 0.00050
Ga14 -0.00657 0.00276 0.00954
Ga15 -0.00033 -0.00017 -0.00057
Ga16 0.05197 -0.01212 -0.00142
Ga17 -0.00045 0.00028 0.00021
Ga18 0.00027 -0.00018 0.00042
Ga19 -0.00027 0.00025 0.00020
Ga20 -0.00144 -0.00005 0.00012
Ga21 -0.00083 0.00056 -0.00059
Ga22 0.00009 0.00029 -0.00011
Ga23 0.00034 -0.00020 -0.00069
Ga24 -0.00252 0.00023 -0.00166
Ga25 0.00007 -0.00030 0.00005
Ga26 -0.00051 -0.00031 0.00028
Ba1 -0.00107 -0.00028 0.00013
Ba2 -0.00016 -0.00019 -0.00021
Ba3 -0.00006 -0.00049 -0.00054
Ba4 -0.00051 0.00039 -0.00043
Ba5 0.00168 -0.00013 -0.00036
Ba6 0.00020 0.00004 -0.00012
Ta1 -0.00275 -0.00001 0.00130
Ta2 -0.00051 -0.00035 0.00293
Ta3 0.00062 0.00000 -0.01214
Ta4 -0.01210 0.00023 -0.00413
Ta5 0.00214 -0.00037 -0.00096
Ta6 0.00110 -0.00097 0.00756
Ta7 -0.02314 0.00823 -0.00159
Ta8 -0.00280 0.00034 0.00197

Ga16 moved by -0.00096 0.00000 0.01497; energy -213836.173264
Ga1 0.00550 -0.00026 0.00825
Ga2 0.00008 0.00013 -0.00012
Ga3 -0.00033 -0.00008 -0.00005
Ga4 -0.00051 0.00009 0.00076
Ga5 0.00004 -0.00008 0.00048
Ga6 -0.00006 0.00022 -0.00079
Ga7 0.00054 -0.00059 0.00058
Ga8 0.00706 -0.00029 0.00210
Ga9 0.00047 0.00007 0.00008
Ga10 -0.00415 0.00013 0.00127
Ga11 0.00140 0.00094 0.00003
Ga12 0.00005 0.00001 0.00029
Ga13 -0.00022 0.00013 0.00052
Ga14 -0.01216 -0.00044 0.00669
Ga15 -0.00043 -0.00017 -0.00038
Ga16 0.00451 0.00032 -0.15058
Ga17 -0.00068 0.00022 -0.00078
Ga18 0.00020 -0.00019 0.00007
Ga19 -0.00059 0.00024 -0.00003
Ga20 -0.00070 0.00000 0.00160
Ga21 -0.00087 0.00063 -0.00068
Ga22 -0.00018 0.00030 -0.00009
Ga23 0.00013 -0.00017 -0.00063
Ga24 0.00138 0.00003 0.00411
Ga25 0.00001 -0.00031 0.00033
Ga26 0.00035 -0.00031 0.00016
Ba1 -0.00073 -0.00029 0.00135
Ba2 0.00052 -0.00019 -0.00040
Ba3 -0.00026 -0.00050 -0.00040
Ba4 -0.00039 0.00040 0.00004
Ba5 0.00013 -0.00012 -0.00049
Ba6 0.00023 0.00002 -0.00005
Ta1 -0.00125 0.00028 0.00316
Ta2 0.00392 -0.00022 0.00118
Ta3 0.00246 0.00045 0.07086
Ta4 0.00190 -0.00019 -0.00190
Ta5 -0.00016 -0.00029 -0.00217
Ta6 -0.00411 -0.00046 0.05472
Ta7 -0.00056 0.00056 -0.00705
Ta8 -0.00254 -0.00005 0.00799

Ga16 moved by 0.00096 0.00000 -0.01497; energy -213836.173228
Ga1 -0.00592 -0.00025 -0.00768
Ga2 -0.00020 0.00013 0.00002
Ga3 0.00026 -0.00007 -0.00032
Ga4 0.00265 0.00009 -0.00073
Ga5 0.00001 -0.00008 0.00043
Ga6 0.00010 0.00023 0.00022
Ga7 0.00025 -0.00058 -0.00115
Ga8 -0.00666 -0.00027 -0.00241
Ga9 0.00076 0.00007 0.00016
Ga10 0.00411 0.00013 0.00014
Ga11 0.00033 0.00094 -0.00045
Ga12 -0.00018 0.00001 0.00028
Ga13 0.00010 0.00012 0.00052
Ga14 0.01246 -0.00044 -0.00787
Ga15 -0.00028 -0.00017 -0.00051
Ga16 -0.00547 0.00031 0.15134
Ga17 0.00107 0.00022 -0.00030
Ga18 0.00046 -0.00019 0.00067
Ga19 -0.00032 0.00024 -0.00015
Ga20 -0.00138 -0.00001 -0.00251
Ga21 0.00000 0.00062 0.00001
Ga22 0.00014 0.00031 -0.00017
Ga23 -0.00038 -0.00017 0.00003
Ga24 -0.00214 0.00003 -0.00246
Ga25 0.00015 -0.00031 -0.00022
Ga26 -0.00077 -0.00030 0.00005
Ba1 -0.00078 -0.00028 -0.00021
Ba2 -0.00020 -0.00020 -0.00022
Ba3 0.00048 -0.00051 -0.00048
Ba4 -0.00020 0.00040 -0.00047
Ba5 -0.00019 -0.00014 0.00036
Ba6 0.00040 0.00002 0.00001
Ta1 0.00132 0.00028 -0.00120
Ta2 -0.00587 -0.00022 -0.00006
Ta3 -0.00107 0.00047 -0.07476
Ta4 -0.00176 -0.00019 0.00016
Ta5 0.00011 -0.00029 -0.00019
Ta6 0.00550 -0.00047 -0.04991
Ta7 -0.00026 0.00053 0.00928
Ta8 0.00338 -0.00003 -0.00923

Ga17 moved by 0.01494 -0.00137 0.00001; energy -213836.173802
Ga1 -0.00068 -0.00009 0.00082
Ga2 -0.00004 0.00013 0.00017
Ga3 0.00281 -0.00023 -0.00102
Ga4 -0.00082 0.00011 -0.00274
Ga5 0.00009 -0.00008 0.00055
Ga6 -0.00002 0.00023 -0.00024
Ga7 0.00037 -0.00057 -0.00048
Ga8 0.00138 -0.00046 -0.00080
Ga9 0.00030 0.00006 0.00285
Ga10 0.00008 0.00014 0.00084
Ga11 0.00759 0.00065 0.00096
Ga12 -0.00006 0.00000 0.00007
Ga13 0.00000 0.00012 0.00054
Ga14 0.00071 -0.00049 -0.00100
Ga15 -0.00024 -0.00017 -0.00050
Ga16 0.00013 0.00027 -0.00081
Ga17 -0.07401 0.00291 0.02263
Ga18 0.00023 -0.00019 0.00053
Ga19 0.01635 -0.00193 0.00939
Ga20 -0.00351 0.00002 0.00075
Ga21 -0.00037 0.00059 -0.00022
Ga22 0.00010 0.00032 -0.00014
Ga23 0.00226 -0.00002 -0.00283
Ga24 0.00006 0.00005 0.00062
Ga25 0.00014 -0.00031 -0.00011
Ga26 0.03262 0.00053 -0.02331
Ba1 -0.00348 -0.00077 0.00004
Ba2 0.00112 -0.00019 0.00006
Ba3 0.00016 -0.00050 -0.00032
Ba4 0.00172 0.00048 -0.00071
Ba5 0.01107 -0.00071 -0.00606
Ba6 0.00019 0.00002 -0.00008
Ta1 -0.00019 0.00026 0.00095
Ta2 -0.00121 -0.00021 0.00026
Ta3 0.00161 0.00048 -0.00069
Ta4 -0.00006 -0.00024 -0.00083
Ta5 -0.00027 -0.00026 -0.00126
Ta6 0.00276 -0.00047 0.00194
Ta7 0.00081 0.00054 0.00100
Ta8 0.00032 -0.00001 -0.00082

Ga17 moved by -0.01494 0.00137 -0.00001; energy -213836.173850
Ga1 0.00008 -0.00043 -0.00026
Ga2 -0.00007 0.00013 -0.00027
Ga3 -0.00275 0.00007 0.00066
Ga4 0.00299 0.00007 0.00280
Ga5 -0.00002 -0.00008 0.00035
Ga6 0.00007 0.00021 -0.00031
Ga7 0.00043 -0.00060 -0.00007
Ga8 -0.00112 -0.00009 0.00040
Ga9 0.00089 0.00007 -0.00255
Ga10 -0.00010 0.00012 0.00056
Ga11 -0.00640 0.00123 -0.00172
Ga12 -0.00007 0.00002 0.00049
Ga13 -0.00012 0.00014 0.00050
Ga14 -0.00064 -0.00039 -0.00017
Ga15 -0.00046 -0.00017 -0.00039
Ga16 -0.00120 0.00037 0.00085
Ga17 0.07326 -0.00238 -0.02228
Ga18 0.00041 -0.00019 0.00021
Ga19 -0.01680 0.00225 -0.00947
Ga20 0.00133 -0.00003 -0.00169
Ga21 -0.00051 0.00066 -0.00046
Ga22 -0.00013 0.00029 -0.00011
Ga23 -0.00250 -0.00032 0.00194
Ga24 -0.00081 0.00002 0.00111
Ga25 0.00000 -0.00031 0.00022
Ga26 -0.03159 -0.00108 0.02232
Ba1 0.00197 0.00019 0.00108
Ba2 -0.00072 -0.00021 -0.00066
Ba3 0.00007 -0.00050 -0.00056
Ba4 -0.00228 0.00032 0.00024
Ba5 -0.01148 0.00051 0.00616
Ba6 0.00044 0.00003 0.00004
Ta1 0.00025 0.00031 0.00098
Ta2 -0.00063 -0.00022 0.00096
Ta3 0.00023 0.00044 0.00114
Ta4 0.00017 -0.00014 -0.00093
Ta5 0.00019 -0.00032 -0.00108
Ta6 -0.00104 -0.00045 -0.00084
Ta7 -0.00192 0.00055 0.00127
Ta8 0.00060 -0.00008 -0.00047

Ga17 moved by -0.00096 0.00000 0.01497; energy -213836.173745
Ga1 -0.00050 -0.00027 0.00099
Ga2 -0.00020 0.00013 -0.00026
Ga3 -0.00124 -0.00007 0.00255
Ga4 0.00291 0.00009 0.00026
Ga5 0.00015 -0.00008 0.00042
Ga6 0.00008 0.00024 -0.00028
Ga7 0.00060 -0.00059 -0.00046
Ga8 0.00177 -0.00026 0.00052
Ga9 0.00197 0.00006 -0.00046
Ga10 -0.00023 0.00012 0.00044
Ga11 0.00229 0.00092 0.00242
Ga12 -0.00019 0.00001 0.00056
Ga13 -0.00006 0.00012 0.00052
Ga14 0.00004 -0.00044 -0.00126
Ga15 -0.00050 -0.00017 -0.00031
Ga16 -0.00133 0.00031 -0.00021
Ga17 0.02752 0.00022 -0.07660
Ga18 0.00010 -0.00018 0.00018
Ga19 -0.00125 0.00024 -0.00227
Ga20 -0.00480 -0.00002 -0.00037
Ga21 -0.00070 0.00062 -0.00030
Ga22 -0.00017 0.00030 -0.00009
Ga23 -0.00616 -0.00017 0.04303
Ga24 -0.00034 0.00004 0.00065
Ga25 0.00007 -0.00030 0.00012
Ga26 -0.01434 -0.00030 0.01362
Ba1 -0.00178 -0.00027 0.01285
Ba2 -0.00070 -0.00020 0.00060
Ba3 0.00029 -0.00051 -0.00037
Ba4 -0.00099 0.00041 -0.00004
Ba5 -0.00772 -0.00013 0.00129
Ba6 0.00026 0.00002 -0.00012
Ta1 0.00003 0.00027 0.00094
Ta2 -0.00066 -0.00023 0.00098
Ta3 0.00167 0.00046 -0.00076
Ta4 -0.00021 -0.00019 -0.00006
Ta5 0.00023 -0.00028 -0.00143
Ta6 0.00385 -0.00046 0.00226
Ta7 0.00036 0.00055 0.00124
Ta8 -0.00013 -0.00003 -0.00081

Ga17 moved by 0.00096 0.00000 -0.01497; energy -213836.173856
Ga1 -0.00009 -0.00024 -0.00046
Ga2 0.00009 0.00013 0.00016
Ga3 0.00124 -0.00008 -0.00282
Ga4 -0.00075 0.00010 -0.00023
Ga5 -0.00008 -0.00008 0.00048
Ga6 -0.00004 0.00021 -0.00028
Ga7 0.00020 -0.00058 -0.00009
Ga8 -0.00151 -0.00030 -0.00090
Ga9 -0.00077 0.00008 0.00068
Ga10 0.00021 0.00014 0.00098
Ga11 -0.00068 0.00096 -0.00282
Ga12 0.00007 0.00001 0.00001
Ga13 -0.00006 0.00013 0.00052
Ga14 0.00006 -0.00045 0.00010
Ga15 -0.00021 -0.00017 -0.00058
Ga16 0.00026 0.00032 0.00026
Ga17 -0.02707 0.00021 0.07342
Ga18 0.00055 -0.00020 0.00056
Ga19 0.00021 0.00025 0.00209
Ga20 0.00271 0.00001 -0.00057
Ga21 -0.00019 0.00062 -0.00038
Ga22 0.00013 0.00031 -0.00017
Ga23 0.00559 -0.00017 -0.04095
Ga24 -0.00041 0.00003 0.00110
Ga25 0.00009 -0.00031 -0.00002
Ga26 0.01455 -0.00031 -0.01363
Ba1 0.00024 -0.00030 -0.01206
Ba2 0.00101 -0.00019 -0.00122
Ba3 -0.00005 -0.00050 -0.00052
Ba4 0.00036 0.00039 -0.00041
Ba5 0.00756 -0.00012 -0.00146
Ba6 0.00038 0.00003 0.00008
Ta1 0.00004 0.00029 0.00099
Ta2 -0.00117 -0.00020 0.00021
Ta3 0.00018 0.00046 0.00123
Ta4 0.00034 -0.00019 -0.00173
Ta5 -0.00032 -0.00030 -0.00092
Ta6 -0.00224 -0.00046 -0.00120
Ta7 -0.00148 0.00054 0.00104
Ta8 0.00107 -0.00006 -0.00048

Ga18 moved by 0.01494 -0.00137 0.00001; energy -213836.173949
Ga1 -0.00076 -0.00026 0.00042
Ga2 0.00388 0.00025 0.00239
Ga3 0.00198 -0.00008 0.00063
Ga4 0.00128 0.00009 0.00006
Ga5 -0.00007 -0.00007 0.00077
Ga6 0.00018 0.00015 0.00019
Ga7 0.00102 -0.00059 -0.00089
Ga8 0.00024 -0.00028 -0.00002
Ga9 0.00012 0.00006 0.00021
Ga10 0.00008 0.00011 0.00085
Ga11 0.00099 0.00096 0.00038
Ga12 -0.00718 -0.00378 0.00401
Ga13 -0.00031 0.00022 0.00014
Ga14 0.00025 -0.00045 -0.00090
Ga15 0.00056 -0.00026 -0.00161
Ga16 -0.00047 0.00030 -0.00009
Ga17 0.00009 0.00022 -0.00078
Ga18 -0.05656 0.00550 -0.01573
Ga19 -0.00005 0.00025 -0.00060
Ga20 -0.00046 0.00000 -0.00044
Ga21 -0.00119 0.00061 -0.00066
Ga22 0.03231 0.00108 0.01411
Ga23 0.00015 -0.00018 -0.00066
Ga24 -0.00077 0.00004 0.00097
Ga25 -0.00336 -0.00102 -0.00029
Ga26 0.00198 -0.00030 0.00005
Ba1 -0.00125 -0.00028 0.00094
Ba2 0.00801 -0.00102 0.00418
Ba3 0.00185 -0.00057 -0.00094
Ba4 0.00308 0.00041 -0.00368
Ba5 0.00008 -0.00012 -0.00033
Ba6 0.01154 -0.00104 -0.00305
Ta1 0.00114 0.00029 0.00069
Ta2 -0.00146 -0.00022 0.00145
Ta3 0.00124 0.00047 0.00039
Ta4 0.00029 -0.00020 -0.00139
Ta5 0.00144 -0.00032 -0.00159
Ta6 0.00051 -0.00048 0.00010
Ta7 -0.00065 0.00053 0.00125
Ta8 0.00024 -0.00003 -0.00050

Ga18 moved by -0.01494 0.00137 -0.00001; energy -213836.173949
Ga1 0.00018 -0.00026 0.00009
Ga2 -0.00399 0.00002 -0.00247
Ga3 -0.00204 -0.00008 -0.00100
Ga4 0.00088 0.00009 -0.00003
Ga5 0.00013 -0.00010 0.00012
Ga6 -0.00011 0.00030 -0.00075
Ga7 -0.00024 -0.00058 0.00035
Ga8 0.00001 -0.00028 -0.00036
Ga9 0.00113 0.00008 0.00004
Ga10 -0.00009 0.00014 0.00056
Ga11 0.00079 0.00093 -0.00075
Ga12 0.00694 0.00374 -0.00353
Ga13 0.00018 0.00003 0.00091
Ga14 -0.00015 -0.00043 -0.00025
Ga15 -0.00123 -0.00008 0.00070
Ga16 -0.00058 0.00033 0.00015
Ga17 0.00028 0.00022 -0.00032
Ga18 0.05636 -0.00586 0.01542
Ga19 -0.00087 0.00024 0.00043
Ga20 -0.00163 -0.00001 -0.00050
Ga21 0.00032 0.00064 -0.00001
Ga22 -0.03133 -0.00043 -0.01324
Ga23 -0.00041 -0.00016 0.00005
Ga24 0.00001 0.00003 0.00077
Ga25 0.00343 0.00041 0.00060
Ga26 -0.00238 -0.00031 0.00017
Ba1 -0.00026 -0.00029 0.00020
Ba2 -0.00790 0.00069 -0.00505
Ba3 -0.00167 -0.00044 0.00003
Ba4 -0.00378 0.00039 0.00345
Ba5 -0.00015 -0.00014 0.00021
Ba6 -0.01067 0.00102 0.00289
Ta1 -0.00110 0.00027 0.00126
Ta2 -0.00039 -0.00021 -0.00026
Ta3 0.00057 0.00045 0.00009
Ta4 -0.00014 -0.00018 -0.00039
Ta5 -0.00145 -0.00026 -0.00075
Ta6 0.00112 -0.00044 0.00093
Ta7 -0.00046 0.00056 0.00103
Ta8 0.00067 -0.00006 -0.00078

Ga18 moved by -0.00096 0.00000 0.01497; energy -213836.173676
Ga1 -0.00051 -0.00026 0.00036
Ga2 0.00045 0.00014 -0.00007
Ga3 0.00047 -0.00008 -0.00030
Ga4 0.00106 0.00010 -0.00018
Ga5 -0.00009 -0.00007 0.00026
Ga6 -0.00060 0.00022 -0.00116
Ga7 0.00048 -0.00059 -0.00061
Ga8 0.00020 -0.00028 0.00005
Ga9 0.00062 0.00008 0.00035
Ga10 -0.00002 0.00012 0.00086
Ga11 0.00069 0.00094 0.00010
Ga12 -0.00639 0.00000 0.02894
Ga13 0.00008 0.00011 0.00067
Ga14 0.00004 -0.00044 -0.00072
Ga15 -0.00131 -0.00019 0.00205
Ga16 -0.00059 0.00032 -0.00027
Ga17 0.00036 0.00022 -0.00071
Ga18 -0.01192 -0.00019 -0.09498
Ga19 -0.00022 0.00025 -0.00044
Ga20 -0.00102 -0.00001 -0.00049
Ga21 -0.00010 0.00062 -0.00035
Ga22 0.02522 0.00032 0.01689
Ga23 -0.00003 -0.00017 -0.00022
Ga24 -0.00030 0.00003 0.00087
Ga25 -0.00221 -0.00031 0.03174
Ga26 -0.00036 -0.00030 0.00059
Ba1 -0.00065 -0.00029 0.00072
Ba2 0.00866 -0.00019 0.00361
Ba3 0.00287 -0.00050 0.00126
Ba4 -0.00932 0.00040 0.01069
Ba5 -0.00015 -0.00013 -0.00013
Ba6 -0.00502 0.00002 0.00039
Ta1 -0.00051 0.00028 0.00104
Ta2 -0.00215 -0.00024 0.00136
Ta3 0.00175 0.00049 0.00027
Ta4 -0.00033 -0.00022 -0.00110
Ta5 0.00013 -0.00028 -0.00208
Ta6 0.00084 -0.00048 0.00026
Ta7 -0.00078 0.00056 0.00116
Ta8 0.00066 -0.00001 -0.00069

Ga18 moved by 0.00096 0.00000 -0.01497; energy -213836.173654
Ga1 -0.00008 -0.00025 0.00016
Ga2 -0.00056 0.00012 -0.00002
Ga3 -0.00052 -0.00007 -0.00007
Ga4 0.00111 0.00009 0.00021
Ga5 0.00015 -0.00009 0.00063
Ga6 0.00065 0.00023 0.00061
Ga7 0.00031 -0.00058 0.00007
Ga8 0.00005 -0.00028 -0.00043
Ga9 0.00059 0.00006 -0.00011
Ga10 0.00000 0.00013 0.00056
Ga11 0.00108 0.00094 -0.00048
Ga12 0.00646 0.00002 -0.02796
Ga13 -0.00022 0.00014 0.00039
Ga14 0.00005 -0.00044 -0.00044
Ga15 0.00061 -0.00015 -0.00303
Ga16 -0.00047 0.00031 0.00033
Ga17 0.00002 0.00021 -0.00038
Ga18 0.01187 -0.00019 0.09714
Ga19 -0.00070 0.00024 0.00026
Ga20 -0.00107 0.00001 -0.00044
Ga21 -0.00077 0.00062 -0.00033
Ga22 -0.02454 0.00029 -0.01681
Ga23 -0.00022 -0.00017 -0.00039
Ga24 -0.00045 0.00003 0.00087
Ga25 0.00259 -0.00030 -0.03405
Ga26 -0.00002 -0.00030 -0.00037
Ba1 -0.00086 -0.00028 0.00042
Ba2 -0.00842 -0.00021 -0.00424
Ba3 -0.00268 -0.00050 -0.00215
Ba4 0.00838 0.00040 -0.01083
Ba5 0.00008 -0.00012 0.00000
Ba6 0.00567 0.00002 -0.00041
Ta1 0.00054 0.00029 0.00090
Ta2 0.00028 -0.00020 -0.00016
Ta3 0.00008 0.00044 0.00022
Ta4 0.00044 -0.00016 -0.00069
Ta5 -0.00019 -0.00030 -0.00027
Ta6 0.00080 -0.00044 0.00078
Ta7 -0.00032 0.00052 0.00111
Ta8 0.00026 -0.00007 -0.00059

Ga19 moved by 0.01494 -0.00137 0.00001; energy -213836.174186
Ga1 -0.00062 -0.00024 0.00080
Ga2 -0.00005 0.00014 0.00025
Ga3 0.00284 0.00003 0.00034
Ga4 0.00109 0.00003 -0.00032
Ga5 0.00003 -0.00008 0.00047
Ga6 -0.00001 0.00022 -0.00042
Ga7 0.00041 -0.00059 -0.00020
Ga8 0.00041 -0.00025 0.00051
Ga9 -0.00057 -0.00019 -0.00500
Ga10 0.00023 0.00012 0.00097
Ga11 0.00039 0.00094 0.00015
Ga12 -0.00024 0.00001 0.00009
Ga13 -0.00002 0.00014 0.00051
Ga14 0.00005 -0.00043 -0.00107
Ga15 -0.00035 -0.00017 -0.00077
Ga16 -0.00072 0.00032 -0.00012
Ga17 0.01661 -0.00180 -0.00022
Ga18 0.00074 -0.00018 0.00064
Ga19 -0.02652 0.00741 -0.00888
Ga20 -0.00064 -0.00002 -0.00028
Ga21 -0.00029 0.00062 -0.00029
Ga22 0.00013 0.00030 -0.00020
Ga23 0.00105 -0.00015 -0.00171
Ga24 -0.00031 0.00004 0.00075
Ga25 -0.00018 -0.00033 -0.00017
Ga26 -0.00681 -0.00459 0.00322
Ba1 0.00328 -0.00014 0.00678
Ba2 0.00933 -0.00115 0.00565
Ba3 -0.00023 -0.00050 -0.00042
Ba4 0.00243 0.00034 -0.00136
Ba5 -0.00263 0.00006 0.00035
Ba6 0.00034 0.00003 0.00000
Ta1 0.00033 0.00028 0.00067
Ta2 -0.00122 -0.00020 0.00073
Ta3 0.00167 0.00049 0.00004
Ta4 0.00019 -0.00019 -0.00117
Ta5 -0.00018 -0.00028 -0.00098
Ta6 -0.00006 -0.00052 -0.00034
Ta7 -0.00067 0.00054 0.00149
Ta8 0.00079 -0.00003 -0.00048

Ga19 moved by -0.01494 0.00137 -0.00001; energy -213836.174164
Ga1 0.00005 -0.00027 -0.00027
Ga2 -0.00007 0.00012 -0.00034
Ga3 -0.00290 -0.00018 -0.00075
Ga4 0.00106 0.00015 0.00034
Ga5 0.00004 -0.00008 0.00043
Ga6 0.00006 0.00022 -0.00013
Ga7 0.00038 -0.00058 -0.00036
Ga8 -0.00014 -0.00031 -0.00090
Ga9 0.00186 0.00032 0.00504
Ga10 -0.00024 0.00014 0.00044
Ga11 0.00133 0.00094 -0.00053
Ga12 0.00012 0.00000 0.00048
Ga13 -0.00009 0.00012 0.00053
Ga14 0.00004 -0.00045 -0.00009
Ga15 -0.00035 -0.00017 -0.00013
Ga16 -0.00034 0.00032 0.00017
Ga17 -0.01656 0.00239 -0.00089
Ga18 -0.00007 -0.00019 0.00011
Ga19 0.02591 -0.00693 0.00889
Ga20 -0.00147 0.00001 -0.00065
Ga21 -0.00061 0.00063 -0.00039
Ga22 -0.00017 0.00032 -0.00007
Ga23 -0.00130 -0.00019 0.00111
Ga24 -0.00045 0.00003 0.00099
Ga25 0.00033 -0.00029 0.00027
Ga26 0.00633 0.00388 -0.00292
Ba1 -0.00483 -0.00043 -0.00580
Ba2 -0.00887 0.00069 -0.00609
Ba3 0.00046 -0.00050 -0.00047
Ba4 -0.00300 0.00046 0.00086
Ba5 0.00250 -0.00031 -0.00046
Ba6 0.00028 0.00002 -0.00004
Ta1 -0.00030 0.00029 0.00126
Ta2 -0.00061 -0.00023 0.00048
Ta3 0.00017 0.00043 0.00044
Ta4 -0.00008 -0.00019 -0.00061
Ta5 0.00010 -0.00029 -0.00136
Ta6 0.00171 -0.00040 0.00143
Ta7 -0.00043 0.00055 0.00079
Ta8 0.00012 -0.00005 -0.00082

Ga19 moved by -0.00096 0.00000 0.01497; energy -213836.173534
Ga1 -0.00091 -0.00026 0.00051
Ga2 -0.00008 0.00012 0.00008
Ga3 0.00153 -0.00007 -0.00097
Ga4 0.00002 0.00009 0.00045
Ga5 0.00015 -0.00008 0.00043
Ga6 0.00007 0.00023 -0.00032
Ga7 0.00051 -0.00058 -0.00027
Ga8 0.00016 -0.00027 0.00065
Ga9 -0.00665 0.00007 0.05710
Ga10 -0.00019 0.00012 0.00079
Ga11 0.00094 0.00094 -0.00111
Ga12 -0.00005 0.00001 0.00026
Ga13 0.00005 0.00013 0.00057
Ga14 0.00001 -0.00044 -0.00067
Ga15 -0.00039 -0.00016 -0.00055
Ga16 -0.00082 0.00031 0.00007
Ga17 0.00865 0.00022 -0.00212
Ga18 -0.00021 -0.00019 -0.00002
Ga19 -0.00752 0.00024 -0.10474
Ga20 -0.00221 0.00000 -0.00067
Ga21 -0.00022 0.00062 -0.00019
Ga22 0.00003 0.00031 0.00008
Ga23 -0.00217 -0.00017 -0.00072
Ga24 -0.00013 0.00004 0.00047
Ga25 -0.00011 -0.00030 0.00030
Ga26 -0.00824 -0.00030 0.03019
Ba1 0.00961 -0.00028 0.01744
Ba2 0.00716 -0.00020 0.00134
Ba3 -0.00008 -0.00050 -0.00043
Ba4 -0.00094 0.00040 0.00181
Ba5 0.00067 -0.00013 0.00019
Ba6 0.00024 0.00002 -0.00004
Ta1 0.00023 0.00028 0.00080
Ta2 -0.00125 -0.00021 0.00072
Ta3 0.00077 0.00045 -0.00021
Ta4 0.00007 -0.00017 -0.00088
Ta5 -0.00026 -0.00030 -0.00127
Ta6 0.00161 -0.00046 0.00002
Ta7 -0.00093 0.00054 0.00120
Ta8 0.00087 -0.00005 -0.00029

Ga19 moved by 0.00096 0.00000 -0.01497; energy -213836.173681
Ga1 0.00030 -0.00025 0.00001
Ga2 -0.00005 0.00014 -0.00018
Ga3 -0.00163 -0.00008 0.00060
Ga4 0.00213 0.00010 -0.00041
Ga5 -0.00008 -0.00008 0.00046
Ga6 -0.00002 0.00021 -0.00024
Ga7 0.00028 -0.00059 -0.00028
Ga8 0.00012 -0.00029 -0.00103
Ga9 0.00759 0.00007 -0.05360
Ga10 0.00017 0.00013 0.00063
Ga11 0.00084 0.00095 0.00075
Ga12 -0.00008 0.00001 0.00030
Ga13 -0.00017 0.00013 0.00047
Ga14 0.00007 -0.00045 -0.00050
Ga15 -0.00031 -0.00018 -0.00034
Ga16 -0.00025 0.00032 -0.00002
Ga17 -0.00812 0.00022 0.00107
Ga18 0.00088 -0.00019 0.00077
Ga19 0.00675 0.00024 0.10200
Ga20 0.00010 0.00000 -0.00026
Ga21 -0.00065 0.00062 -0.00049
Ga22 -0.00007 0.00031 -0.00034
Ga23 0.00199 -0.00017 0.00012
Ga24 -0.00062 0.00003 0.00126
Ga25 0.00029 -0.00031 -0.00020
Ga26 0.00803 -0.00031 -0.03029
Ba1 -0.01150 -0.00029 -0.01668
Ba2 -0.00674 -0.00019 -0.00197
Ba3 0.00032 -0.00050 -0.00046
Ba4 0.00040 0.00040 -0.00231
Ba5 -0.00076 -0.00012 -0.00032
Ba6 0.00039 0.00003 0.00000
Ta1 -0.00018 0.00028 0.00114
Ta2 -0.00062 -0.00022 0.00049
Ta3 0.00105 0.00047 0.00069
Ta4 0.00006 -0.00022 -0.00090
Ta5 0.00017 -0.00028 -0.00107
Ta6 0.00005 -0.00046 0.00102
Ta7 -0.00019 0.00055 0.00108
Ta8 0.00006 -0.00004 -0.00099

Ga20 moved by 0.01494 -0.00137 0.00001; energy -213836.173897
Ga1 -0.00298 -0.00033 -0.00352
Ga2 -0.00023 0.00012 0.00007
Ga3 -0.00022 -0.00009 -0.00006
Ga4 0.00072 -0.00003 0.00099
Ga5 0.00034 -0.00007 0.00025
Ga6 -0.00008 0.00020 -0.00041
Ga7 -0.00042 -0.00061 0.00012
Ga8 -0.00083 -0.00044 -0.00086
Ga9 0.00072 0.00008 0.00023
Ga10 0.00147 0.00015 0.00143
Ga11 0.01860 0.00112 0.00387
Ga12 -0.00017 0.00001 0.00021
Ga13 -0.00050 0.00011 0.00065
Ga14 -0.00204 -0.00025 -0.00451
Ga15 0.00003 -0.00017 -0.00024
Ga16 -0.00013 0.00035 0.00039
Ga17 -0.00221 0.00025 -0.00444
Ga18 0.00091 -0.00019 0.00043
Ga19 -0.00004 0.00022 -0.00118
Ga20 -0.08466 0.00743 -0.01240
Ga21 -0.00011 0.00060 -0.00036
Ga22 -0.00007 0.00031 -0.00033
Ga23 0.00067 -0.00024 -0.00062
Ga24 0.00317 0.00007 0.00132
Ga25 0.00078 -0.00031 -0.00002
Ga26 0.00215 -0.00028 0.00106
Ba1 -0.00207 -0.00024 0.00205
Ba2 -0.00042 -0.00019 -0.00089
Ba3 0.00025 -0.00048 -0.00011
Ba4 -0.00110 0.00040 0.00079
Ba5 0.00724 -0.00097 0.00349
Ba6 0.00062 0.00002 -0.00008
Ta1 -0.00160 0.00034 0.00118
Ta2 0.00184 -0.00027 -0.00099
Ta3 0.01563 -0.00275 -0.01095
Ta4 -0.00135 -0.00024 -0.00052
Ta5 0.00126 -0.00024 -0.00243
Ta6 0.00423 -0.00387 0.00532
Ta7 -0.00115 0.00053 -0.00063
Ta8 0.04173 -0.00006 0.02172

Ga20 moved by -0.01494 0.00137 -0.00001; energy -213836.173605
Ga1 0.00227 -0.00017 0.00418
Ga2 0.00010 0.00013 -0.00017
Ga3 0.00015 -0.00006 -0.00033
Ga4 0.00150 0.00021 -0.00093
Ga5 -0.00028 -0.00009 0.00067
Ga6 0.00013 0.00025 -0.00015
Ga7 0.00121 -0.00056 -0.00067
Ga8 0.00104 -0.00012 0.00058
Ga9 0.00051 0.00005 0.00000
Ga10 -0.00150 0.00010 -0.00007
Ga11 -0.01531 0.00078 -0.00515
Ga12 0.00003 0.00001 0.00036
Ga13 0.00039 0.00014 0.00039
Ga14 0.00222 -0.00063 0.00305
Ga15 -0.00075 -0.00017 -0.00064
Ga16 -0.00091 0.00029 -0.00034
Ga17 0.00262 0.00019 0.00336
Ga18 -0.00025 -0.00019 0.00031
Ga19 -0.00087 0.00027 0.00106
Ga20 0.08282 -0.00779 0.01309
Ga21 -0.00076 0.00065 -0.00031
Ga22 0.00002 0.00030 0.00006
Ga23 -0.00090 -0.00010 -0.00002
Ga24 -0.00395 0.00000 0.00041
Ga25 -0.00061 -0.00030 0.00013
Ga26 -0.00261 -0.00032 -0.00083
Ba1 0.00055 -0.00033 -0.00087
Ba2 0.00073 -0.00020 0.00027
Ba3 -0.00002 -0.00052 -0.00079
Ba4 0.00053 0.00040 -0.00123
Ba5 -0.00700 0.00065 -0.00332
Ba6 0.00001 0.00002 0.00004
Ta1 0.00169 0.00023 0.00077
Ta2 -0.00369 -0.00016 0.00222
Ta3 -0.01396 0.00394 0.01173
Ta4 0.00149 -0.00014 -0.00129
Ta5 -0.00136 -0.00034 0.00011
Ta6 -0.00254 0.00310 -0.00438
Ta7 0.00009 0.00056 0.00292
Ta8 -0.04282 -0.00006 -0.02424

Ga20 moved by -0.00096 0.00000 0.01497; energy -213836.173618
Ga1 -0.00140 -0.00026 0.02213
Ga2 -0.00016 0.00013 -0.00006
Ga3 0.00025 -0.00007 -0.00036
Ga4 0.00202 0.00009 -0.00045
Ga5 0.00009 -0.00008 0.00048
Ga6 0.00037 0.00022 -0.00016
Ga7 0.00028 -0.00059 -0.00028
Ga8 -0.00314 -0.00028 0.00145
Ga9 0.00091 0.00007 0.00024
Ga10 0.00230 0.00013 0.00111
Ga11 -0.01224 0.00094 0.00455
Ga12 -0.00012 0.00001 0.00032
Ga13 -0.00006 0.00012 0.00057
Ga14 0.00045 -0.00044 0.04418
Ga15 -0.00030 -0.00017 -0.00045
Ga16 -0.00117 0.00031 0.00207
Ga17 0.00157 0.00022 -0.00011
Ga18 0.00032 -0.00019 0.00034
Ga19 -0.00030 0.00024 -0.00021
Ga20 -0.00807 -0.00001 -0.11563
Ga21 -0.00059 0.00063 -0.00052
Ga22 -0.00009 0.00031 -0.00013
Ga23 -0.00050 -0.00017 -0.00061
Ga24 -0.00335 0.00004 0.00038
Ga25 -0.00001 -0.00031 0.00009
Ga26 -0.00068 -0.00030 0.00012
Ba1 0.00002 -0.00029 -0.00003
Ba2 0.00021 -0.00020 -0.00026
Ba3 0.00015 -0.00050 -0.00064
Ba4 0.00002 0.00041 -0.00042
Ba5 0.00507 -0.00013 0.00237
Ba6 0.00040 0.00002 -0.00001
Ta1 -0.00193 0.00028 0.00021
Ta2 -0.00289 -0.00022 -0.00103
Ta3 -0.01152 0.00047 0.01566
Ta4 -0.00026 -0.00019 -0.00097
Ta5 -0.00008 -0.00028 -0.00017
Ta6 0.01793 -0.00046 0.01882
Ta7 -0.00173 0.00054 0.00152
Ta8 0.01822 -0.00003 0.00588

Ga20 moved by 0.00096 0.00000 -0.01497; energy -213836.173432
Ga1 0.00083 -0.00025 -0.02305
Ga2 0.00004 0.00013 -0.00004
Ga3 -0.00032 -0.00008 -0.00003
Ga4 0.00019 0.00009 0.00051
Ga5 -0.00002 -0.00008 0.00043
Ga6 -0.00033 0.00023 -0.00041
Ga7 0.00052 -0.00058 -0.00029
Ga8 0.00346 -0.00028 -0.00186
Ga9 0.00031 0.00007 0.00001
Ga10 -0.00231 0.00013 0.00030
Ga11 0.01433 0.00094 -0.00499
Ga12 -0.00001 0.00000 0.00024
Ga13 -0.00005 0.00013 0.00047
Ga14 -0.00046 -0.00044 -0.04224
Ga15 -0.00040 -0.00017 -0.00043
Ga16 0.00006 0.00032 -0.00193
Ga17 -0.00118 0.00021 -0.00097
Ga18 0.00033 -0.00018 0.00040
Ga19 -0.00062 0.00024 0.00004
Ga20 0.00651 0.00000 0.11308
Ga21 -0.00029 0.00062 -0.00017
Ga22 0.00005 0.00031 -0.00013
Ga23 0.00023 -0.00017 0.00001
Ga24 0.00257 0.00003 0.00134
Ga25 0.00017 -0.00031 0.00002
Ga26 0.00026 -0.00030 0.00011
Ba1 -0.00151 -0.00029 0.00116
Ba2 0.00010 -0.00019 -0.00036
Ba3 0.00008 -0.00050 -0.00025
Ba4 -0.00061 0.00039 -0.00002
Ba5 -0.00508 -0.00013 -0.00249
Ba6 0.00023 0.00002 -0.00003
Ta1 0.00200 0.00029 0.00170
Ta2 0.00110 -0.00021 0.00227
Ta3 0.01307 0.00045 -0.01508
Ta4 0.00046 -0.00019 -0.00082
Ta5 -0.00006 -0.00029 -0.00215
Ta6 -0.01667 -0.00046 -0.01804
Ta7 0.00049 0.00055 0.00081
Ta8 -0.01747 -0.00005 -0.00715

Ga21 moved by 0.01494 -0.00137 0.00001; energy -213836.173799
Ga1 -0.00033 -0.00018 0.00078
Ga2 -0.00032 0.00010 -0.00058
Ga3 -0.00069 -0.00008 -0.00033
Ga4 0.00098 0.00012 -0.00043
Ga5 0.00042 -0.00003 0.00020
Ga6 -0.00048 0.00027 0.00201
Ga7 -0.00405 -0.00126 -0.00147
Ga8 0.00025 -0.00034 -0.00010
Ga9 0.00097 0.00007 -0.00024
Ga10 0.00326 -0.00007 -0.00347
Ga11 0.00043 0.00090 0.00071
Ga12 0.00012 0.00000 0.00022
Ga13 0.00401 0.00038 0.00651
Ga14 -0.00020 -0.00050 -0.00130
Ga15 -0.00014 -0.00011 0.00053
Ga16 -0.00010 0.00037 -0.00039
Ga17 0.00026 0.00019 -0.00079
Ga18 -0.00042 -0.00020 0.00066
Ga19 -0.00029 0.00024 0.00014
Ga20 -0.00072 -0.00002 -0.00060
Ga21 -0.06135 0.00837 0.00797
Ga22 0.00031 0.00033 -0.00069
Ga23 0.00014 -0.00017 -0.00017
Ga24 0.00454 -0.00014 0.00403
Ga25 0.00103 -0.00030 -0.00016
Ga26 0.00006 -0.00030 0.00032
Ba1 -0.00055 -0.00031 0.00079
Ba2 0.00020 -0.00018 -0.00015
Ba3 0.01272 -0.00153 0.00542
Ba4 -0.00052 0.00040 -0.00022
Ba5 -0.00011 -0.00012 -0.00017
Ba6 0.00008 -0.00003 -0.00037
Ta1 0.00718 -0.00007 -0.02179
Ta2 0.01983 -0.00578 0.00439
Ta3 -0.00122 0.00047 0.00265
Ta4 0.00386 -0.00051 0.00062
Ta5 -0.00445 0.00026 -0.00665
Ta6 -0.00093 -0.00017 -0.00081
Ta7 -0.00220 0.00068 0.00329
Ta8 0.01845 -0.00077 -0.00033

Ga21 moved by -0.01494 0.00137 -0.00001; energy -213836.174034
Ga1 -0.00025 -0.00033 -0.00021
Ga2 0.00019 0.00016 0.00050
Ga3 0.00061 -0.00008 -0.00003
Ga4 0.00118 0.00006 0.00046
Ga5 -0.00039 -0.00014 0.00070
Ga6 0.00060 0.00018 -0.00254
Ga7 0.00495 0.00013 0.00094
Ga8 0.00001 -0.00022 -0.00028
Ga9 0.00026 0.00007 0.00048
Ga10 -0.00325 0.00032 0.00481
Ga11 0.00133 0.00098 -0.00108
Ga12 -0.00023 0.00001 0.00034
Ga13 -0.00421 -0.00015 -0.00561
Ga14 0.00029 -0.00039 0.00012
Ga15 -0.00058 -0.00023 -0.00139
Ga16 -0.00093 0.00026 0.00043
Ga17 0.00012 0.00024 -0.00029
Ga18 0.00109 -0.00017 0.00009
Ga19 -0.00061 0.00025 -0.00031
Ga20 -0.00137 0.00001 -0.00034
Ga21 0.05953 -0.00676 -0.00835
Ga22 -0.00037 0.00028 0.00042
Ga23 -0.00038 -0.00017 -0.00043
Ga24 -0.00518 0.00020 -0.00232
Ga25 -0.00088 -0.00031 0.00025
Ga26 -0.00047 -0.00030 -0.00011
Ba1 -0.00094 -0.00026 0.00035
Ba2 0.00011 -0.00021 -0.00048
Ba3 -0.01286 0.00060 -0.00643
Ba4 -0.00009 0.00040 -0.00021
Ba5 0.00004 -0.00013 0.00005
Ba6 0.00047 0.00008 0.00037
Ta1 -0.00724 0.00066 0.02319
Ta2 -0.02126 0.00489 -0.00286
Ta3 0.00301 0.00045 -0.00220
Ta4 -0.00375 0.00013 -0.00242
Ta5 0.00441 -0.00084 0.00455
Ta6 0.00260 -0.00072 0.00182
Ta7 0.00097 0.00041 -0.00092
Ta8 -0.01652 0.00065 -0.00106

Ga21 moved by -0.00096 0.00000 0.01497; energy -213836.173262
Ga1 -0.00094 -0.00025 0.00028
Ga2 -0.00007 0.00012 0.00003
Ga3 -0.00004 -0.00008 -0.00010
Ga4 0.00104 0.00010 0.00006
Ga5 0.00010 -0.00007 0.00152
Ga6 0.00138 0.00021 0.00255
Ga7 -0.00364 -0.00059 0.00641
Ga8 0.00008 -0.00029 -0.00035
Ga9 0.00067 0.00007 -0.00010
Ga10 -0.00255 0.00013 0.00334
Ga11 0.00068 0.00094 -0.00011
Ga12 -0.00019 0.00001 0.00009
Ga13 -0.00563 0.00013 0.00063
Ga14 -0.00016 -0.00044 -0.00042
Ga15 -0.00003 -0.00017 -0.00073
Ga16 -0.00031 0.00032 -0.00027
Ga17 0.00031 0.00021 -0.00048
Ga18 0.00005 -0.00019 0.00032
Ga19 -0.00041 0.00024 0.00005
Ga20 -0.00108 0.00001 -0.00064
Ga21 0.01137 0.00062 -0.13970
Ga22 -0.00044 0.00031 -0.00053
Ga23 0.00003 -0.00017 -0.00045
Ga24 0.00395 0.00003 0.00185
Ga25 0.00058 -0.00030 0.00028
Ga26 -0.00019 -0.00030 0.00003
Ba1 -0.00089 -0.00028 0.00058
Ba2 -0.00012 -0.00020 -0.00025
Ba3 0.00199 -0.00049 -0.00037
Ba4 -0.00037 0.00041 -0.00043
Ba5 0.00003 -0.00013 -0.00014
Ba6 -0.00004 0.00003 0.00045
Ta1 -0.00623 0.00028 0.07070
Ta2 0.00513 -0.00022 -0.00033
Ta3 0.00024 0.00047 0.00328
Ta4 0.00353 -0.00020 0.00351
Ta5 -0.00084 -0.00029 0.05066
Ta6 0.00254 -0.00047 0.00013
Ta7 -0.00605 0.00055 0.00210
Ta8 -0.00350 -0.00004 -0.00347

Ga21 moved by 0.00096 0.00000 -0.01497; energy -213836.173381
Ga1 0.00037 -0.00027 0.00023
Ga2 -0.00005 0.00014 -0.00013
Ga3 -0.00002 -0.00008 -0.00026
Ga4 0.00110 0.00009 -0.00004
Ga5 -0.00007 -0.00009 -0.00066
Ga6 -0.00134 0.00023 -0.00314
Ga7 0.00433 -0.00058 -0.00686
Ga8 0.00016 -0.00027 -0.00002
Ga9 0.00055 0.00007 0.00034
Ga10 0.00257 0.00013 -0.00197
Ga11 0.00108 0.00094 -0.00025
Ga12 0.00007 0.00001 0.00048
Ga13 0.00537 0.00013 0.00047
Ga14 0.00025 -0.00044 -0.00073
Ga15 -0.00066 -0.00017 -0.00015
Ga16 -0.00074 0.00032 0.00033
Ga17 0.00008 0.00022 -0.00060
Ga18 0.00061 -0.00019 0.00042
Ga19 -0.00049 0.00024 -0.00023
Ga20 -0.00099 -0.00001 -0.00030
Ga21 -0.01300 0.00063 0.14091
Ga22 0.00040 0.00031 0.00028
Ga23 -0.00027 -0.00017 -0.00016
Ga24 -0.00462 0.00004 -0.00015
Ga25 -0.00041 -0.00031 -0.00017
Ga26 -0.00022 -0.00030 0.00018
Ba1 -0.00061 -0.00029 0.00056
Ba2 0.00043 -0.00019 -0.00038
Ba3 -0.00187 -0.00051 -0.00053
Ba4 -0.00023 0.00039 0.00000
Ba5 -0.00009 -0.00013 0.00001
Ba6 0.00066 0.00002 -0.00047
Ta1 0.00765 0.00029 -0.07345
Ta2 -0.00712 -0.00021 0.00137
Ta3 0.00151 0.00045 -0.00280
Ta4 -0.00331 -0.00018 -0.00525
Ta5 0.00064 -0.00029 -0.05011
Ta6 -0.00089 -0.00045 0.00092
Ta7 0.00501 0.00054 0.00012
Ta8 0.00417 -0.00005 0.00221

Ga22 moved by 0.01494 -0.00137 0.00001; energy -213836.173785
Ga1 -0.00036 -0.00025 0.00045
Ga2 0.00036 0.00005 -0.00380
Ga3 -0.00007 -0.00008 -0.00037
Ga4 0.00095 0.00009 0.00004
Ga5 -0.00054 -0.00005 0.00142
Ga6 0.00884 -0.00022 -0.00186
Ga7 0.00054 -0.00068 -0.00050
Ga8 0.00039 -0.00027 -0.00027
Ga9 0.00056 0.00007 0.00019
Ga10 -0.00020 0.00014 0.00062
Ga11 0.00085 0.00093 -0.00017
Ga12 0.02001 -0.00227 -0.00587
Ga13 -0.00056 0.00010 0.00210
Ga14 -0.00005 -0.00044 -0.00049
Ga15 0.00271 -0.00004 -0.00447
Ga16 -0.00063 0.00032 -0.00013
Ga17 0.00031 0.00024 -0.00068
Ga18 0.03159 0.00056 0.02664
Ga19 -0.00031 0.00023 -0.00003
Ga20 -0.00109 0.00000 -0.00054
Ga21 -0.00011 0.00064 -0.00075
Ga22 -0.07902 0.00437 -0.02723
Ga23 -0.00011 -0.00017 -0.00021
Ga24 0.00015 0.00002 0.00076
Ga25 0.00129 -0.00041 0.00073
Ga26 -0.00061 -0.00030 0.00032
Ba1 -0.00064 -0.00029 0.00051
Ba2 0.00240 -0.00014 -0.00013
Ba3 0.01545 -0.00182 0.01433
Ba4 0.00096 0.00041 -0.00051
Ba5 -0.00012 -0.00014 -0.00005
Ba6 -0.00197 -0.00056 -0.00417
Ta1 0.00217 0.00022 0.00279
Ta2 -0.00085 -0.00023 0.00093
Ta3 0.00124 0.00045 0.00023
Ta4 -0.00051 -0.00018 -0.00039
Ta5 -0.00349 -0.00038 0.00000
Ta6 0.00085 -0.00046 0.00051
Ta7 -0.00081 0.00057 0.00078
Ta8 0.00045 -0.00003 -0.00074

Ga22 moved by -0.01494 0.00137 -0.00001; energy -213836.173777
Ga1 -0.00022 -0.00026 0.00007
Ga2 -0.00045 0.00021 0.00375
Ga3 0.00002 -0.00008 0.00001
Ga4 0.00121 0.00009 -0.00001
Ga5 0.00062 -0.00011 -0.00052
Ga6 -0.00814 0.00067 0.00101
Ga7 0.00024 -0.00050 -0.00004
Ga8 -0.00014 -0.00029 -0.00011
Ga9 0.00066 0.00007 0.00006
Ga10 0.00018 0.00012 0.00079
Ga11 0.00092 0.00096 -0.00021
Ga12 -0.02055 0.00250 0.00648
Ga13 0.00045 0.00016 -0.00104
Ga14 0.00014 -0.00044 -0.00066
Ga15 -0.00338 -0.00031 0.00336
Ga16 -0.00043 0.00031 0.00020
Ga17 0.00007 0.00020 -0.00041
Ga18 -0.03204 -0.00098 -0.02713
Ga19 -0.00060 0.00025 -0.00015
Ga20 -0.00100 0.00000 -0.00040
Ga21 -0.00078 0.00061 0.00005
Ga22 0.07959 -0.00382 0.02834
Ga23 -0.00014 -0.00017 -0.00040
Ga24 -0.00091 0.00005 0.00099
Ga25 -0.00124 -0.00021 -0.00063
Ga26 0.00022 -0.00031 -0.00010
Ba1 -0.00087 -0.00028 0.00063
Ba2 -0.00211 -0.00026 -0.00054
Ba3 -0.01493 0.00073 -0.01494
Ba4 -0.00165 0.00039 0.00010
Ba5 0.00005 -0.00012 -0.00007
Ba6 0.00261 0.00060 0.00411
Ta1 -0.00205 0.00034 -0.00084
Ta2 -0.00100 -0.00020 0.00026
Ta3 0.00059 0.00048 0.00025
Ta4 0.00065 -0.00020 -0.00139
Ta5 0.00344 -0.00020 -0.00231
Ta6 0.00079 -0.00046 0.00053
Ta7 -0.00029 0.00052 0.00149
Ta8 0.00047 -0.00006 -0.00055

Ga22 moved by -0.00096 0.00000 0.01497; energy -213836.173796
Ga1 -0.00027 -0.00025 0.00013
Ga2 -0.00208 0.00013 -0.00054
Ga3 -0.00073 -0.00008 -0.00057
Ga4 0.00096 0.00009 -0.00007
Ga5 0.00076 -0.00008 0.00075
Ga6 -0.00397 0.00022 0.00347
Ga7 0.00069 -0.00059 -0.00031
Ga8 0.00008 -0.00028 -0.00031
Ga9 0.00078 0.00007 0.00007
Ga10 -0.00026 0.00013 0.00069
Ga11 0.00085 0.00094 -0.00035
Ga12 0.00001 0.00001 -0.00180
Ga13 -0.00029 0.00013 0.00126
Ga14 0.00010 -0.00044 -0.00046
Ga15 -0.00039 -0.00017 0.03795
Ga16 -0.00055 0.00032 0.00008
Ga17 0.00017 0.00022 -0.00050
Ga18 0.01167 -0.00018 0.01625
Ga19 -0.00053 0.00024 0.00011
Ga20 -0.00124 0.00000 -0.00048
Ga21 -0.00102 0.00063 -0.00075
Ga22 -0.02259 0.00030 -0.08005
Ga23 -0.00002 -0.00018 -0.00014
Ga24 -0.00096 0.00003 0.00116
Ga25 0.00002 -0.00031 0.00294
Ga26 -0.00047 -0.00030 0.00025
Ba1 -0.00058 -0.00028 0.00056
Ba2 0.00201 -0.00020 0.00052
Ba3 0.01152 -0.00050 0.00247
Ba4 0.00095 0.00041 0.00038
Ba5 -0.00011 -0.00013 0.00001
Ba6 -0.00069 0.00002 0.01634
Ta1 0.00245 0.00030 0.00069
Ta2 -0.00164 -0.00020 0.00073
Ta3 0.00133 0.00045 0.00010
Ta4 0.00048 -0.00017 -0.00114
Ta5 0.00227 -0.00030 -0.00088
Ta6 0.00107 -0.00047 0.00136
Ta7 -0.00055 0.00053 0.00107
Ta8 0.00077 -0.00005 -0.00096

Ga22 moved by 0.00096 0.00000 -0.01497; energy -213836.173797
Ga1 -0.00031 -0.00026 0.00039
Ga2 0.00196 0.00013 0.00040
Ga3 0.00068 -0.00008 0.00020
Ga4 0.00119 0.00009 0.00010
Ga5 -0.00071 -0.00008 0.00015
Ga6 0.00418 0.00022 -0.00405
Ga7 0.00009 -0.00058 -0.00023
Ga8 0.00016 -0.00028 -0.00006
Ga9 0.00044 0.00007 0.00017
Ga10 0.00025 0.00013 0.00072
Ga11 0.00091 0.00094 -0.00002
Ga12 -0.00001 0.00001 0.00244
Ga13 0.00012 0.00012 -0.00020
Ga14 0.00000 -0.00044 -0.00069
Ga15 -0.00038 -0.00018 -0.03633
Ga16 -0.00051 0.00032 -0.00002
Ga17 0.00021 0.00021 -0.00059
Ga18 -0.01161 -0.00019 -0.01575
Ga19 -0.00039 0.00024 -0.00029
Ga20 -0.00085 0.00000 -0.00046
Ga21 0.00014 0.00062 0.00007
Ga22 0.02275 0.00031 0.07795
Ga23 -0.00023 -0.00016 -0.00047
Ga24 0.00021 0.00004 0.00058
Ga25 0.00012 -0.00030 -0.00282
Ga26 0.00007 -0.00030 -0.00002
Ba1 -0.00092 -0.00029 0.00059
Ba2 -0.00171 -0.00020 -0.00114
Ba3 -0.01112 -0.00050 -0.00342
Ba4 -0.00154 0.00039 -0.00082
Ba5 0.00004 -0.00013 -0.00013
Ba6 0.00144 0.00002 -0.01675
Ta1 -0.00242 0.00027 0.00124
Ta2 -0.00022 -0.00023 0.00047
Ta3 0.00049 0.00047 0.00039
Ta4 -0.00037 -0.00021 -0.00064
Ta5 -0.00234 -0.00028 -0.00149
Ta6 0.00057 -0.00046 -0.00033
Ta7 -0.00055 0.00056 0.00121
Ta8 0.00013 -0.00003 -0.00031

Ga23 moved by 0.01494 -0.00137 0.00001; energy -213836.173718
Ga1 0.00056 -0.00033 -0.00037
Ga2 0.00000 0.00012 0.00005
Ga3 0.02981 0.00066 0.02435
Ga4 0.01706 -0.00023 -0.00273
Ga5 0.00003 -0.00008 0.00052
Ga6 -0.00006 0.00021 -0.00034
Ga7 0.00044 -0.00058 -0.00019
Ga8 -0.00040 -0.00032 -0.00007
Ga9 0.01978 -0.00214 -0.00765
Ga10 0.00011 0.00014 0.00093
Ga11 0.00009 0.00094 0.00117
Ga12 0.00000 0.00001 0.00021
Ga13 -0.00002 0.00013 0.00062
Ga14 -0.00100 -0.00049 -0.00057
Ga15 -0.00036 -0.00016 -0.00055
Ga16 -0.00100 0.00035 0.00025
Ga17 0.00253 0.00037 -0.00607
Ga18 0.00061 -0.00019 0.00048
Ga19 0.00072 0.00027 -0.00210
Ga20 -0.00027 -0.00005 -0.00079
Ga21 -0.00017 0.00063 -0.00018
Ga22 0.00000 0.00030 -0.00002
Ga23 -0.07530 0.00318 -0.01540
Ga24 -0.00047 0.00004 0.00091
Ga25 0.00030 -0.00030 0.00001
Ga26 0.00196 -0.00045 0.00077
Ba1 -0.00334 -0.00103 -0.00154
Ba2 0.00022 -0.00014 -0.00061
Ba3 0.00014 -0.00050 -0.00057
Ba4 0.00140 0.00046 0.00001
Ba5 0.00909 -0.00076 0.00789
Ba6 0.00020 0.00002 -0.00003
Ta1 0.00048 0.00030 0.00047
Ta2 -0.00132 -0.00025 0.00041
Ta3 0.00061 0.00043 0.00134
Ta4 0.00003 -0.00017 -0.00119
Ta5 -0.00062 -0.00030 -0.00117
Ta6 -0.00201 -0.00052 0.00171
Ta7 -0.00237 0.00048 0.00091
Ta8 0.00254 -0.00004 -0.00087

Ga23 moved by -0.01494 0.00137 -0.00001; energy -213836.173913
Ga1 -0.00108 -0.00018 0.00083
Ga2 -0.00012 0.00014 -0.00015
Ga3 -0.02872 -0.00077 -0.02357
Ga4 -0.01591 0.00040 0.00324
Ga5 0.00005 -0.00008 0.00037
Ga6 0.00010 0.00023 -0.00021
Ga7 0.00035 -0.00058 -0.00036
Ga8 0.00062 -0.00025 -0.00025
Ga9 -0.01807 0.00209 0.00782
Ga10 -0.00012 0.00012 0.00048
Ga11 0.00165 0.00094 -0.00159
Ga12 -0.00013 0.00001 0.00036
Ga13 -0.00009 0.00013 0.00043
Ga14 0.00104 -0.00039 -0.00055
Ga15 -0.00034 -0.00018 -0.00034
Ga16 -0.00008 0.00028 -0.00019
Ga17 -0.00224 0.00007 0.00528
Ga18 0.00004 -0.00019 0.00026
Ga19 -0.00163 0.00021 0.00191
Ga20 -0.00184 0.00005 -0.00017
Ga21 -0.00069 0.00061 -0.00051
Ga22 -0.00004 0.00031 -0.00023
Ga23 0.07474 -0.00342 0.01317
Ga24 -0.00027 0.00002 0.00082
Ga25 -0.00014 -0.00031 0.00010
Ga26 -0.00225 -0.00016 -0.00056
Ba1 0.00181 0.00045 0.00264
Ba2 0.00012 -0.00025 -0.00002
Ba3 0.00010 -0.00050 -0.00032
Ba4 -0.00197 0.00035 -0.00041
Ba5 -0.00936 0.00056 -0.00820
Ba6 0.00043 0.00003 -0.00001
Ta1 -0.00043 0.00027 0.00145
Ta2 -0.00056 -0.00018 0.00077
Ta3 0.00120 0.00049 -0.00085
Ta4 0.00009 -0.00021 -0.00059
Ta5 0.00052 -0.00028 -0.00119
Ta6 0.00362 -0.00040 -0.00066
Ta7 0.00120 0.00061 0.00140
Ta8 -0.00159 -0.00004 -0.00040

Ga23 moved by -0.00096 0.00000 0.01497; energy -213836.173819
Ga1 -0.00124 -0.00025 0.00226
Ga2 -0.00007 0.00013 0.00010
Ga3 0.00899 -0.00008 0.01268
Ga4 -0.00416 0.00010 0.00660
Ga5 0.00004 -0.00008 0.00047
Ga6 -0.00001 0.00022 -0.00023
Ga7 0.00034 -0.00058 -0.00038
Ga8 -0.00012 -0.00029 0.00036
Ga9 -0.00027 0.00007 -0.00294
Ga10 0.00000 0.00013 0.00098
Ga11 -0.00215 0.00095 0.00003
Ga12 0.00018 0.00001 0.00024
Ga13 -0.00006 0.00012 0.00043
Ga14 0.00026 -0.00045 -0.00209
Ga15 -0.00022 -0.00018 -0.00061
Ga16 -0.00012 0.00032 -0.00029
Ga17 -0.00227 0.00021 0.04029
Ga18 -0.00005 -0.00019 0.00043
Ga19 -0.00195 0.00025 -0.00046
Ga20 -0.00140 0.00000 -0.00078
Ga21 -0.00033 0.00061 -0.00049
Ga22 0.00007 0.00030 0.00003
Ga23 -0.00964 -0.00015 -0.07894
Ga24 -0.00019 0.00003 0.00077
Ga25 0.00004 -0.00031 -0.00021
Ga26 0.00149 -0.00031 0.00255
Ba1 -0.00111 -0.00030 0.01606
Ba2 0.00219 -0.00020 0.00037
Ba3 -0.00003 -0.00049 -0.00046
Ba4 0.00048 0.00040 0.00012
Ba5 0.00821 -0.00014 0.00184
Ba6 0.00036 0.00003 -0.00005
Ta1 -0.00033 0.00028 0.00054
Ta2 -0.00139 -0.00022 0.00094
Ta3 0.00123 0.00046 -0.00053
Ta4 0.00029 -0.00019 -0.00097
Ta5 -0.00004 -0.00029 -0.00057
Ta6 0.00218 -0.00046 0.00062
Ta7 0.00070 0.00054 0.00175
Ta8 0.00009 -0.00004 -0.00045

Ga23 moved by 0.00096 0.00000 -0.01497; energy -213836.173749
Ga1 0.00064 -0.00026 -0.00173
Ga2 -0.00005 0.00013 -0.00020
Ga3 -0.00862 -0.00008 -0.01291
Ga4 0.00611 0.00009 -0.00656
Ga5 0.00003 -0.00008 0.00043
Ga6 0.00005 0.00022 -0.00033
Ga7 0.00045 -0.00059 -0.00017
Ga8 0.00038 -0.00027 -0.00076
Ga9 0.00137 0.00007 0.00316
Ga10 -0.00002 0.00012 0.00044
Ga11 0.00391 0.00093 -0.00039
Ga12 -0.00031 0.00001 0.00033
Ga13 -0.00006 0.00013 0.00061
Ga14 -0.00018 -0.00044 0.00093
Ga15 -0.00048 -0.00017 -0.00027
Ga16 -0.00094 0.00031 0.00035
Ga17 0.00289 0.00022 -0.04412
Ga18 0.00070 -0.00019 0.00032
Ga19 0.00103 0.00024 0.00030
Ga20 -0.00069 -0.00001 -0.00017
Ga21 -0.00055 0.00063 -0.00019
Ga22 -0.00012 0.00031 -0.00030
Ga23 0.00920 -0.00019 0.08053
Ga24 -0.00056 0.00003 0.00097
Ga25 0.00013 -0.00031 0.00031
Ga26 -0.00181 -0.00030 -0.00237
Ba1 -0.00043 -0.00028 -0.01452
Ba2 -0.00189 -0.00020 -0.00101
Ba3 0.00028 -0.00051 -0.00043
Ba4 -0.00112 0.00040 -0.00052
Ba5 -0.00839 -0.00012 -0.00195
Ba6 0.00027 0.00002 0.00001
Ta1 0.00038 0.00028 0.00140
Ta2 -0.00046 -0.00021 0.00025
Ta3 0.00060 0.00046 0.00101
Ta4 -0.00017 -0.00019 -0.00081
Ta5 -0.00004 -0.00028 -0.00179
Ta6 -0.00054 -0.00046 0.00043
Ta7 -0.00181 0.00055 0.00053
Ta8 0.00082 -0.00004 -0.00082

Ga24 moved by 0.01494 -0.00137 0.00001; energy -213836.173146
Ga1 0.00061 -0.00018 -0.00006
Ga2 -0.00029 0.00013 0.00019
Ga3 -0.00007 -0.00009 -0.00048
Ga4 0.00169 0.00007 0.00081
Ga5 0.00222 -0.00009 -0.00026
Ga6 0.00033 0.00020 0.00050
Ga7 0.00343 -0.00061 -0.00033
Ga8 0.00013 -0.00028 -0.00068
Ga9 0.00080 0.00007 -0.00032
Ga10 -0.00153 0.00020 0.00116
Ga11 0.00080 0.00093 -0.00049
Ga12 0.00015 0.00001 0.00007
Ga13 0.00133 0.00018 0.00040
Ga14 0.00492 -0.00054 0.00210
Ga15 -0.00047 -0.00018 -0.00052
Ga16 0.00163 0.00011 0.00192
Ga17 0.00063 0.00022 -0.00048
Ga18 -0.00006 -0.00019 0.00042
Ga19 -0.00038 0.00025 0.00015
Ga20 0.00254 0.00003 -0.00322
Ga21 0.00441 0.00045 0.00423
Ga22 0.00050 0.00030 -0.00068
Ga23 -0.00022 -0.00016 -0.00013
Ga24 -0.14108 0.01533 0.03528
Ga25 0.00042 -0.00030 -0.00005
Ga26 -0.00037 -0.00031 0.00038
Ba1 -0.00026 -0.00029 0.00049
Ba2 0.00004 -0.00020 -0.00014
Ba3 0.00006 -0.00048 -0.00121
Ba4 -0.00044 0.00041 -0.00029
Ba5 -0.00159 -0.00009 0.00001
Ba6 0.00025 0.00002 -0.00008
Ta1 -0.00012 0.00031 -0.00033
Ta2 0.00876 -0.00454 0.01483
Ta3 0.03594 -0.00536 -0.00269
Ta4 0.01089 -0.00496 -0.01839
Ta5 0.06700 -0.00025 -0.02158
Ta6 0.00319 -0.00034 0.00012
Ta7 -0.00130 0.00039 0.00717
Ta8 -0.00448 -0.00017 -0.01783

Ga24 moved by -0.01494 0.00137 -0.00001; energy -213836.173456
Ga1 -0.00121 -0.00033 0.00059
Ga2 0.00017 0.00013 -0.00029
Ga3 0.00001 -0.00007 0.00010
Ga4 0.00048 0.00011 -0.00075
Ga5 -0.00219 -0.00007 0.00119
Ga6 -0.00025 0.00025 -0.00107
Ga7 -0.00272 -0.00056 -0.00021
Ga8 0.00012 -0.00028 0.00029
Ga9 0.00043 0.00007 0.00057
Ga10 0.00149 0.00005 0.00022
Ga11 0.00097 0.00095 0.00011
Ga12 -0.00028 0.00001 0.00049
Ga13 -0.00144 0.00007 0.00063
Ga14 -0.00470 -0.00034 -0.00320
Ga15 -0.00023 -0.00016 -0.00035
Ga16 -0.00264 0.00052 -0.00186
Ga17 -0.00023 0.00021 -0.00061
Ga18 0.00072 -0.00018 0.00032
Ga19 -0.00052 0.00024 -0.00034
Ga20 -0.00459 -0.00004 0.00224
Ga21 -0.00531 0.00079 -0.00495
Ga22 -0.00056 0.00032 0.00042
Ga23 -0.00002 -0.00018 -0.00049
Ga24 0.14357 -0.01519 -0.03471
Ga25 -0.00026 -0.00031 0.00015
Ga26 -0.00005 -0.00030 -0.00016
Ba1 -0.00123 -0.00029 0.00064
Ba2 0.00028 -0.00020 -0.00049
Ba3 0.00017 -0.00052 0.00031
Ba4 -0.00016 0.00039 -0.00014
Ba5 0.00152 -0.00016 -0.00013
Ba6 0.00039 0.00003 0.00003
Ta1 0.00030 0.00026 0.00227
Ta2 -0.01023 0.00430 -0.01385
Ta3 -0.03365 0.00581 0.00300
Ta4 -0.01053 0.00483 0.01680
Ta5 -0.07113 -0.00040 0.02062
Ta6 -0.00158 -0.00059 0.00095
Ta7 0.00000 0.00069 -0.00496
Ta8 0.00511 0.00012 0.01661

Ga24 moved by -0.00096 0.00000 0.01497; energy -213836.172922
Ga1 0.00086 -0.00027 0.00061
Ga2 0.00010 0.00013 -0.00011
Ga3 0.00017 -0.00008 -0.00008
Ga4 0.00080 0.00010 0.00011
Ga5 -0.00080 -0.00008 0.00023
Ga6 0.00093 0.00024 -0.00024
Ga7 -0.00008 -0.00058 0.00055
Ga8 0.00016 -0.00027 0.00003
Ga9 0.00050 0.00007 0.00048
Ga10 -0.00157 0.00013 0.00330
Ga11 0.00074 0.00093 0.00093
Ga12 -0.00014 0.00001 0.00030
Ga13 -0.00053 0.00012 0.00051
Ga14 0.00360 -0.00044 -0.00095
Ga15 -0.00053 -0.00017 -0.00064
Ga16 0.00188 0.00032 0.00338
Ga17 -0.00007 0.00023 -0.00079
Ga18 0.00045 -0.00018 0.00038
Ga19 -0.00058 0.00024 -0.00051
Ga20 -0.00084 -0.00001 -0.00074
Ga21 0.00241 0.00061 0.00055
Ga22 -0.00017 0.00030 0.00018
Ga23 -0.00007 -0.00017 -0.00042
Ga24 0.04374 0.00003 -0.21090
Ga25 0.00004 -0.00031 0.00009
Ga26 -0.00002 -0.00030 -0.00001
Ba1 -0.00129 -0.00029 0.00046
Ba2 0.00030 -0.00020 -0.00036
Ba3 -0.00017 -0.00051 -0.00123
Ba4 -0.00036 0.00040 -0.00003
Ba5 -0.00009 -0.00013 -0.00047
Ba6 0.00040 0.00002 -0.00020
Ta1 -0.00361 0.00028 0.00174
Ta2 0.01278 -0.00022 0.01769
Ta3 -0.00529 0.00047 -0.00221
Ta4 -0.02143 -0.00020 0.02149
Ta5 -0.02157 -0.00028 0.00270
Ta6 -0.00326 -0.00046 0.00356
Ta7 0.01202 0.00057 0.07762
Ta8 -0.01940 -0.00004 0.08299

Ga24 moved by 0.00096 0.00000 -0.01497; energy -213836.172619
Ga1 -0.00145 -0.00024 -0.00007
Ga2 -0.00022 0.00013 0.00001
Ga3 -0.00024 -0.00007 -0.00029
Ga4 0.00137 0.00009 -0.00009
Ga5 0.00087 -0.00008 0.00068
Ga6 -0.00087 0.00020 -0.00031
Ga7 0.00087 -0.00059 -0.00110
Ga8 0.00009 -0.00029 -0.00041
Ga9 0.00073 0.00007 -0.00024
Ga10 0.00151 0.00013 -0.00192
Ga11 0.00101 0.00095 -0.00131
Ga12 0.00001 0.00001 0.00026
Ga13 0.00044 0.00014 0.00055
Ga14 -0.00353 -0.00044 -0.00023
Ga15 -0.00018 -0.00017 -0.00025
Ga16 -0.00287 0.00032 -0.00327
Ga17 0.00047 0.00020 -0.00030
Ga18 0.00020 -0.00020 0.00037
Ga19 -0.00033 0.00025 0.00033
Ga20 -0.00129 0.00001 -0.00018
Ga21 -0.00332 0.00063 -0.00127
Ga22 0.00013 0.00031 -0.00045
Ga23 -0.00017 -0.00017 -0.00020
Ga24 -0.04502 0.00003 0.21287
Ga25 0.00013 -0.00031 0.00001
Ga26 -0.00039 -0.00030 0.00023
Ba1 -0.00020 -0.00028 0.00068
Ba2 0.00002 -0.00020 -0.00026
Ba3 0.00039 -0.00050 0.00034
Ba4 -0.00024 0.00040 -0.00040
Ba5 0.00002 -0.00012 0.00034
Ba6 0.00022 0.00002 0.00016
Ta1 0.00357 0.00029 0.00021
Ta2 -0.01490 -0.00021 -0.01665
Ta3 0.00681 0.00046 0.00272
Ta4 0.02101 -0.00018 -0.02299
Ta5 0.02128 -0.00030 -0.00522
Ta6 0.00499 -0.00046 -0.00244
Ta7 -0.01247 0.00052 -0.07080
Ta8 0.02155 -0.00005 -0.08911

Ga25 moved by 0.01494 -0.00137 0.00001; energy -213836.173963
Ga1 -0.00061 -0.00027 0.00034
Ga2 -0.00820 -0.00362 -0.00822
Ga3 0.00116 -0.00006 0.00022
Ga4 0.00116 0.00008 -0.00019
Ga5 0.00084 -0.00009 0.00031
Ga6 -0.00076 0.00023 -0.00020
Ga7 0.00003 -0.00057 0.00020
Ga8 0.00015 -0.00026 -0.00002
Ga9 0.00100 0.00007 0.00046
Ga10 0.00032 0.00012 0.00080
Ga11 0.00091 0.00093 0.00048
Ga12 0.00365 0.00015 -0.00121
Ga13 0.00212 0.00001 -0.00075
Ga14 0.00003 -0.00044 -0.00083
Ga15 0.03589 0.00049 -0.00899
Ga16 -0.00053 0.00031 -0.00004
Ga17 0.00026 0.00024 -0.00056
Ga18 -0.00310 -0.00091 -0.00233
Ga19 -0.00070 0.00022 -0.00031
Ga20 -0.00035 -0.00001 -0.00052
Ga21 0.00051 0.00062 0.00021
Ga22 0.00127 0.00021 -0.00008
Ga23 0.00009 -0.00018 -0.00034
Ga24 -0.00004 0.00004 0.00085
Ga25 -0.05796 0.00535 0.01792
Ga26 0.00264 -0.00029 0.00007
Ba1 -0.00132 -0.00029 0.00067
Ba2 0.01028 -0.00111 -0.00506
Ba3 0.00160 -0.00054 -0.00004
Ba4 0.00106 0.00039 0.00241
Ba5 0.00015 -0.00012 -0.00036
Ba6 0.00943 -0.00079 0.00419
Ta1 -0.00117 0.00028 0.00101
Ta2 -0.00172 -0.00018 -0.00003
Ta3 0.00094 0.00045 0.00069
Ta4 -0.00002 -0.00022 -0.00093
Ta5 0.00049 -0.00027 -0.00044
Ta6 0.00041 -0.00046 -0.00019
Ta7 -0.00038 0.00056 0.00127
Ta8 0.00044 -0.00005 -0.00046

Ga25 moved by -0.01494 0.00137 -0.00001; energy -213836.173930
Ga1 0.00003 -0.00025 0.00019
Ga2 0.00786 0.00377 0.00811
Ga3 -0.00120 -0.00009 -0.00059
Ga4 0.00100 0.00010 0.00022
Ga5 -0.00078 -0.00007 0.00058
Ga6 0.00083 0.00022 -0.00038
Ga7 0.00078 -0.00060 -0.00074
Ga8 0.00011 -0.00030 -0.00035
Ga9 0.00024 0.00007 -0.00022
Ga10 -0.00033 0.00013 0.00061
Ga11 0.00086 0.00095 -0.00086
Ga12 -0.00374 -0.00013 0.00180
Ga13 -0.00218 0.00025 0.00171
Ga14 0.00007 -0.00045 -0.00033
Ga15 -0.03510 -0.00080 0.00710
Ga16 -0.00053 0.00032 0.00010
Ga17 0.00011 0.00020 -0.00054
Ga18 0.00368 0.00054 0.00284
Ga19 -0.00019 0.00026 0.00013
Ga20 -0.00174 0.00001 -0.00042
Ga21 -0.00140 0.00063 -0.00089
Ga22 -0.00126 0.00040 -0.00014
Ga23 -0.00035 -0.00016 -0.00027
Ga24 -0.00072 0.00003 0.00090
Ga25 0.05698 -0.00591 -0.01678
Ga26 -0.00302 -0.00031 0.00014
Ba1 -0.00020 -0.00028 0.00048
Ba2 -0.01030 0.00080 0.00468
Ba3 -0.00143 -0.00046 -0.00083
Ba4 -0.00171 0.00040 -0.00295
Ba5 -0.00023 -0.00013 0.00023
Ba6 -0.00869 0.00079 -0.00418
Ta1 0.00117 0.00029 0.00093
Ta2 -0.00014 -0.00025 0.00122
Ta3 0.00088 0.00047 -0.00020
Ta4 0.00015 -0.00016 -0.00086
Ta5 -0.00049 -0.00031 -0.00187
Ta6 0.00122 -0.00046 0.00122
Ta7 -0.00071 0.00053 0.00101
Ta8 0.00047 -0.00003 -0.00082

Ga25 moved by -0.00096 0.00000 0.01497; energy -213836.173664
Ga1 -0.00021 -0.00026 0.00029
Ga2 0.00182 0.00012 0.02582
Ga3 -0.00017 -0.00007 0.00032
Ga4 0.00111 0.00009 0.00026
Ga5 -0.00002 -0.00009 0.00045
Ga6 0.00149 0.00023 -0.00033
Ga7 0.00064 -0.00058 0.00050
Ga8 0.00006 -0.00028 -0.00041
Ga9 0.00059 0.00006 -0.00028
Ga10 0.00009 0.00013 0.00054
Ga11 0.00114 0.00093 -0.00055
Ga12 -0.00063 0.00001 0.00029
Ga13 0.00006 0.00014 -0.00121
Ga14 0.00008 -0.00044 -0.00048
Ga15 -0.02453 -0.00015 0.01010
Ga16 -0.00053 0.00031 0.00031
Ga17 0.00001 0.00022 -0.00049
Ga18 0.00005 -0.00019 0.03462
Ga19 -0.00067 0.00023 0.00016
Ga20 -0.00116 0.00000 -0.00044
Ga21 -0.00070 0.00063 -0.00016
Ga22 0.00056 0.00030 0.00285
Ga23 -0.00018 -0.00017 -0.00057
Ga24 -0.00050 0.00003 0.00090
Ga25 0.02100 -0.00030 -0.09084
Ga26 -0.00067 -0.00030 -0.00006
Ba1 -0.00070 -0.00028 0.00063
Ba2 -0.00928 -0.00021 0.00271
Ba3 -0.00294 -0.00051 0.00004
Ba4 0.00770 0.00040 0.01280
Ba5 0.00007 -0.00013 0.00000
Ba6 0.00495 0.00002 0.00093
Ta1 -0.00077 0.00028 0.00113
Ta2 0.00032 -0.00019 -0.00011
Ta3 -0.00001 0.00044 0.00017
Ta4 0.00042 -0.00017 -0.00068
Ta5 0.00055 -0.00030 -0.00023
Ta6 0.00091 -0.00045 0.00066
Ta7 -0.00012 0.00054 0.00111
Ta8 0.00017 -0.00007 -0.00076

Ga25 moved by 0.00096 0.00000 -0.01497; energy -213836.173724
Ga1 -0.00038 -0.00026 0.00023
Ga2 -0.00167 0.00014 -0.02626
Ga3 0.00012 -0.00009 -0.00069
Ga4 0.00106 0.00010 -0.00023
Ga5 0.00009 -0.00007 0.00044
Ga6 -0.00143 0.00022 -0.00024
Ga7 0.00016 -0.00059 -0.00104
Ga8 0.00019 -0.00029 0.00003
Ga9 0.00064 0.00007 0.00051
Ga10 -0.00010 0.00013 0.00087
Ga11 0.00064 0.00095 0.00017
Ga12 0.00053 0.00000 0.00028
Ga13 -0.00022 0.00012 0.00221
Ga14 0.00001 -0.00044 -0.00068
Ga15 0.02451 -0.00019 -0.01118
Ga16 -0.00053 0.00032 -0.00025
Ga17 0.00036 0.00022 -0.00060
Ga18 0.00055 -0.00019 -0.03145
Ga19 -0.00025 0.00025 -0.00034
Ga20 -0.00092 -0.00001 -0.00050
Ga21 -0.00017 0.00062 -0.00051
Ga22 -0.00063 0.00032 -0.00299
Ga23 -0.00006 -0.00017 -0.00004
Ga24 -0.00026 0.00003 0.00083
Ga25 -0.02130 -0.00031 0.08936
Ga26 0.00030 -0.00031 0.00029
Ba1 -0.00082 -0.00029 0.00051
Ba2 0.00950 -0.00019 -0.00332
Ba3 0.00315 -0.00050 -0.00095
Ba4 -0.00862 0.00041 -0.01359
Ba5 -0.00014 -0.00013 -0.00013
Ba6 -0.00431 0.00003 -0.00098
Ta1 0.00079 0.00028 0.00080
Ta2 -0.00218 -0.00024 0.00131
Ta3 0.00183 0.00049 0.00032
Ta4 -0.00030 -0.00022 -0.00111
Ta5 -0.00061 -0.00027 -0.00210
Ta6 0.00072 -0.00047 0.00037
Ta7 -0.00098 0.00055 0.00116
Ta8 0.00075 -0.00002 -0.00053

Ga26 moved by 0.01494 -0.00137 0.00001; energy -213836.173918
Ga1 0.00058 -0.00023 -0.00100
Ga2 -0.00086 0.00012 -0.00048
Ga3 -0.00411 -0.00077 -0.00146
Ga4 0.00115 0.00010 0.00117
Ga5 0.00004 -0.00007 0.00038
Ga6 0.00025 0.00022 -0.00041
Ga7 0.00027 -0.00058 0.00017
Ga8 -0.00023 -0.00034 -0.00139
Ga9 0.00556 0.00018 -0.00243
Ga10 0.00015 0.00014 0.00065
Ga11 0.00155 0.00099 0.00131
Ga12 -0.00002 0.00000 0.00094
Ga13 0.00005 0.00013 0.00043
Ga14 0.00001 -0.00046 0.00022
Ga15 -0.00013 -0.00017 0.00025
Ga16 -0.00023 0.00030 0.00061
Ga17 0.03162 0.00100 -0.01235
Ga18 0.00251 -0.00018 0.00034
Ga19 -0.00694 -0.00396 -0.00862
Ga20 0.00130 -0.00001 -0.00078
Ga21 -0.00018 0.00063 -0.00030
Ga22 -0.00043 0.00031 -0.00043
Ga23 0.00195 -0.00031 0.00144
Ga24 -0.00054 0.00005 0.00105
Ga25 0.00291 -0.00030 -0.00025
Ga26 -0.05314 0.00612 0.01454
Ba1 0.00918 -0.00176 0.00825
Ba2 0.00134 -0.00009 0.00250
Ba3 0.00061 -0.00051 -0.00051
Ba4 0.00753 -0.00045 -0.00308
Ba5 0.00146 -0.00023 -0.00115
Ba6 0.00047 0.00002 -0.00007
Ta1 -0.00002 0.00029 0.00072
Ta2 -0.00115 -0.00024 0.00005
Ta3 -0.00010 0.00045 0.00128
Ta4 0.00020 -0.00020 -0.00113
Ta5 0.00001 -0.00030 -0.00080
Ta6 -0.00170 -0.00039 0.00006
Ta7 -0.00179 0.00055 0.00110
Ta8 0.00085 -0.00003 -0.00085

Ga26 moved by -0.01494 0.00137 -0.00001; energy -213836.174031
Ga1 -0.00118 -0.00028 0.00153
Ga2 0.00072 0.00014 0.00038
Ga3 0.00411 0.00061 0.00121
Ga4 0.00102 0.00008 -0.00114
Ga5 0.00002 -0.00009 0.00052
Ga6 -0.00021 0.00023 -0.00014
Ga7 0.00052 -0.00059 -0.00072
Ga8 0.00049 -0.00022 0.00100
Ga9 -0.00437 -0.00004 0.00268
Ga10 -0.00017 0.00012 0.00076
Ga11 0.00021 0.00089 -0.00172
Ga12 -0.00012 0.00001 -0.00036
Ga13 -0.00016 0.00013 0.00061
Ga14 0.00008 -0.00042 -0.00138
Ga15 -0.00057 -0.00017 -0.00113
Ga16 -0.00083 0.00033 -0.00055
Ga17 -0.03257 -0.00060 0.01235
Ga18 -0.00186 -0.00019 0.00040
Ga19 0.00619 0.00454 0.00841
Ga20 -0.00346 0.00000 -0.00015
Ga21 -0.00070 0.00061 -0.00037
Ga22 0.00040 0.00030 0.00016
Ga23 -0.00225 -0.00003 -0.00211
Ga24 -0.00022 0.00002 0.00069
Ga25 -0.00275 -0.00031 0.00035
Ga26 0.05380 -0.00679 -0.01520
Ba1 -0.01082 0.00127 -0.00728
Ba2 -0.00101 -0.00029 -0.00300
Ba3 -0.00038 -0.00049 -0.00038
Ba4 -0.00788 0.00118 0.00243
Ba5 -0.00148 -0.00002 0.00105
Ba6 0.00017 0.00002 0.00002
Ta1 0.00008 0.00027 0.00121
Ta2 -0.00068 -0.00020 0.00115
Ta3 0.00195 0.00048 -0.00083
Ta4 -0.00009 -0.00018 -0.00065
Ta5 -0.00010 -0.00028 -0.00154
Ta6 0.00334 -0.00053 0.00100
Ta7 0.00069 0.00054 0.00118
Ta8 0.00006 -0.00005 -0.00043

Ga26 moved by -0.00096 0.00000 0.01497; energy -213836.173717
Ga1 -0.00020 -0.00025 -0.00022
Ga2 0.00004 0.00013 0.00030
Ga3 -0.00169 -0.00008 0.02287
Ga4 0.00145 0.00010 -0.00067
Ga5 0.00008 -0.00008 0.00048
Ga6 0.00003 0.00022 -0.00023
Ga7 0.00035 -0.00058 -0.00028
Ga8 -0.00023 -0.00029 -0.00007
Ga9 0.00053 0.00007 -0.00069
Ga10 0.00016 0.00013 0.00086
Ga11 0.00113 0.00095 -0.00014
Ga12 0.00015 0.00001 -0.00018
Ga13 0.00002 0.00012 0.00041
Ga14 -0.00016 -0.00044 -0.00070
Ga15 -0.00025 -0.00017 -0.00056
Ga16 -0.00073 0.00032 0.00004
Ga17 -0.02511 0.00022 0.01255
Ga18 0.00013 -0.00018 0.00085
Ga19 0.00289 0.00024 0.03108
Ga20 -0.00027 0.00001 -0.00038
Ga21 -0.00025 0.00061 -0.00041
Ga22 0.00021 0.00031 0.00003
Ga23 0.00040 -0.00017 0.00201
Ga24 -0.00009 0.00003 0.00076
Ga25 -0.00014 -0.00031 -0.00011
Ga26 0.01849 -0.00031 -0.08587
Ba1 0.00719 -0.00029 0.00350
Ba2 0.00721 -0.00020 0.01169
Ba3 0.00012 -0.00050 -0.00048
Ba4 -0.00985 0.00040 0.00248
Ba5 -0.00167 -0.00013 0.00025
Ba6 0.00026 0.00002 0.00008
Ta1 -0.00038 0.00029 0.00081
Ta2 -0.00132 -0.00021 0.00029
Ta3 0.00156 0.00046 0.00082
Ta4 0.00019 -0.00020 -0.00101
Ta5 -0.00016 -0.00029 -0.00104
Ta6 -0.00031 -0.00046 0.00004
Ta7 -0.00075 0.00055 0.00138
Ta8 0.00098 -0.00004 -0.00055

Ga26 moved by 0.00096 0.00000 -0.01497; energy -213836.173721
Ga1 -0.00039 -0.00026 0.00073
Ga2 -0.00016 0.00013 -0.00040
Ga3 0.00171 -0.00008 -0.02515
Ga4 0.00073 0.00009 0.00073
Ga5 -0.00001 -0.00008 0.00042
Ga6 0.00001 0.00023 -0.00033
Ga7 0.00045 -0.00059 -0.00027
Ga8 0.00050 -0.00027 -0.00031
Ga9 0.00066 0.00007 0.00096
Ga10 -0.00018 0.00013 0.00054
Ga11 0.00066 0.00094 -0.00024
Ga12 -0.00027 0.00001 0.00075
Ga13 -0.00014 0.00013 0.00063
Ga14 0.00025 -0.00044 -0.00045
Ga15 -0.00046 -0.00017 -0.00032
Ga16 -0.00033 0.00032 0.00002
Ga17 0.02475 0.00022 -0.01336
Ga18 0.00052 -0.00019 -0.00010
Ga19 -0.00405 0.00024 -0.03089
Ga20 -0.00185 -0.00001 -0.00056
Ga21 -0.00064 0.00064 -0.00027
Ga22 -0.00026 0.00031 -0.00030
Ga23 -0.00065 -0.00017 -0.00276
Ga24 -0.00066 0.00004 0.00098
Ga25 0.00030 -0.00030 0.00021
Ga26 -0.01831 -0.00030 0.08703
Ba1 -0.00873 -0.00028 -0.00233
Ba2 -0.00660 -0.00019 -0.01198
Ba3 0.00013 -0.00051 -0.00041
Ba4 0.00931 0.00040 -0.00290
Ba5 0.00163 -0.00012 -0.00035
Ba6 0.00037 0.00002 -0.00012
Ta1 0.00043 0.00028 0.00112
Ta2 -0.00052 -0.00023 0.00092
Ta3 0.00028 0.00046 -0.00034
Ta4 -0.00008 -0.00019 -0.00076
Ta5 0.00008 -0.00029 -0.00131
Ta6 0.00194 -0.00046 0.00102
Ta7 -0.00037 0.00054 0.00090
Ta8 -0.00006 -0.00005 -0.00074

Ba1 moved by 0.01494 -0.00137 0.00001; energy -213836.173489
Ga1 0.00133 -0.00017 0.00176
Ga2 0.00012 0.00013 -0.00001
Ga3 0.01197 -0.00146 -0.00753
Ga4 0.01190 -0.00036 0.00487
Ga5 0.00019 -0.00007 0.00053
Ga6 -0.00002 0.00022 -0.00014
Ga7 0.00021 -0.00057 -0.00049
Ga8 0.03553 -0.00045 0.00068
Ga9 0.00777 0.00018 -0.01281
Ga10 -0.00040 0.00013 0.00020
Ga11 0.01282 0.00049 -0.00485
Ga12 0.00009 0.00000 0.00022
Ga13 -0.00002 0.00012 0.00045
Ga14 -0.00142 -0.00052 -0.00235
Ga15 -0.00033 -0.00018 -0.00059
Ga16 -0.00017 0.00031 0.00008
Ga17 -0.00252 -0.00026 -0.00177
Ga18 -0.00017 -0.00018 0.00044
Ga19 0.00359 0.00041 0.01079
Ga20 -0.00237 0.00005 0.00021
Ga21 -0.00024 0.00059 -0.00047
Ga22 0.00010 0.00031 0.00005
Ga23 -0.00271 -0.00091 -0.00076
Ga24 0.00011 0.00003 0.00036
Ga25 -0.00048 -0.00031 0.00008
Ga26 0.00986 -0.00187 0.00882
Ba1 -0.10595 0.00516 0.00079
Ba2 0.00257 -0.00033 -0.00005
Ba3 0.00013 -0.00049 -0.00028
Ba4 0.00706 0.00031 -0.00027
Ba5 0.00272 -0.00032 -0.00009
Ba6 0.00020 0.00002 -0.00015
Ta1 0.00001 0.00027 0.00128
Ta2 -0.00174 -0.00022 0.00128
Ta3 0.00068 0.00043 -0.00078
Ta4 0.00018 -0.00019 -0.00077
Ta5 -0.00021 -0.00028 -0.00107
Ta6 0.00751 -0.00055 0.00136
Ta7 0.00113 0.00051 0.00068
Ta8 0.00101 0.00002 0.00029

Ba1 moved by -0.01494 0.00137 -0.00001; energy -213836.173677
Ga1 -0.00210 -0.00035 -0.00127
Ga2 -0.00025 0.00013 -0.00009
Ga3 -0.01178 0.00122 0.00690
Ga4 -0.01001 0.00059 -0.00502
Ga5 -0.00012 -0.00009 0.00037
Ga6 0.00007 0.00023 -0.00041
Ga7 0.00058 -0.00060 -0.00006
Ga8 -0.03693 -0.00012 -0.00122
Ga9 -0.00648 -0.00003 0.01282
Ga10 0.00040 0.00013 0.00123
Ga11 -0.01137 0.00144 0.00465
Ga12 -0.00022 0.00002 0.00034
Ga13 -0.00010 0.00013 0.00059
Ga14 0.00149 -0.00036 0.00121
Ga15 -0.00036 -0.00016 -0.00030
Ga16 -0.00088 0.00032 -0.00002
Ga17 0.00292 0.00070 0.00058
Ga18 0.00081 -0.00020 0.00029
Ga19 -0.00451 0.00009 -0.01081
Ga20 0.00024 -0.00005 -0.00115
Ga21 -0.00063 0.00066 -0.00021
Ga22 -0.00013 0.00031 -0.00030
Ga23 0.00245 0.00056 0.00022
Ga24 -0.00086 0.00004 0.00138
Ga25 0.00063 -0.00031 0.00004
Ga26 -0.01014 0.00117 -0.00835
Ba1 0.10647 -0.00567 0.00058
Ba2 -0.00224 -0.00007 -0.00056
Ba3 0.00010 -0.00052 -0.00061
Ba4 -0.00749 0.00050 -0.00017
Ba5 -0.00279 0.00007 -0.00002
Ba6 0.00043 0.00003 0.00010
Ta1 0.00003 0.00029 0.00065
Ta2 -0.00010 -0.00021 -0.00008
Ta3 0.00119 0.00049 0.00127
Ta4 -0.00006 -0.00019 -0.00101
Ta5 0.00011 -0.00030 -0.00126
Ta6 -0.00596 -0.00038 -0.00030
Ta7 -0.00228 0.00058 0.00159
Ta8 -0.00013 -0.00010 -0.00159

Ba1 moved by -0.00096 0.00000 0.01497; energy -213836.173757
Ga1 0.00026 -0.00025 -0.00022
Ga2 -0.00021 0.00013 -0.00008
Ga3 -0.00677 -0.00008 0.00125
Ga4 0.00926 0.00009 0.00230
Ga5 0.00001 -0.00008 0.00048
Ga6 0.00003 0.00023 -0.00037
Ga7 0.00034 -0.00059 -0.00010
Ga8 -0.00121 -0.00029 0.00001
Ga9 -0.00639 0.00007 0.01684
Ga10 0.00015 0.00013 0.00094
Ga11 -0.00688 0.00094 0.00170
Ga12 -0.00012 0.00001 0.00018
Ga13 -0.00001 0.00013 0.00054
Ga14 -0.00066 -0.00044 -0.00058
Ga15 -0.00033 -0.00017 -0.00053
Ga16 -0.00009 0.00031 0.00083
Ga17 -0.00013 0.00020 0.01215
Ga18 0.00073 -0.00019 0.00054
Ga19 0.00575 0.00024 0.01689
Ga20 0.00047 0.00000 -0.00101
Ga21 -0.00023 0.00063 -0.00031
Ga22 -0.00009 0.00031 -0.00016
Ga23 -0.00201 -0.00017 0.01465
Ga24 -0.00048 0.00003 0.00078
Ga25 0.00021 -0.00031 0.00011
Ga26 0.00695 -0.00029 0.00296
Ba1 0.00585 -0.00028 -0.07750
Ba2 -0.00071 -0.00020 0.00099
Ba3 0.00018 -0.00051 -0.00044
Ba4 -0.00032 0.00040 0.00023
Ba5 -0.00050 -0.00011 0.00687
Ba6 0.00029 0.00002 0.00008
Ta1 -0.00020 0.00027 0.00109
Ta2 -0.00139 -0.00021 0.00018
Ta3 0.00078 0.00047 0.00057
Ta4 0.00016 -0.00019 -0.00128
Ta5 -0.00019 -0.00028 -0.00133
Ta6 -0.00240 -0.00047 -0.00053
Ta7 -0.00022 0.00054 0.00128
Ta8 0.00011 -0.00004 0.00000

Ba1 moved by 0.00096 0.00000 -0.01497; energy -213836.173820
Ga1 -0.00088 -0.00027 0.00075
Ga2 0.00009 0.00012 -0.00002
Ga3 0.00670 -0.00007 -0.00161
Ga4 -0.00722 0.00010 -0.00228
Ga5 0.00006 -0.00008 0.00042
Ga6 0.00001 0.00022 -0.00019
Ga7 0.00046 -0.00058 -0.00044
Ga8 0.00166 -0.00027 -0.00042
Ga9 0.00802 0.00007 -0.01707
Ga10 -0.00017 0.00013 0.00047
Ga11 0.00854 0.00094 -0.00215
Ga12 -0.00001 0.00001 0.00039
Ga13 -0.00011 0.00012 0.00050
Ga14 0.00074 -0.00044 -0.00058
Ga15 -0.00037 -0.00017 -0.00036
Ga16 -0.00096 0.00032 -0.00079
Ga17 0.00059 0.00023 -0.01284
Ga18 -0.00008 -0.00018 0.00020
Ga19 -0.00632 0.00025 -0.01665
Ga20 -0.00262 0.00000 0.00008
Ga21 -0.00065 0.00062 -0.00038
Ga22 0.00005 0.00030 -0.00010
Ga23 0.00187 -0.00017 -0.01573
Ga24 -0.00027 0.00004 0.00095
Ga25 -0.00005 -0.00030 -0.00001
Ga26 -0.00733 -0.00031 -0.00276
Ba1 -0.00815 -0.00029 0.07888
Ba2 0.00105 -0.00020 -0.00162
Ba3 0.00006 -0.00050 -0.00045
Ba4 -0.00029 0.00040 -0.00065
Ba5 0.00037 -0.00014 -0.00699
Ba6 0.00034 0.00003 -0.00012
Ta1 0.00026 0.00029 0.00084
Ta2 -0.00046 -0.00022 0.00103
Ta3 0.00105 0.00045 -0.00010
Ta4 -0.00004 -0.00020 -0.00050
Ta5 0.00010 -0.00030 -0.00101
Ta6 0.00406 -0.00046 0.00158
Ta7 -0.00089 0.00055 0.00101
Ta8 0.00080 -0.00004 -0.00128

Ba2 moved by 0.01494 -0.00137 0.00001; energy -213836.173958
Ga1 0.00071 -0.00027 -0.00003
Ga2 0.00332 -0.00001 -0.00027
Ga3 0.00378 -0.00005 -0.00911
Ga4 0.00173 0.00012 -0.00028
Ga5 -0.00027 -0.00009 0.00052
Ga6 0.00002 0.00021 0.00015
Ga7 -0.00002 -0.00060 -0.00015
Ga8 -0.00083 -0.00027 -0.00089
Ga9 0.01064 -0.00059 -0.00569
Ga10 -0.00019 0.00013 0.00070
Ga11 0.00113 0.00095 -0.00052
Ga12 0.00289 -0.00011 0.00087
Ga13 -0.00019 0.00012 0.00076
Ga14 0.00026 -0.00044 0.00001
Ga15 0.00164 -0.00010 -0.00223
Ga16 -0.00021 0.00032 0.00040
Ga17 0.00108 0.00022 -0.00132
Ga18 0.00839 -0.00107 0.00955
Ga19 0.00852 -0.00065 0.00735
Ga20 -0.00162 0.00000 -0.00045
Ga21 -0.00040 0.00063 -0.00061
Ga22 0.00226 0.00037 0.00189
Ga23 -0.00009 -0.00011 0.00170
Ga24 -0.00050 0.00003 0.00100
Ga25 0.01054 -0.00129 -0.00880
Ga26 0.00094 -0.00020 0.00701
Ba1 0.00163 -0.00041 -0.00015
Ba2 -0.05833 0.00376 -0.00109
Ba3 -0.00137 -0.00061 -0.00030
Ba4 -0.00149 0.00015 -0.00114
Ba5 0.00033 -0.00014 0.00036
Ba6 0.00528 -0.00008 -0.00017
Ta1 0.00016 0.00028 0.00098
Ta2 0.00001 -0.00022 0.00021
Ta3 0.00011 0.00046 0.00007
Ta4 0.00007 -0.00017 -0.00093
Ta5 -0.00046 -0.00030 -0.00104
Ta6 0.00131 -0.00046 0.00121
Ta7 -0.00092 0.00055 0.00119
Ta8 0.00015 -0.00005 -0.00075

Ba2 moved by -0.01494 0.00137 -0.00001; energy -213836.173920
Ga1 -0.00130 -0.00024 0.00055
Ga2 -0.00335 0.00026 0.00012
Ga3 -0.00394 -0.00012 0.00898
Ga4 0.00044 0.00006 0.00031
Ga5 0.00033 -0.00007 0.00038
Ga6 0.00004 0.00023 -0.00071
Ga7 0.00081 -0.00057 -0.00040
Ga8 0.00109 -0.00029 0.00051
Ga9 -0.00969 0.00079 0.00604
Ga10 0.00016 0.00013 0.00071
Ga11 0.00065 0.00093 0.00016
Ga12 -0.00295 0.00012 -0.00025
Ga13 0.00006 0.00014 0.00028
Ga14 -0.00017 -0.00045 -0.00117
Ga15 -0.00228 -0.00024 0.00130
Ga16 -0.00085 0.00032 -0.00035
Ga17 -0.00076 0.00021 0.00026
Ga18 -0.00751 0.00064 -0.00853
Ga19 -0.00967 0.00120 -0.00769
Ga20 -0.00046 0.00000 -0.00049
Ga21 -0.00049 0.00061 -0.00007
Ga22 -0.00225 0.00024 -0.00211
Ga23 -0.00019 -0.00023 -0.00238
Ga24 -0.00025 0.00003 0.00074
Ga25 -0.01005 0.00061 0.00862
Ga26 -0.00140 -0.00041 -0.00693
Ba1 -0.00318 -0.00016 0.00130
Ba2 0.05851 -0.00411 0.00044
Ba3 0.00161 -0.00039 -0.00058
Ba4 0.00090 0.00065 0.00071
Ba5 -0.00042 -0.00012 -0.00049
Ba6 -0.00453 0.00013 0.00015
Ta1 -0.00010 0.00029 0.00097
Ta2 -0.00184 -0.00021 0.00099
Ta3 0.00171 0.00047 0.00041
Ta4 0.00005 -0.00021 -0.00084
Ta5 0.00039 -0.00027 -0.00131
Ta6 0.00033 -0.00046 -0.00017
Ta7 -0.00018 0.00054 0.00107
Ta8 0.00076 -0.00003 -0.00053

Ba2 moved by -0.00096 0.00000 0.01497; energy -213836.173982
Ga1 -0.00038 -0.00027 0.00072
Ga2 -0.00114 0.00012 0.00095
Ga3 -0.00487 -0.00008 0.01173
Ga4 0.00108 0.00009 0.00011
Ga5 0.00005 -0.00008 0.00032
Ga6 -0.00052 0.00023 0.00023
Ga7 0.00038 -0.00059 -0.00032
Ga8 0.00049 -0.00027 0.00001
Ga9 -0.00427 0.00007 0.00078
Ga10 -0.00003 0.00013 0.00070
Ga11 0.00063 0.00093 -0.00040
Ga12 0.00110 0.00001 0.00213
Ga13 -0.00017 0.00012 0.00091
Ga14 0.00025 -0.00044 -0.00089
Ga15 0.00007 -0.00016 0.00004
Ga16 -0.00065 0.00032 -0.00009
Ga17 0.00049 0.00024 0.00044
Ga18 0.00447 -0.00019 0.00402
Ga19 0.00480 0.00024 0.00149
Ga20 -0.00159 -0.00001 -0.00046
Ga21 -0.00028 0.00063 -0.00025
Ga22 0.00005 0.00031 0.00058
Ga23 -0.00043 -0.00017 0.00023
Ga24 -0.00020 0.00003 0.00083
Ga25 -0.00543 -0.00030 0.00331
Ga26 0.00231 -0.00031 0.01148
Ba1 -0.00064 -0.00029 0.00194
Ba2 0.00340 -0.00020 -0.05201
Ba3 0.00022 -0.00051 -0.00027
Ba4 -0.00088 0.00040 0.00995
Ba5 -0.00008 -0.00013 0.00036
Ba6 0.00049 0.00003 0.00010
Ta1 0.00022 0.00028 0.00112
Ta2 -0.00080 -0.00022 0.00068
Ta3 0.00110 0.00047 -0.00013
Ta4 -0.00008 -0.00020 -0.00070
Ta5 -0.00035 -0.00030 -0.00098
Ta6 0.00120 -0.00045 0.00078
Ta7 -0.00025 0.00056 0.00117
Ta8 0.00024 -0.00006 -0.00064

Ba2 moved by 0.00096 0.00000 -0.01497; energy -213836.173995
Ga1 -0.00019 -0.00025 -0.00021
Ga2 0.00109 0.00014 -0.00109
Ga3 0.00444 -0.00008 -0.01175
Ga4 0.00108 0.00010 -0.00008
Ga5 0.00002 -0.00008 0.00057
Ga6 0.00058 0.00022 -0.00079
Ga7 0.00042 -0.00058 -0.00023
Ga8 -0.00024 -0.00030 -0.00039
Ga9 0.00545 0.00007 -0.00059
Ga10 0.00001 0.00012 0.00071
Ga11 0.00113 0.00095 0.00002
Ga12 -0.00117 0.00001 -0.00150
Ga13 0.00006 0.00013 0.00012
Ga14 -0.00016 -0.00045 -0.00025
Ga15 -0.00073 -0.00018 -0.00094
Ga16 -0.00041 0.00032 0.00015
Ga17 -0.00011 0.00020 -0.00152
Ga18 -0.00375 -0.00019 -0.00326
Ga19 -0.00579 0.00024 -0.00160
Ga20 -0.00051 0.00001 -0.00048
Ga21 -0.00061 0.00062 -0.00044
Ga22 -0.00007 0.00031 -0.00084
Ga23 0.00016 -0.00017 -0.00085
Ga24 -0.00056 0.00003 0.00092
Ga25 0.00566 -0.00031 -0.00321
Ga26 -0.00303 -0.00030 -0.01164
Ba1 -0.00083 -0.00028 -0.00080
Ba2 -0.00266 -0.00020 0.05137
Ba3 0.00001 -0.00050 -0.00063
Ba4 0.00030 0.00040 -0.01038
Ba5 0.00003 -0.00012 -0.00048
Ba6 0.00012 0.00002 -0.00014
Ta1 -0.00017 0.00028 0.00082
Ta2 -0.00104 -0.00021 0.00052
Ta3 0.00072 0.00046 0.00061
Ta4 0.00021 -0.00018 -0.00109
Ta5 0.00028 -0.00028 -0.00135
Ta6 0.00044 -0.00048 0.00028
Ta7 -0.00085 0.00053 0.00109
Ta8 0.00067 -0.00003 -0.00064

Ba3 moved by 0.01494 -0.00137 0.00001; energy -213836.173977
Ga1 -0.00042 -0.00027 0.00005
Ga2 -0.00107 0.00014 -0.00010
Ga3 0.00038 -0.00007 -0.00008
Ga4 0.00112 0.00009 -0.00007
Ga5 0.00914 -0.00020 -0.01459
Ga6 -0.00106 -0.00052 -0.00401
Ga7 0.00728 -0.00032 0.01506
Ga8 -0.00009 -0.00027 -0.00017
Ga9 0.00037 0.00007 0.00025
Ga10 0.00061 0.00010 0.00159
Ga11 0.00071 0.00094 -0.00017
Ga12 -0.00065 0.00001 0.00014
Ga13 -0.00159 -0.00049 -0.00091
Ga14 0.00004 -0.00043 -0.00060
Ga15 0.01471 -0.00133 -0.00968
Ga16 -0.00035 0.00031 -0.00033
Ga17 0.00024 0.00021 -0.00037
Ga18 0.00209 -0.00026 0.00323
Ga19 -0.00080 0.00024 -0.00031
Ga20 -0.00091 0.00002 -0.00043
Ga21 0.01255 -0.00049 0.00252
Ga22 0.01503 -0.00092 0.01201
Ga23 -0.00011 -0.00018 -0.00046
Ga24 -0.00044 0.00005 0.00057
Ga25 0.00160 -0.00034 -0.00286
Ga26 0.00029 -0.00029 0.00013
Ba1 -0.00074 -0.00029 0.00063
Ba2 -0.00135 -0.00030 -0.00031
Ba3 -0.06524 0.00526 0.00124
Ba4 0.00013 0.00037 -0.00025
Ba5 0.00010 -0.00013 -0.00002
Ba6 0.00188 -0.00012 -0.00051
Ta1 0.00361 0.00009 0.00082
Ta2 -0.00128 -0.00018 0.00282
Ta3 0.00183 0.00044 -0.00045
Ta4 0.00187 -0.00030 -0.00150
Ta5 -0.00206 -0.00053 -0.00479
Ta6 0.00097 -0.00044 0.00086
Ta7 -0.00018 0.00052 0.00108
Ta8 0.00180 -0.00019 -0.00003

Ba3 moved by -0.01494 0.00137 -0.00001; energy -213836.173794
Ga1 -0.00016 -0.00025 0.00047
Ga2 0.00086 0.00013 0.00002
Ga3 -0.00045 -0.00009 -0.00029
Ga4 0.00104 0.00009 0.00010
Ga5 -0.00896 0.00005 0.01514
Ga6 0.00105 0.00096 0.00355
Ga7 -0.00652 -0.00085 -0.01545
Ga8 0.00034 -0.00029 -0.00021
Ga9 0.00085 0.00007 0.00000
Ga10 -0.00065 0.00015 -0.00016
Ga11 0.00105 0.00094 -0.00020
Ga12 0.00043 0.00001 0.00041
Ga13 0.00154 0.00074 0.00184
Ga14 0.00005 -0.00045 -0.00056
Ga15 -0.01578 0.00107 0.00902
Ga16 -0.00069 0.00032 0.00038
Ga17 0.00014 0.00022 -0.00071
Ga18 -0.00142 -0.00011 -0.00253
Ga19 -0.00011 0.00025 0.00013
Ga20 -0.00118 -0.00002 -0.00051
Ga21 -0.01304 0.00167 -0.00297
Ga22 -0.01536 0.00163 -0.01254
Ga23 -0.00014 -0.00016 -0.00015
Ga24 -0.00032 0.00002 0.00115
Ga25 -0.00144 -0.00027 0.00301
Ga26 -0.00070 -0.00032 0.00008
Ba1 -0.00076 -0.00028 0.00051
Ba2 0.00164 -0.00009 -0.00032
Ba3 0.06550 -0.00637 -0.00208
Ba4 -0.00074 0.00043 -0.00018
Ba5 -0.00017 -0.00012 -0.00010
Ba6 -0.00123 0.00017 0.00051
Ta1 -0.00330 0.00045 0.00102
Ta2 -0.00047 -0.00026 -0.00155
Ta3 -0.00002 0.00049 0.00091
Ta4 -0.00169 -0.00008 -0.00028
Ta5 0.00193 -0.00005 0.00237
Ta6 0.00065 -0.00048 0.00020
Ta7 -0.00098 0.00057 0.00122
Ta8 -0.00079 0.00010 -0.00125

Ba3 moved by -0.00096 0.00000 0.01497; energy -213836.173519
Ga1 -0.00030 -0.00025 0.00044
Ga2 0.00090 0.00013 -0.00006
Ga3 0.00003 -0.00008 -0.00025
Ga4 0.00115 0.00009 -0.00006
Ga5 -0.01100 -0.00008 0.02054
Ga6 -0.00811 0.00021 0.01632
Ga7 0.01550 -0.00058 0.02937
Ga8 -0.00006 -0.00028 -0.00022
Ga9 0.00048 0.00007 0.00014
Ga10 -0.00111 0.00013 -0.00070
Ga11 0.00062 0.00094 -0.00012
Ga12 -0.00106 0.00001 0.00043
Ga13 0.00013 0.00012 0.01558
Ga14 0.00014 -0.00044 -0.00057
Ga15 -0.01169 -0.00017 0.00302
Ga16 -0.00045 0.00031 0.00010
Ga17 0.00031 0.00022 -0.00047
Ga18 -0.00028 -0.00019 0.00186
Ga19 -0.00040 0.00024 -0.00005
Ga20 -0.00072 0.00000 -0.00064
Ga21 0.00462 0.00062 -0.00006
Ga22 0.01361 0.00031 0.00304
Ga23 -0.00025 -0.00017 -0.00032
Ga24 -0.00114 0.00003 0.00006
Ga25 0.00036 -0.00031 0.00077
Ga26 -0.00029 -0.00030 0.00007
Ba1 -0.00059 -0.00029 0.00058
Ba2 0.00038 -0.00019 -0.00013
Ba3 0.00555 -0.00050 -0.11290
Ba4 -0.00049 0.00040 -0.00033
Ba5 -0.00011 -0.00013 -0.00007
Ba6 -0.00052 0.00003 0.01282
Ta1 0.00033 0.00028 0.00486
Ta2 -0.00370 -0.00020 0.00163
Ta3 0.00123 0.00047 0.00069
Ta4 0.00026 -0.00020 0.00030
Ta5 -0.00391 -0.00028 0.00245
Ta6 0.00089 -0.00046 0.00063
Ta7 -0.00098 0.00054 0.00099
Ta8 0.00067 -0.00005 0.00029

Ba3 moved by 0.00096 0.00000 -0.01497; energy -213836.173548
Ga1 -0.00028 -0.00026 0.00007
Ga2 -0.00103 0.00013 -0.00002
Ga3 -0.00009 -0.00007 -0.00012
Ga4 0.00101 0.00009 0.00009
Ga5 0.01162 -0.00008 -0.02024
Ga6 0.00842 0.00024 -0.01739
Ga7 -0.01404 -0.00059 -0.02905
Ga8 0.00031 -0.00028 -0.00015
Ga9 0.00075 0.00006 0.00010
Ga10 0.00110 0.00013 0.00212
Ga11 0.00114 0.00094 -0.00025
Ga12 0.00091 0.00001 0.00014
Ga13 -0.00016 0.00013 -0.01411
Ga14 -0.00005 -0.00044 -0.00058
Ga15 0.01088 -0.00017 -0.00398
Ga16 -0.00060 0.00032 -0.00004
Ga17 0.00007 0.00022 -0.00062
Ga18 0.00093 -0.00019 -0.00112
Ga19 -0.00050 0.00024 -0.00012
Ga20 -0.00138 0.00000 -0.00029
Ga21 -0.00561 0.00062 -0.00062
Ga22 -0.01376 0.00030 -0.00315
Ga23 0.00000 -0.00017 -0.00029
Ga24 0.00038 0.00003 0.00169
Ga25 -0.00023 -0.00031 -0.00066
Ga26 -0.00011 -0.00030 0.00015
Ba1 -0.00091 -0.00028 0.00056
Ba2 -0.00009 -0.00020 -0.00051
Ba3 -0.00636 -0.00051 0.11180
Ba4 -0.00009 0.00040 -0.00009
Ba5 0.00004 -0.00013 -0.00005
Ba6 0.00109 0.00002 -0.01284
Ta1 -0.00029 0.00029 -0.00297
Ta2 0.00177 -0.00023 -0.00040
Ta3 0.00060 0.00046 -0.00020
Ta4 -0.00004 -0.00018 -0.00210
Ta5 0.00376 -0.00030 -0.00489
Ta6 0.00075 -0.00046 0.00040
Ta7 -0.00016 0.00055 0.00129
Ta8 0.00027 -0.00004 -0.00155

Ba4 moved by 0.01494 -0.00137 0.00001; energy -213836.173995
Ga1 -0.00036 -0.00026 0.00038
Ga2 0.00826 -0.00052 0.00672
Ga3 0.00777 -0.00087 0.00909
Ga4 0.00096 0.00007 -0.00007
Ga5 -0.00011 -0.00009 0.00026
Ga6 0.00012 0.00026 -0.00058
Ga7 0.00047 -0.00058 -0.00048
Ga8 -0.00113 -0.00027 0.00006
Ga9 0.00308 -0.00002 0.00063
Ga10 -0.00013 0.00014 0.00083
Ga11 0.00083 0.00093 -0.00104
Ga12 0.01012 -0.00076 -0.00572
Ga13 0.00026 0.00017 0.00072
Ga14 -0.00014 -0.00044 -0.00062
Ga15 0.00059 -0.00012 -0.00222
Ga16 -0.00033 0.00032 -0.00005
Ga17 0.00215 0.00029 -0.00106
Ga18 0.00382 -0.00018 -0.00834
Ga19 0.00221 0.00019 -0.00055
Ga20 -0.00186 0.00002 -0.00021
Ga21 -0.00066 0.00061 -0.00043
Ga22 0.00131 0.00032 0.00121
Ga23 0.00153 -0.00011 0.00057
Ga24 -0.00052 0.00003 0.00081
Ga25 0.00149 -0.00032 0.00837
Ga26 0.00738 -0.00110 -0.00883
Ba1 0.00646 -0.00038 0.00101
Ba2 -0.00104 -0.00044 -0.00097
Ba3 0.00056 -0.00052 -0.00062
Ba4 -0.05641 0.00383 0.00020
Ba5 -0.00089 -0.00019 0.00015
Ba6 0.00251 -0.00007 0.00021
Ta1 -0.00025 0.00028 0.00104
Ta2 -0.00190 -0.00021 0.00106
Ta3 0.00129 0.00046 0.00021
Ta4 0.00038 -0.00016 -0.00118
Ta5 0.00046 -0.00031 -0.00140
Ta6 0.00194 -0.00048 0.00061
Ta7 -0.00070 0.00054 0.00075
Ta8 0.00047 -0.00004 -0.00050

Ba4 moved by -0.01494 0.00137 -0.00001; energy -213836.173915
Ga1 -0.00020 -0.00025 0.00013
Ga2 -0.00818 0.00072 -0.00668
Ga3 -0.00802 0.00077 -0.00972
Ga4 0.00120 0.00011 0.00011
Ga5 0.00018 -0.00007 0.00064
Ga6 -0.00008 0.00018 0.00002
Ga7 0.00033 -0.00059 -0.00007
Ga8 0.00139 -0.00029 -0.00045
Ga9 -0.00192 0.00016 -0.00042
Ga10 0.00011 0.00012 0.00058
Ga11 0.00094 0.00095 0.00067
Ga12 -0.00997 0.00071 0.00616
Ga13 -0.00040 0.00008 0.00033
Ga14 0.00024 -0.00045 -0.00053
Ga15 -0.00125 -0.00021 0.00130
Ga16 -0.00073 0.00032 0.00011
Ga17 -0.00185 0.00014 0.00004
Ga18 -0.00303 -0.00019 0.00887
Ga19 -0.00322 0.00029 0.00043
Ga20 -0.00023 -0.00002 -0.00073
Ga21 -0.00022 0.00063 -0.00026
Ga22 -0.00130 0.00030 -0.00144
Ga23 -0.00184 -0.00023 -0.00124
Ga24 -0.00023 0.00004 0.00094
Ga25 -0.00127 -0.00029 -0.00812
Ga26 -0.00805 0.00056 0.00929
Ba1 -0.00810 -0.00019 0.00011
Ba2 0.00135 0.00005 0.00035
Ba3 -0.00031 -0.00048 -0.00028
Ba4 0.05590 -0.00306 -0.00055
Ba5 0.00083 -0.00006 -0.00027
Ba6 -0.00185 0.00012 -0.00025
Ta1 0.00029 0.00029 0.00089
Ta2 0.00007 -0.00022 0.00014
Ta3 0.00052 0.00046 0.00027
Ta4 -0.00026 -0.00022 -0.00060
Ta5 -0.00052 -0.00027 -0.00095
Ta6 -0.00031 -0.00044 0.00044
Ta7 -0.00041 0.00055 0.00152
Ta8 0.00044 -0.00004 -0.00078

Ba4 moved by -0.00096 0.00000 0.01497; energy -213836.174042
Ga1 -0.00012 -0.00025 -0.00024
Ga2 0.00453 0.00013 0.00110
Ga3 0.00368 -0.00008 0.00333
Ga4 0.00087 0.00009 0.00067
Ga5 0.00008 -0.00008 0.00049
Ga6 0.00001 0.00021 -0.00015
Ga7 0.00037 -0.00058 -0.00018
Ga8 -0.00031 -0.00029 -0.00070
Ga9 0.00150 0.00007 0.00122
Ga10 -0.00009 0.00013 0.00078
Ga11 0.00154 0.00095 0.00094
Ga12 -0.00482 0.00001 0.00110
Ga13 0.00006 0.00013 0.00105
Ga14 -0.00036 -0.00044 -0.00025
Ga15 -0.00046 -0.00017 -0.00044
Ga16 -0.00033 0.00032 0.00030
Ga17 -0.00044 0.00020 -0.00034
Ga18 -0.00330 -0.00019 0.01128
Ga19 -0.00179 0.00024 0.00196
Ga20 0.00001 0.00000 -0.00062
Ga21 -0.00043 0.00061 -0.00055
Ga22 -0.00041 0.00031 0.00037
Ga23 -0.00005 -0.00017 -0.00004
Ga24 -0.00044 0.00003 0.00106
Ga25 0.00282 -0.00031 0.01310
Ga26 -0.00350 -0.00030 0.00321
Ba1 -0.00126 -0.00028 0.00098
Ba2 -0.00070 -0.00019 0.00984
Ba3 0.00004 -0.00050 -0.00056
Ba4 0.00352 0.00041 -0.05057
Ba5 0.00004 -0.00012 -0.00078
Ba6 0.00008 0.00003 0.00213
Ta1 0.00048 0.00028 0.00118
Ta2 -0.00091 -0.00020 0.00043
Ta3 0.00069 0.00045 0.00101
Ta4 0.00015 -0.00019 -0.00120
Ta5 -0.00014 -0.00028 -0.00127
Ta6 -0.00017 -0.00047 0.00010
Ta7 -0.00108 0.00053 0.00098
Ta8 0.00065 -0.00005 -0.00070

Ba4 moved by 0.00096 0.00000 -0.01497; energy -213836.173956
Ga1 -0.00045 -0.00027 0.00075
Ga2 -0.00461 0.00013 -0.00125
Ga3 -0.00380 -0.00007 -0.00372
Ga4 0.00129 0.00009 -0.00064
Ga5 -0.00001 -0.00008 0.00040
Ga6 0.00005 0.00024 -0.00040
Ga7 0.00042 -0.00059 -0.00036
Ga8 0.00056 -0.00027 0.00032
Ga9 -0.00035 0.00007 -0.00101
Ga10 0.00007 0.00013 0.00063
Ga11 0.00022 0.00093 -0.00133
Ga12 0.00474 0.00001 -0.00047
Ga13 -0.00018 0.00012 0.00000
Ga14 0.00045 -0.00044 -0.00090
Ga15 -0.00023 -0.00017 -0.00047
Ga16 -0.00073 0.00032 -0.00024
Ga17 0.00078 0.00023 -0.00073
Ga18 0.00431 -0.00019 -0.01088
Ga19 0.00080 0.00024 -0.00208
Ga20 -0.00212 -0.00001 -0.00031
Ga21 -0.00045 0.00063 -0.00013
Ga22 0.00037 0.00031 -0.00061
Ga23 -0.00025 -0.00017 -0.00059
Ga24 -0.00031 0.00003 0.00069
Ga25 -0.00235 -0.00030 -0.01258
Ga26 0.00302 -0.00030 -0.00299
Ba1 -0.00022 -0.00029 0.00016
Ba2 0.00102 -0.00021 -0.01046
Ba3 0.00016 -0.00051 -0.00033
Ba4 -0.00453 0.00039 0.05005
Ba5 -0.00010 -0.00014 0.00066
Ba6 0.00054 0.00002 -0.00217
Ta1 -0.00043 0.00028 0.00076
Ta2 -0.00092 -0.00023 0.00077
Ta3 0.00112 0.00047 -0.00054
Ta4 -0.00002 -0.00019 -0.00058
Ta5 0.00007 -0.00030 -0.00107
Ta6 0.00181 -0.00045 0.00095
Ta7 -0.00002 0.00056 0.00129
Ta8 0.00026 -0.00004 -0.00059

Ba5 moved by 0.01494 -0.00137 0.00001; energy -213836.173870
Ga1 0.00086 -0.00024 -0.00003
Ga2 -0.00016 0.00013 -0.00022
Ga3 0.00065 -0.00011 0.00115
Ga4 -0.00173 -0.00059 -0.00010
Ga5 -0.00008 -0.00009 0.00040
Ga6 0.00001 0.00023 -0.00033
Ga7 0.00062 -0.00059 -0.00014
Ga8 0.00280 -0.00036 -0.00009
Ga9 -0.00100 0.00015 0.00011
Ga10 -0.00011 0.00012 0.00029
Ga11 0.00050 -0.00007 -0.00491
Ga12 -0.00015 0.00001 0.00043
Ga13 -0.00011 0.00012 0.00057
Ga14 0.01330 -0.00129 -0.00426
Ga15 -0.00051 -0.00017 -0.00030
Ga16 -0.00225 0.00030 0.00007
Ga17 0.01162 -0.00042 -0.00750
Ga18 0.00044 -0.00019 0.00027
Ga19 -0.00302 0.00043 0.00047
Ga20 0.00593 -0.00079 0.00496
Ga21 -0.00051 0.00063 -0.00028
Ga22 -0.00011 0.00030 -0.00022
Ga23 0.00921 -0.00084 0.00865
Ga24 -0.00191 0.00006 0.00071
Ga25 0.00028 -0.00030 0.00017
Ga26 0.00127 -0.00042 -0.00147
Ba1 0.00202 -0.00047 0.00032
Ba2 0.00054 -0.00022 -0.00034
Ba3 0.00026 -0.00051 -0.00051
Ba4 -0.00116 0.00034 -0.00021
Ba5 -0.05133 0.00519 0.00172
Ba6 0.00012 0.00002 0.00000
Ta1 0.00056 0.00031 0.00116
Ta2 -0.00049 -0.00018 0.00078
Ta3 0.00979 0.00020 0.00338
Ta4 0.00061 -0.00017 -0.00137
Ta5 -0.00017 -0.00032 -0.00175
Ta6 0.00209 -0.00068 -0.00064
Ta7 0.00166 0.00051 0.00090
Ta8 -0.00032 -0.00004 -0.00182

Ba5 moved by -0.01494 0.00137 -0.00001; energy -213836.174107
Ga1 -0.00148 -0.00028 0.00058
Ga2 0.00004 0.00013 0.00012
Ga3 -0.00070 -0.00004 -0.00148
Ga4 0.00389 0.00078 0.00006
Ga5 0.00015 -0.00007 0.00050
Ga6 0.00003 0.00022 -0.00022
Ga7 0.00017 -0.00058 -0.00041
Ga8 -0.00258 -0.00020 -0.00029
Ga9 0.00225 -0.00002 0.00013
Ga10 0.00011 0.00014 0.00113
Ga11 0.00123 0.00195 0.00460
Ga12 0.00002 0.00001 0.00014
Ga13 -0.00001 0.00013 0.00048
Ga14 -0.01356 0.00048 0.00326
Ga15 -0.00020 -0.00017 -0.00058
Ga16 0.00119 0.00033 -0.00003
Ga17 -0.01092 0.00080 0.00629
Ga18 0.00022 -0.00019 0.00048
Ga19 0.00211 0.00006 -0.00063
Ga20 -0.00830 0.00084 -0.00609
Ga21 -0.00036 0.00062 -0.00040
Ga22 0.00006 0.00031 -0.00005
Ga23 -0.00924 0.00045 -0.00910
Ga24 0.00119 0.00000 0.00102
Ga25 -0.00010 -0.00031 -0.00006
Ga26 -0.00167 -0.00019 0.00164
Ba1 -0.00349 -0.00010 0.00082
Ba2 -0.00020 -0.00018 -0.00028
Ba3 -0.00001 -0.00049 -0.00038
Ba4 0.00056 0.00046 -0.00023
Ba5 0.05195 -0.00549 -0.00184
Ba6 0.00051 0.00003 -0.00004
Ta1 -0.00051 0.00026 0.00077
Ta2 -0.00137 -0.00026 0.00037
Ta3 -0.00834 0.00074 -0.00291
Ta4 -0.00048 -0.00021 -0.00041
Ta5 0.00008 -0.00025 -0.00061
Ta6 -0.00052 -0.00023 0.00165
Ta7 -0.00287 0.00058 0.00144
Ta8 0.00117 -0.00004 0.00054

Ba5 moved by -0.00096 0.00000 0.01497; energy -213836.173916
Ga1 -0.00206 -0.00026 0.00413
Ga2 0.00003 0.00013 -0.00002
Ga3 0.00043 -0.00008 0.00044
Ga4 -0.00054 0.00009 0.01683
Ga5 0.00020 -0.00008 0.00034
Ga6 -0.00008 0.00023 -0.00019
Ga7 0.00073 -0.00059 -0.00052
Ga8 0.00097 -0.00028 -0.00228
Ga9 -0.00088 0.00007 0.00044
Ga10 -0.00026 0.00013 0.00084
Ga11 0.00085 0.00094 0.01577
Ga12 -0.00007 0.00001 0.00032
Ga13 -0.00011 0.00012 0.00056
Ga14 -0.00847 -0.00045 -0.00114
Ga15 -0.00045 -0.00018 -0.00053
Ga16 -0.00009 0.00032 -0.00037
Ga17 -0.00664 0.00022 0.00091
Ga18 0.00006 -0.00019 0.00030
Ga19 0.00012 0.00025 0.00015
Ga20 0.00187 0.00000 0.00183
Ga21 -0.00054 0.00063 -0.00043
Ga22 0.00000 0.00031 -0.00005
Ga23 0.00737 -0.00018 0.00151
Ga24 -0.00021 0.00003 0.00048
Ga25 -0.00022 -0.00031 0.00009
Ga26 -0.00139 -0.00031 0.00044
Ba1 -0.00096 -0.00029 0.00753
Ba2 0.00056 -0.00020 0.00014
Ba3 0.00015 -0.00050 -0.00045
Ba4 -0.00003 0.00040 -0.00092
Ba5 0.00511 -0.00013 -0.05423
Ba6 0.00016 0.00003 -0.00004
Ta1 0.00000 0.00028 0.00101
Ta2 -0.00126 -0.00022 0.00102
Ta3 0.00115 0.00046 0.00100
Ta4 0.00118 -0.00020 -0.00025
Ta5 0.00017 -0.00029 -0.00136
Ta6 0.00347 -0.00046 0.00438
Ta7 -0.00086 0.00056 0.00286
Ta8 0.00053 -0.00004 -0.00049

Ba5 moved by 0.00096 0.00000 -0.01497; energy -213836.174022
Ga1 0.00147 -0.00026 -0.00359
Ga2 -0.00016 0.00013 -0.00008
Ga3 -0.00049 -0.00008 -0.00081
Ga4 0.00259 0.00009 -0.01637
Ga5 -0.00014 -0.00008 0.00056
Ga6 0.00012 0.00021 -0.00036
Ga7 0.00006 -0.00058 -0.00002
Ga8 -0.00068 -0.00028 0.00183
Ga9 0.00211 0.00007 -0.00018
Ga10 0.00024 0.00012 0.00057
Ga11 0.00089 0.00094 -0.01670
Ga12 -0.00007 0.00001 0.00025
Ga13 -0.00001 0.00014 0.00048
Ga14 0.00854 -0.00044 -0.00007
Ga15 -0.00026 -0.00016 -0.00036
Ga16 -0.00093 0.00031 0.00045
Ga17 0.00705 0.00021 -0.00194
Ga18 0.00061 -0.00019 0.00045
Ga19 -0.00103 0.00024 -0.00034
Ga20 -0.00403 0.00000 -0.00276
Ga21 -0.00033 0.00062 -0.00025
Ga22 -0.00004 0.00030 -0.00021
Ga23 -0.00756 -0.00016 -0.00218
Ga24 -0.00054 0.00004 0.00126
Ga25 0.00039 -0.00031 0.00002
Ga26 0.00100 -0.00030 -0.00022
Ba1 -0.00051 -0.00028 -0.00636
Ba2 -0.00024 -0.00020 -0.00076
Ba3 0.00009 -0.00050 -0.00044
Ba4 -0.00056 0.00040 0.00050
Ba5 -0.00519 -0.00012 0.05426
Ba6 0.00047 0.00002 0.00001
Ta1 0.00006 0.00029 0.00092
Ta2 -0.00059 -0.00021 0.00017
Ta3 0.00077 0.00046 -0.00053
Ta4 -0.00105 -0.00018 -0.00152
Ta5 -0.00025 -0.00029 -0.00099
Ta6 -0.00189 -0.00046 -0.00333
Ta7 -0.00030 0.00053 -0.00055
Ta8 0.00036 -0.00005 -0.00079

Ba6 moved by 0.01494 -0.00137 0.00001; energy -213836.173944
Ga1 -0.00007 -0.00026 0.00025
Ga2 0.00450 0.00013 0.00909
Ga3 -0.00029 -0.00007 -0.00017
Ga4 0.00109 0.00008 -0.00003
Ga5 0.00092 0.00004 -0.00017
Ga6 0.01320 -0.00112 0.00964
Ga7 0.00272 -0.00032 -0.00152
Ga8 0.00006 -0.00028 -0.00011
Ga9 0.00083 0.00007 0.00011
Ga10 0.00070 0.00011 0.00103
Ga11 0.00070 0.00095 0.00003
Ga12 0.00604 0.00009 -0.01038
Ga13 0.01783 -0.00232 -0.01284
Ga14 0.00022 -0.00046 -0.00062
Ga15 -0.00306 -0.00083 -0.00209
Ga16 -0.00043 0.00031 -0.00005
Ga17 0.00007 0.00022 -0.00061
Ga18 0.01132 -0.00117 -0.00414
Ga19 -0.00042 0.00024 -0.00017
Ga20 -0.00074 0.00000 -0.00036
Ga21 -0.00064 0.00056 -0.00070
Ga22 -0.00231 -0.00028 -0.00139
Ga23 -0.00025 -0.00017 -0.00027
Ga24 -0.00044 0.00002 0.00096
Ga25 0.00908 -0.00107 0.00516
Ga26 -0.00005 -0.00030 0.00006
Ba1 -0.00087 -0.00028 0.00054
Ba2 0.00499 -0.00031 0.00018
Ba3 0.00167 -0.00066 -0.00115
Ba4 0.00188 0.00031 -0.00030
Ba5 -0.00023 -0.00013 -0.00023
Ba6 -0.06952 0.00696 0.00575
Ta1 0.00257 0.00016 -0.00082
Ta2 -0.00162 -0.00019 0.00222
Ta3 0.00051 0.00043 0.00009
Ta4 0.00196 -0.00020 -0.00163
Ta5 -0.00061 -0.00034 0.00246
Ta6 0.00097 -0.00045 0.00036
Ta7 -0.00237 0.00055 0.00173
Ta8 0.00009 -0.00002 0.00007

Ba6 moved by -0.01494 0.00137 -0.00001; energy -213836.173761
Ga1 -0.00051 -0.00025 0.00026
Ga2 -0.00468 0.00012 -0.00938
Ga3 0.00023 -0.00008 -0.00019
Ga4 0.00107 0.00010 0.00006
Ga5 -0.00070 -0.00020 0.00109
Ga6 -0.01288 0.00148 -0.00994
Ga7 -0.00171 -0.00085 0.00090
Ga8 0.00018 -0.00029 -0.00027
Ga9 0.00040 0.00007 0.00014
Ga10 -0.00073 0.00014 0.00037
Ga11 0.00107 0.00093 -0.00040
Ga12 -0.00630 -0.00009 0.01120
Ga13 -0.01764 0.00243 0.01353
Ga14 -0.00012 -0.00042 -0.00054
Ga15 0.00235 0.00049 0.00132
Ga16 -0.00064 0.00032 0.00011
Ga17 0.00031 0.00022 -0.00048
Ga18 -0.01089 0.00087 0.00510
Ga19 -0.00048 0.00024 -0.00002
Ga20 -0.00135 0.00000 -0.00058
Ga21 -0.00025 0.00068 0.00001
Ga22 0.00229 0.00091 0.00100
Ga23 -0.00001 -0.00017 -0.00034
Ga24 -0.00030 0.00005 0.00079
Ga25 -0.00905 0.00051 -0.00524
Ga26 -0.00035 -0.00031 0.00015
Ba1 -0.00064 -0.00029 0.00060
Ba2 -0.00482 -0.00009 -0.00082
Ba3 -0.00144 -0.00035 0.00024
Ba4 -0.00248 0.00050 -0.00012
Ba5 0.00016 -0.00012 0.00010
Ba6 0.06985 -0.00680 -0.00576
Ta1 -0.00247 0.00040 0.00273
Ta2 -0.00017 -0.00025 -0.00101
Ta3 0.00129 0.00049 0.00037
Ta4 -0.00181 -0.00019 -0.00016
Ta5 0.00043 -0.00024 -0.00476
Ta6 0.00067 -0.00047 0.00068
Ta7 0.00127 0.00054 0.00057
Ta8 0.00082 -0.00006 -0.00134

Ba6 moved by -0.00096 0.00000 0.01497; energy -213836.173768
Ga1 -0.00043 -0.00025 0.00024
Ga2 0.00330 0.00013 0.01319
Ga3 0.00019 -0.00008 -0.00011
Ga4 0.00107 0.00009 0.00010
Ga5 0.00037 -0.00009 0.00078
Ga6 0.01150 0.00022 0.00145
Ga7 0.00074 -0.00059 0.00064
Ga8 0.00024 -0.00029 -0.00028
Ga9 0.00064 0.00006 0.00001
Ga10 0.00019 0.00013 0.00091
Ga11 0.00090 0.00094 -0.00031
Ga12 -0.00795 0.00001 0.01534
Ga13 -0.01505 0.00014 0.00420
Ga14 0.00004 -0.00044 -0.00059
Ga15 0.00151 -0.00017 0.01459
Ga16 -0.00045 0.00032 0.00001
Ga17 0.00014 0.00020 -0.00064
Ga18 -0.00336 -0.00019 0.00086
Ga19 -0.00044 0.00024 -0.00011
Ga20 -0.00113 0.00001 -0.00047
Ga21 -0.00078 0.00062 0.00012
Ga22 -0.00413 0.00031 0.01647
Ga23 -0.00012 -0.00016 -0.00034
Ga24 -0.00043 0.00003 0.00069
Ga25 0.00372 -0.00031 0.00096
Ga26 -0.00025 -0.00031 0.00021
Ba1 -0.00087 -0.00028 0.00067
Ba2 -0.00031 -0.00020 -0.00023
Ba3 -0.00048 -0.00050 0.01241
Ba4 -0.00021 0.00041 0.00196
Ba5 -0.00001 -0.00012 -0.00008
Ba6 0.01083 0.00003 -0.08373
Ta1 0.00092 0.00030 0.00170
Ta2 -0.00071 -0.00021 0.00106
Ta3 0.00110 0.00045 0.00032
Ta4 -0.00071 -0.00019 -0.00090
Ta5 -0.00037 -0.00030 -0.00217
Ta6 0.00107 -0.00045 0.00054
Ta7 -0.00079 0.00053 0.00127
Ta8 0.00053 -0.00005 -0.00074

Ba6 moved by 0.00096 0.00000 -0.01497; energy -213836.173722
Ga1 -0.00016 -0.00027 0.00027
Ga2 -0.00368 0.00013 -0.01373
Ga3 -0.00025 -0.00007 -0.00026
Ga4 0.00110 0.00009 -0.00007
Ga5 -0.00026 -0.00007 0.00013
Ga6 -0.01131 0.00022 -0.00208
Ga7 0.00009 -0.00058 -0.00124
Ga8 0.00000 -0.00027 -0.00010
Ga9 0.00058 0.00007 0.00023
Ga10 -0.00022 0.00013 0.00050
Ga11 0.00087 0.00094 -0.00006
Ga12 0.00743 0.00001 -0.01440
Ga13 0.01508 0.00012 -0.00309
Ga14 0.00005 -0.00044 -0.00056
Ga15 -0.00229 -0.00017 -0.01594
Ga16 -0.00062 0.00032 0.00005
Ga17 0.00024 0.00024 -0.00045
Ga18 0.00403 -0.00018 -0.00014
Ga19 -0.00047 0.00024 -0.00007
Ga20 -0.00097 -0.00001 -0.00046
Ga21 -0.00007 0.00062 -0.00080
Ga22 0.00390 0.00030 -0.01624
Ga23 -0.00013 -0.00018 -0.00027
Ga24 -0.00032 0.00003 0.00106
Ga25 -0.00349 -0.00030 -0.00082
Ga26 -0.00015 -0.00030 0.00001
Ba1 -0.00063 -0.00029 0.00048
Ba2 0.00064 -0.00020 -0.00039
Ba3 0.00076 -0.00050 -0.01328
Ba4 -0.00039 0.00039 -0.00239
Ba5 -0.00007 -0.00014 -0.00005
Ba6 -0.00980 0.00002 0.08376
Ta1 -0.00087 0.00027 0.00025
Ta2 -0.00112 -0.00022 0.00014
Ta3 0.00073 0.00047 0.00015
Ta4 0.00080 -0.00019 -0.00087
Ta5 0.00031 -0.00028 -0.00020
Ta6 0.00058 -0.00047 0.00051
Ta7 -0.00031 0.00056 0.00100
Ta8 0.00039 -0.00004 -0.00056

Ta1 moved by 0.01494 -0.00137 0.00001; energy -213836.173208
Ga1 -0.00014 -0.00029 0.00400
Ga2 0.00065 0.00015 0.00110
Ga3 -0.00021 -0.00008 0.00049
Ga4 0.00102 0.00011 0.00055
Ga5 0.00611 -0.00586 0.00889
Ga6 0.01781 0.00036 -0.00153
Ga7 -0.00002 -0.00023 -0.00038
Ga8 0.00029 -0.00032 0.00022
Ga9 0.00080 0.00007 -0.00027
Ga10 0.03205 -0.00593 0.01293
Ga11 0.00059 0.00094 0.00002
Ga12 0.00110 -0.00006 0.00038
Ga13 -0.00078 -0.00007 -0.00077
Ga14 -0.00169 -0.00056 -0.00083
Ga15 -0.00049 -0.00017 0.00020
Ga16 0.00224 0.00061 -0.00116
Ga17 -0.00003 0.00018 -0.00057
Ga18 0.00145 -0.00017 -0.00008
Ga19 -0.00014 0.00024 0.00014
Ga20 -0.00267 0.00006 -0.00251
Ga21 0.00684 0.00024 -0.00668
Ga22 0.00202 0.00025 0.00242
Ga23 0.00035 -0.00015 -0.00063
Ga24 -0.00051 0.00005 -0.00276
Ga25 -0.00110 -0.00032 -0.00081
Ga26 -0.00024 -0.00030 -0.00030
Ba1 -0.00076 -0.00030 0.00034
Ba2 0.00027 -0.00021 -0.00012
Ba3 0.00339 -0.00068 0.00011
Ba4 -0.00057 0.00042 0.00022
Ba5 0.00050 -0.00011 -0.00004
Ba6 0.00282 -0.00011 0.00105
Ta1 -0.14699 0.01609 0.00043
Ta2 -0.00186 -0.00097 -0.00657
Ta3 -0.00201 0.00033 0.00406
Ta4 0.01095 -0.00255 -0.00805
Ta5 0.00834 -0.00052 0.00013
Ta6 0.01679 -0.00080 0.00139
Ta7 0.03893 0.00068 -0.01063
Ta8 0.00491 -0.00002 0.00561

Ta1 moved by -0.01494 0.00137 -0.00001; energy -213836.173340
Ga1 -0.00038 -0.00023 -0.00342
Ga2 -0.00077 0.00011 -0.00121
Ga3 0.00013 -0.00007 -0.00087
Ga4 0.00113 0.00007 -0.00055
Ga5 -0.00613 0.00599 -0.00858
Ga6 -0.01907 0.00009 0.00043
Ga7 0.00083 -0.00095 -0.00028
Ga8 -0.00007 -0.00025 -0.00061
Ga9 0.00042 0.00007 0.00051
Ga10 -0.03140 0.00574 -0.01125
Ga11 0.00115 0.00095 -0.00037
Ga12 -0.00122 0.00007 0.00019
Ga13 0.00062 0.00033 0.00163
Ga14 0.00179 -0.00032 -0.00044
Ga15 -0.00019 -0.00017 -0.00110
Ga16 -0.00310 0.00004 0.00105
Ga17 0.00042 0.00025 -0.00053
Ga18 -0.00079 -0.00020 0.00081
Ga19 -0.00077 0.00024 -0.00031
Ga20 0.00061 -0.00005 0.00163
Ga21 -0.00756 0.00099 0.00612
Ga22 -0.00219 0.00036 -0.00270
Ga23 -0.00056 -0.00019 0.00002
Ga24 -0.00009 0.00001 0.00442
Ga25 0.00125 -0.00029 0.00090
Ga26 -0.00015 -0.00030 0.00052
Ba1 -0.00074 -0.00027 0.00080
Ba2 0.00002 -0.00019 -0.00052
Ba3 -0.00351 -0.00029 -0.00096
Ba4 -0.00003 0.00039 -0.00065
Ba5 -0.00058 -0.00015 -0.00006
Ba6 -0.00222 0.00016 -0.00106
Ta1 0.14514 -0.01532 0.00247
Ta2 -0.00024 0.00052 0.00799
Ta3 0.00394 0.00059 -0.00355
Ta4 -0.01092 0.00211 0.00636
Ta5 -0.00883 -0.00005 -0.00187
Ta6 -0.01478 -0.00015 -0.00018
Ta7 -0.03718 0.00044 0.01192
Ta8 -0.00399 -0.00007 -0.00675

Ta1 moved by -0.00096 0.00000 0.01497; energy -213836.173009
Ga1 -0.00155 -0.00024 0.00097
Ga2 -0.00020 0.00014 -0.00015
Ga3 0.00030 -0.00009 -0.00022
Ga4 0.00118 0.00009 0.00036
Ga5 0.01304 -0.00008 0.02163
Ga6 0.00142 0.00020 0.00411
Ga7 0.00472 -0.00061 0.00511
Ga8 -0.00116 -0.00029 -0.00137
Ga9 0.00056 0.00007 0.00044
Ga10 0.00684 0.00013 -0.00123
Ga11 0.00066 0.00094 -0.00038
Ga12 -0.00019 0.00001 0.00033
Ga13 0.00399 0.00012 0.00704
Ga14 -0.00032 -0.00044 -0.00078
Ga15 -0.00168 -0.00018 -0.00063
Ga16 -0.00088 0.00032 0.00224
Ga17 0.00020 0.00021 -0.00056
Ga18 -0.00002 -0.00018 0.00044
Ga19 -0.00078 0.00024 -0.00030
Ga20 -0.00072 0.00000 -0.00106
Ga21 -0.02403 0.00065 0.07293
Ga22 0.00167 0.00030 -0.00044
Ga23 -0.00065 -0.00017 -0.00074
Ga24 -0.00164 0.00003 0.00175
Ga25 0.00019 -0.00030 0.00028
Ga26 -0.00045 -0.00031 -0.00004
Ba1 -0.00043 -0.00030 0.00072
Ba2 0.00016 -0.00019 -0.00017
Ba3 -0.00029 -0.00050 0.00351
Ba4 -0.00023 0.00039 -0.00004
Ba5 0.00013 -0.00011 0.00001
Ba6 -0.00165 0.00005 0.00050
Ta1 0.00914 0.00028 -0.18136
Ta2 -0.00722 -0.00022 -0.00421
Ta3 -0.00250 0.00047 -0.00039
Ta4 -0.00993 -0.00022 0.02283
Ta5 0.00259 -0.00026 0.03246
Ta6 0.00325 -0.00046 0.00051
Ta7 -0.00282 0.00056 0.00910
Ta8 0.00934 -0.00004 0.00678

Ta1 moved by 0.00096 0.00000 -0.01497; energy -213836.173014
Ga1 0.00096 -0.00027 -0.00040
Ga2 0.00011 0.00012 0.00007
Ga3 -0.00032 -0.00007 -0.00015
Ga4 0.00097 0.00009 -0.00038
Ga5 -0.01358 -0.00008 -0.02075
Ga6 -0.00106 0.00025 -0.00447
Ga7 -0.00417 -0.00056 -0.00585
Ga8 0.00135 -0.00027 0.00095
Ga9 0.00065 0.00007 -0.00019
Ga10 -0.00691 0.00013 0.00258
Ga11 0.00106 0.00094 0.00002
Ga12 0.00009 0.00001 0.00021
Ga13 -0.00393 0.00013 -0.00602
Ga14 0.00044 -0.00044 -0.00038
Ga15 0.00099 -0.00016 -0.00024
Ga16 0.00000 0.00032 -0.00223
Ga17 0.00021 0.00022 -0.00052
Ga18 0.00069 -0.00019 0.00028
Ga19 -0.00015 0.00024 0.00011
Ga20 -0.00135 -0.00001 0.00013
Ga21 0.02211 0.00059 -0.06915
Ga22 -0.00170 0.00031 0.00021
Ga23 0.00039 -0.00017 0.00014
Ga24 0.00094 0.00004 -0.00008
Ga25 -0.00004 -0.00031 -0.00016
Ga26 0.00004 -0.00030 0.00025
Ba1 -0.00107 -0.00027 0.00040
Ba2 0.00016 -0.00020 -0.00045
Ba3 0.00036 -0.00051 -0.00424
Ba4 -0.00042 0.00041 -0.00041
Ba5 -0.00020 -0.00015 -0.00010
Ba6 0.00222 0.00000 -0.00059
Ta1 -0.00792 0.00029 0.18363
Ta2 0.00502 -0.00021 0.00570
Ta3 0.00453 0.00046 0.00090
Ta4 0.01022 -0.00016 -0.02498
Ta5 -0.00316 -0.00032 -0.03891
Ta6 -0.00147 -0.00046 0.00060
Ta7 0.00253 0.00053 -0.00723
Ta8 -0.00861 -0.00004 -0.00830

Ta2 moved by 0.01494 -0.00137 0.00001; energy -213836.172932
Ga1 0.00139 -0.00026 0.00097
Ga2 0.00101 0.00013 0.00064
Ga3 0.00142 -0.00010 0.00015
Ga4 0.00106 0.00012 0.00100
Ga5 -0.00188 -0.00003 0.00212
Ga6 0.00107 0.00026 0.00028
Ga7 0.03950 -0.00028 -0.01038
Ga8 0.00006 -0.00026 -0.00013
Ga9 -0.00014 0.00010 0.00051
Ga10 0.00544 0.00018 -0.02123
Ga11 0.00158 0.00093 -0.00113
Ga12 0.00105 0.00001 -0.00018
Ga13 0.00153 0.00020 -0.00367
Ga14 0.00087 -0.00038 0.00250
Ga15 0.00097 -0.00028 -0.00231
Ga16 -0.00090 0.00045 0.00495
Ga17 -0.00011 0.00021 -0.00032
Ga18 -0.00022 -0.00017 -0.00089
Ga19 -0.00077 0.00026 -0.00043
Ga20 0.00180 -0.00010 -0.00239
Ga21 0.01981 -0.00446 0.00690
Ga22 0.00006 0.00029 -0.00083
Ga23 -0.00048 -0.00018 -0.00081
Ga24 0.00911 -0.00451 0.01526
Ga25 -0.00071 -0.00030 0.00127
Ga26 -0.00040 -0.00032 -0.00031
Ba1 -0.00156 -0.00027 0.00004
Ba2 0.00109 -0.00021 -0.00014
Ba3 -0.00048 -0.00049 -0.00326
Ba4 -0.00131 0.00038 -0.00027
Ba5 0.00044 -0.00009 -0.00039
Ba6 -0.00046 0.00002 0.00013
Ta1 -0.00075 -0.00045 -0.00515
Ta2 -0.18012 0.01619 0.02421
Ta3 0.03401 0.00111 0.00228
Ta4 0.00773 -0.00160 0.01336
Ta5 0.01344 -0.00114 -0.00569
Ta6 0.00569 -0.00209 -0.00233
Ta7 0.00689 0.00085 -0.00855
Ta8 0.03326 -0.00373 -0.00576

Ta2 moved by -0.01494 0.00137 -0.00001; energy -213836.173116
Ga1 -0.00201 -0.00025 -0.00023
Ga2 -0.00111 0.00013 -0.00073
Ga3 -0.00153 -0.00005 -0.00049
Ga4 0.00111 0.00006 -0.00097
Ga5 0.00191 -0.00014 -0.00119
Ga6 -0.00101 0.00018 -0.00091
Ga7 -0.04081 -0.00094 0.01095
Ga8 0.00004 -0.00030 -0.00033
Ga9 0.00134 0.00004 -0.00027
Ga10 -0.00566 0.00007 0.02208
Ga11 0.00012 0.00095 0.00088
Ga12 -0.00113 0.00001 0.00075
Ga13 -0.00170 0.00006 0.00474
Ga14 -0.00087 -0.00050 -0.00359
Ga15 -0.00169 -0.00006 0.00141
Ga16 -0.00011 0.00019 -0.00477
Ga17 0.00048 0.00023 -0.00079
Ga18 0.00084 -0.00020 0.00160
Ga19 -0.00016 0.00022 0.00024
Ga20 -0.00372 0.00010 0.00124
Ga21 -0.02128 0.00617 -0.00798
Ga22 -0.00010 0.00032 0.00059
Ga23 0.00028 -0.00017 0.00016
Ga24 -0.00987 0.00434 -0.01360
Ga25 0.00087 -0.00031 -0.00113
Ga26 0.00007 -0.00029 0.00052
Ba1 0.00008 -0.00030 0.00107
Ba2 -0.00076 -0.00019 -0.00050
Ba3 0.00033 -0.00051 0.00226
Ba4 0.00067 0.00042 -0.00014
Ba5 -0.00044 -0.00016 0.00022
Ba6 0.00099 0.00003 -0.00019
Ta1 0.00088 0.00106 0.00718
Ta2 0.17878 -0.01659 -0.02411
Ta3 -0.03001 -0.00024 -0.00100
Ta4 -0.00766 0.00126 -0.01526
Ta5 -0.01395 0.00057 0.00413
Ta6 -0.00382 0.00113 0.00331
Ta7 -0.00789 0.00025 0.01101
Ta8 -0.03149 0.00339 0.00384

Ta2 moved by -0.00096 0.00000 0.01497; energy -213836.172986
Ga1 -0.00257 -0.00024 0.00235
Ga2 -0.00040 0.00014 0.00001
Ga3 0.00007 -0.00007 0.00004
Ga4 0.00174 0.00008 0.00056
Ga5 -0.00210 -0.00008 0.00452
Ga6 -0.00214 0.00022 -0.00223
Ga7 -0.01415 -0.00059 0.00309
Ga8 0.00068 -0.00028 -0.00118
Ga9 0.00060 0.00007 0.00025
Ga10 -0.01608 0.00013 0.06793
Ga11 0.00156 0.00095 -0.00243
Ga12 -0.00059 0.00001 0.00084
Ga13 0.00009 0.00013 0.00050
Ga14 -0.00049 -0.00043 -0.00006
Ga15 -0.00075 -0.00018 -0.00080
Ga16 -0.00281 0.00031 0.00021
Ga17 -0.00013 0.00020 -0.00021
Ga18 0.00121 -0.00019 0.00125
Ga19 -0.00031 0.00025 0.00006
Ga20 -0.00275 -0.00002 -0.00213
Ga21 0.00204 0.00062 -0.00148
Ga22 0.00033 0.00030 0.00006
Ga23 -0.00027 -0.00016 0.00006
Ga24 0.01370 0.00004 0.01823
Ga25 -0.00050 -0.00031 -0.00075
Ga26 -0.00072 -0.00030 -0.00021
Ba1 -0.00003 -0.00029 0.00023
Ba2 -0.00029 -0.00019 -0.00027
Ba3 0.00224 -0.00049 0.00079
Ba4 0.00020 0.00038 -0.00035
Ba5 0.00014 -0.00013 0.00039
Ba6 0.00196 0.00003 0.00052
Ta1 -0.00725 0.00030 -0.00420
Ta2 0.03384 -0.00019 -0.18276
Ta3 0.01617 0.00045 0.00670
Ta4 -0.00561 -0.00015 0.04914
Ta5 0.00016 -0.00031 0.00156
Ta6 -0.00143 -0.00047 0.00128
Ta7 0.00229 0.00049 0.01686
Ta8 -0.01766 -0.00004 0.02165

Ta2 moved by 0.00096 0.00000 -0.01497; energy -213836.172995
Ga1 0.00201 -0.00027 -0.00180
Ga2 0.00032 0.00012 -0.00008
Ga3 -0.00014 -0.00008 -0.00040
Ga4 0.00041 0.00011 -0.00058
Ga5 0.00197 -0.00008 -0.00346
Ga6 0.00215 0.00023 0.00169
Ga7 0.01450 -0.00058 -0.00357
Ga8 -0.00046 -0.00029 0.00075
Ga9 0.00063 0.00007 -0.00002
Ga10 0.01716 0.00013 -0.07062
Ga11 0.00015 0.00093 0.00214
Ga12 0.00050 0.00001 -0.00029
Ga13 -0.00017 0.00012 0.00054
Ga14 0.00062 -0.00045 -0.00108
Ga15 0.00003 -0.00017 -0.00013
Ga16 0.00182 0.00032 -0.00011
Ga17 0.00053 0.00023 -0.00090
Ga18 -0.00057 -0.00019 -0.00054
Ga19 -0.00060 0.00024 -0.00023
Ga20 0.00083 0.00001 0.00114
Ga21 -0.00258 0.00062 0.00071
Ga22 -0.00034 0.00031 -0.00033
Ga23 0.00004 -0.00018 -0.00068
Ga24 -0.01381 0.00003 -0.01610
Ga25 0.00066 -0.00030 0.00090
Ga26 0.00035 -0.00031 0.00044
Ba1 -0.00150 -0.00029 0.00093
Ba2 0.00061 -0.00021 -0.00036
Ba3 -0.00218 -0.00051 -0.00187
Ba4 -0.00085 0.00042 -0.00008
Ba5 -0.00021 -0.00012 -0.00053
Ba6 -0.00137 0.00002 -0.00059
Ta1 0.00723 0.00027 0.00587
Ta2 -0.03798 -0.00024 0.18458
Ta3 -0.01381 0.00048 -0.00576
Ta4 0.00580 -0.00023 -0.04809
Ta5 -0.00043 -0.00027 -0.00345
Ta6 0.00269 -0.00046 -0.00006
Ta7 -0.00304 0.00060 -0.01432
Ta8 0.01901 -0.00004 -0.02367

Ta3 moved by 0.01494 -0.00137 0.00001; energy -213836.173446
Ga1 -0.00053 -0.00012 -0.00203
Ga2 -0.00005 0.00014 -0.00007
Ga3 0.00072 -0.00004 -0.00118
Ga4 0.00068 0.00014 -0.00057
Ga5 -0.00217 -0.00008 0.00090
Ga6 -0.00074 0.00029 0.00028
Ga7 0.00090 -0.00048 -0.00406
Ga8 0.00265 -0.00046 -0.00194
Ga9 0.00100 0.00003 0.00038
Ga10 -0.00311 0.00025 0.00441
Ga11 0.00267 0.00081 -0.00132
Ga12 -0.00022 0.00000 0.00047
Ga13 0.00041 0.00010 -0.00039
Ga14 0.01169 -0.00236 0.00542
Ga15 -0.00128 -0.00014 -0.00064
Ga16 -0.00014 0.00079 0.00165
Ga17 0.00089 0.00024 0.00029
Ga18 0.00065 -0.00018 0.00121
Ga19 0.00029 0.00027 -0.00017
Ga20 0.01389 -0.00345 -0.01192
Ga21 -0.00255 0.00058 -0.00115
Ga22 0.00031 0.00028 0.00031
Ga23 -0.00041 -0.00020 -0.00001
Ga24 0.03416 -0.00532 -0.00299
Ga25 0.00009 -0.00032 -0.00085
Ga26 -0.00125 -0.00032 0.00069
Ba1 -0.00097 -0.00034 0.00041
Ba2 -0.00064 -0.00020 -0.00017
Ba3 0.00103 -0.00052 -0.00009
Ba4 0.00009 0.00041 -0.00042
Ba5 0.00921 -0.00039 0.00077
Ba6 -0.00009 0.00001 0.00013
Ta1 -0.00299 0.00017 -0.00280
Ta2 0.03005 0.00049 0.01703
Ta3 -0.13986 0.01332 -0.00299
Ta4 0.01182 -0.00031 -0.01047
Ta5 0.01787 -0.00053 0.00147
Ta6 0.00724 -0.00078 0.00045
Ta7 -0.00418 -0.00008 0.01276
Ta8 0.01285 -0.00170 -0.00282

Ta3 moved by -0.01494 0.00137 -0.00001; energy -213836.173174
Ga1 -0.00007 -0.00040 0.00249
Ga2 -0.00004 0.00012 0.00000
Ga3 -0.00081 -0.00011 0.00080
Ga4 0.00148 0.00004 0.00077
Ga5 0.00221 -0.00009 0.00007
Ga6 0.00079 0.00016 -0.00081
Ga7 -0.00015 -0.00070 0.00355
Ga8 -0.00242 -0.00011 0.00132
Ga9 0.00023 0.00011 -0.00017
Ga10 0.00315 0.00001 -0.00312
Ga11 -0.00082 0.00107 0.00069
Ga12 0.00013 0.00002 0.00009
Ga13 -0.00049 0.00015 0.00141
Ga14 -0.01120 0.00132 -0.00642
Ga15 0.00058 -0.00020 -0.00028
Ga16 -0.00083 -0.00014 -0.00201
Ga17 -0.00049 0.00020 -0.00128
Ga18 -0.00001 -0.00020 -0.00049
Ga19 -0.00120 0.00022 0.00001
Ga20 -0.01570 0.00324 0.01071
Ga21 0.00167 0.00065 0.00039
Ga22 -0.00033 0.00033 -0.00058
Ga23 0.00019 -0.00014 -0.00060
Ga24 -0.03544 0.00586 0.00462
Ga25 0.00003 -0.00029 0.00097
Ga26 0.00080 -0.00028 -0.00046
Ba1 -0.00045 -0.00024 0.00071
Ba2 0.00096 -0.00020 -0.00045
Ba3 -0.00082 -0.00048 -0.00084
Ba4 -0.00068 0.00039 -0.00004
Ba5 -0.00892 0.00013 -0.00077
Ba6 0.00069 0.00004 -0.00019
Ta1 0.00295 0.00043 0.00459
Ta2 -0.03396 -0.00093 -0.01703
Ta3 0.14372 -0.01253 0.00418
Ta4 -0.01240 -0.00006 0.00911
Ta5 -0.01837 -0.00003 -0.00352
Ta6 -0.00513 -0.00019 0.00114
Ta7 0.00321 0.00118 -0.01012
Ta8 -0.01205 0.00165 0.00158

Ta3 moved by -0.00096 0.00000 0.01497; energy -213836.173152
Ga1 -0.00269 -0.00026 -0.00100
Ga2 -0.00028 0.00013 -0.00022
Ga3 -0.00121 -0.00008 -0.00048
Ga4 -0.00089 0.00010 0.00194
Ga5 0.00200 -0.00009 -0.00113
Ga6 0.00046 0.00023 0.00014
Ga7 0.00000 -0.00058 0.00161
Ga8 -0.00503 -0.00029 0.00212
Ga9 0.00080 0.00007 0.00041
Ga10 0.00134 0.00013 -0.00049
Ga11 -0.00062 0.00095 0.00519
Ga12 -0.00030 0.00001 0.00031
Ga13 0.00093 0.00012 -0.00005
Ga14 0.00351 -0.00044 0.00676
Ga15 -0.00056 -0.00017 -0.00008
Ga16 0.01220 0.00031 0.07556
Ga17 -0.00076 0.00022 -0.00162
Ga18 0.00045 -0.00019 0.00036
Ga19 -0.00072 0.00025 -0.00055
Ga20 -0.01321 0.00001 0.01490
Ga21 0.00210 0.00062 0.00290
Ga22 -0.00005 0.00030 -0.00031
Ga23 0.00099 -0.00017 -0.00103
Ga24 -0.00533 0.00003 -0.00155
Ga25 0.00053 -0.00031 0.00007
Ga26 0.00092 -0.00032 0.00071
Ba1 -0.00175 -0.00028 0.00085
Ba2 0.00004 -0.00020 -0.00069
Ba3 -0.00063 -0.00051 -0.00007
Ba4 -0.00035 0.00043 0.00056
Ba5 0.00251 -0.00012 0.00086
Ba6 0.00019 0.00002 0.00003
Ta1 0.00392 0.00029 0.00079
Ta2 -0.00149 -0.00021 0.00570
Ta3 0.00583 0.00045 -0.17948
Ta4 -0.00385 -0.00020 0.00442
Ta5 -0.00695 -0.00027 -0.00356
Ta6 -0.00047 -0.00046 0.03711
Ta7 0.00148 0.00056 0.00857
Ta8 0.00696 -0.00006 0.02044

Ta3 moved by 0.00096 0.00000 -0.01497; energy -213836.172916
Ga1 0.00215 -0.00025 0.00142
Ga2 0.00017 0.00013 0.00013
Ga3 0.00115 -0.00007 0.00012
Ga4 0.00306 0.00008 -0.00184
Ga5 -0.00193 -0.00007 0.00212
Ga6 -0.00043 0.00022 -0.00073
Ga7 0.00077 -0.00059 -0.00222
Ga8 0.00522 -0.00028 -0.00274
Ga9 0.00043 0.00007 -0.00017
Ga10 -0.00141 0.00013 0.00182
Ga11 0.00230 0.00093 -0.00562
Ga12 0.00018 0.00001 0.00024
Ga13 -0.00105 0.00013 0.00110
Ga14 -0.00329 -0.00044 -0.00751
Ga15 -0.00015 -0.00017 -0.00081
Ga16 -0.01254 0.00032 -0.07143
Ga17 0.00117 0.00022 0.00059
Ga18 0.00020 -0.00018 0.00039
Ga19 -0.00022 0.00024 0.00037
Ga20 0.01144 -0.00001 -0.01584
Ga21 -0.00302 0.00062 -0.00359
Ga22 0.00002 0.00031 0.00004
Ga23 -0.00124 -0.00017 0.00040
Ga24 0.00485 0.00004 0.00326
Ga25 -0.00036 -0.00031 0.00005
Ga26 -0.00133 -0.00029 -0.00052
Ba1 0.00027 -0.00029 0.00029
Ba2 0.00028 -0.00020 0.00008
Ba3 0.00086 -0.00049 -0.00081
Ba4 -0.00025 0.00037 -0.00101
Ba5 -0.00263 -0.00013 -0.00097
Ba6 0.00042 0.00002 -0.00009
Ta1 -0.00410 0.00028 0.00111
Ta2 -0.00063 -0.00023 -0.00478
Ta3 -0.00552 0.00047 0.17854
Ta4 0.00412 -0.00018 -0.00626
Ta5 0.00682 -0.00031 0.00125
Ta6 0.00306 -0.00046 -0.03858
Ta7 -0.00254 0.00053 -0.00566
Ta8 -0.00631 -0.00003 -0.02212

Ta4 moved by 0.01494 -0.00137 0.00001; energy -213836.172716
Ga1 -0.00059 -0.00024 -0.00147
Ga2 -0.00005 0.00016 0.00023
Ga3 -0.00014 -0.00006 -0.00011
Ga4 0.00169 0.00003 -0.00001
Ga5 0.06483 -0.00009 -0.02132
Ga6 0.00249 0.00029 -0.00361
Ga7 0.00759 -0.00065 0.00751
Ga8 0.00085 -0.00032 -0.00079
Ga9 0.00068 0.00007 0.00002
Ga10 -0.00695 0.00013 0.00600
Ga11 0.00075 0.00090 -0.00051
Ga12 -0.00015 0.00003 0.00017
Ga13 0.00001 0.00013 0.00169
Ga14 0.00548 -0.00061 -0.00068
Ga15 -0.00073 -0.00011 -0.00035
Ga16 0.01173 -0.00013 0.00270
Ga17 0.00008 0.00019 -0.00084
Ga18 0.00055 -0.00021 0.00000
Ga19 -0.00032 0.00024 -0.00008
Ga20 -0.00243 -0.00001 -0.00092
Ga21 0.00342 0.00034 0.00330
Ga22 -0.00058 0.00033 0.00023
Ga23 -0.00014 -0.00017 -0.00007
Ga24 0.01035 -0.00501 -0.01977
Ga25 0.00001 -0.00032 0.00041
Ga26 -0.00004 -0.00031 0.00026
Ba1 -0.00063 -0.00030 0.00069
Ba2 0.00016 -0.00018 -0.00046
Ba3 0.00188 -0.00060 -0.00020
Ba4 0.00003 0.00041 -0.00011
Ba5 0.00050 -0.00011 0.00109
Ba6 0.00216 0.00002 -0.00064
Ta1 0.01096 -0.00204 -0.00852
Ta2 0.00655 -0.00170 -0.00437
Ta3 0.01348 0.00035 -0.00301
Ta4 -0.22884 0.01986 0.00933
Ta5 0.05453 -0.00640 0.01538
Ta6 0.00109 -0.00050 -0.00124
Ta7 0.03916 -0.00363 0.01564
Ta8 0.00058 0.00024 0.00441

Ta4 moved by -0.01494 0.00137 -0.00001; energy -213836.172559
Ga1 0.00005 -0.00028 0.00194
Ga2 -0.00007 0.00011 -0.00034
Ga3 0.00003 -0.00009 -0.00027
Ga4 0.00045 0.00015 0.00003
Ga5 -0.06800 -0.00006 0.02347
Ga6 -0.00272 0.00018 0.00319
Ga7 -0.00708 -0.00047 -0.00826
Ga8 -0.00066 -0.00024 0.00034
Ga9 0.00056 0.00007 0.00021
Ga10 0.00685 0.00013 -0.00456
Ga11 0.00098 0.00098 0.00018
Ga12 0.00001 -0.00001 0.00040
Ga13 -0.00007 0.00014 -0.00065
Ga14 -0.00511 -0.00029 -0.00054
Ga15 0.00001 -0.00023 -0.00050
Ga16 -0.01144 0.00073 -0.00245
Ga17 0.00030 0.00025 -0.00028
Ga18 0.00012 -0.00016 0.00073
Ga19 -0.00059 0.00024 -0.00010
Ga20 0.00040 0.00002 -0.00002
Ga21 -0.00420 0.00091 -0.00402
Ga22 0.00057 0.00029 -0.00053
Ga23 -0.00008 -0.00017 -0.00052
Ga24 -0.01107 0.00480 0.02115
Ga25 0.00017 -0.00029 -0.00030
Ga26 -0.00033 -0.00030 -0.00003
Ba1 -0.00086 -0.00027 0.00048
Ba2 0.00015 -0.00021 -0.00018
Ba3 -0.00169 -0.00041 -0.00073
Ba4 -0.00062 0.00039 -0.00031
Ba5 -0.00059 -0.00014 -0.00120
Ba6 -0.00160 0.00003 0.00062
Ta1 -0.01092 0.00259 0.01014
Ta2 -0.00886 0.00126 0.00596
Ta3 -0.01073 0.00052 0.00339
Ta4 0.23250 -0.02018 -0.01240
Ta5 -0.05702 0.00632 -0.01847
Ta6 0.00052 -0.00043 0.00209
Ta7 -0.03968 0.00443 -0.01204
Ta8 0.00033 -0.00032 -0.00562

Ta4 moved by -0.00096 0.00000 0.01497; energy -213836.172384
Ga1 -0.00080 -0.00026 0.00024
Ga2 -0.00005 0.00013 0.00034
Ga3 0.00033 -0.00007 -0.00010
Ga4 0.00131 0.00009 -0.00030
Ga5 -0.03182 -0.00009 0.00581
Ga6 0.00214 0.00023 0.00200
Ga7 0.00430 -0.00060 0.00445
Ga8 0.00182 -0.00028 -0.00036
Ga9 0.00029 0.00007 0.00007
Ga10 0.00505 0.00012 0.08050
Ga11 0.00066 0.00093 -0.00072
Ga12 0.00036 0.00001 0.00008
Ga13 -0.00018 0.00014 0.00071
Ga14 -0.00059 -0.00044 0.00062
Ga15 -0.00011 -0.00016 -0.00004
Ga16 0.00188 0.00030 -0.00098
Ga17 0.00026 0.00021 0.00029
Ga18 -0.00018 -0.00020 0.00017
Ga19 -0.00074 0.00025 -0.00010
Ga20 -0.00054 -0.00001 -0.00052
Ga21 0.00079 0.00064 0.00387
Ga22 0.00053 0.00031 -0.00037
Ga23 -0.00041 -0.00017 -0.00041
Ga24 -0.01846 0.00004 0.02316
Ga25 0.00005 -0.00031 0.00024
Ga26 -0.00044 -0.00030 -0.00003
Ba1 -0.00065 -0.00028 0.00019
Ba2 0.00011 -0.00020 -0.00012
Ba3 -0.00065 -0.00052 0.00067
Ba4 -0.00061 0.00040 -0.00055
Ba5 -0.00058 -0.00013 0.00046
Ba6 -0.00054 0.00002 -0.00003
Ta1 -0.00811 0.00028 0.02513
Ta2 0.01269 -0.00021 0.04912
Ta3 -0.00947 0.00045 0.00516
Ta4 0.02595 -0.00020 -0.28167
Ta5 0.01194 -0.00029 0.03239
Ta6 0.00291 -0.00043 0.00135
Ta7 0.01103 0.00055 0.02830
Ta8 -0.00948 -0.00006 0.02100

Ta4 moved by 0.00096 0.00000 -0.01497; energy -213836.172158
Ga1 0.00019 -0.00026 0.00026
Ga2 -0.00006 0.00013 -0.00046
Ga3 -0.00041 -0.00008 -0.00027
Ga4 0.00086 0.00009 0.00031
Ga5 0.03094 -0.00007 -0.00486
Ga6 -0.00222 0.00021 -0.00256
Ga7 -0.00380 -0.00057 -0.00517
Ga8 -0.00161 -0.00028 -0.00007
Ga9 0.00094 0.00007 0.00016
Ga10 -0.00475 0.00014 -0.07444
Ga11 0.00107 0.00095 0.00041
Ga12 -0.00051 0.00000 0.00050
Ga13 0.00012 0.00011 0.00034
Ga14 0.00066 -0.00044 -0.00172
Ga15 -0.00063 -0.00018 -0.00086
Ga16 -0.00256 0.00033 0.00103
Ga17 0.00013 0.00022 -0.00142
Ga18 0.00086 -0.00018 0.00059
Ga19 -0.00016 0.00024 -0.00008
Ga20 -0.00149 0.00001 -0.00048
Ga21 -0.00176 0.00060 -0.00461
Ga22 -0.00055 0.00030 0.00010
Ga23 0.00018 -0.00017 -0.00019
Ga24 0.01822 0.00002 -0.02168
Ga25 0.00011 -0.00030 -0.00014
Ga26 0.00006 -0.00030 0.00027
Ba1 -0.00087 -0.00030 0.00096
Ba2 0.00020 -0.00020 -0.00052
Ba3 0.00081 -0.00048 -0.00162
Ba4 0.00001 0.00041 0.00012
Ba5 0.00046 -0.00012 -0.00060
Ba6 0.00117 0.00003 0.00001
Ta1 0.00779 0.00029 -0.02297
Ta2 -0.01494 -0.00022 -0.05061
Ta3 0.01170 0.00048 -0.00465
Ta4 -0.02591 -0.00018 0.27616
Ta5 -0.01212 -0.00029 -0.03409
Ta6 -0.00159 -0.00050 -0.00044
Ta7 -0.01128 0.00053 -0.02439
Ta8 0.01075 -0.00003 -0.02232

Ta5 moved by 0.01494 -0.00137 0.00001; energy -213836.172497
Ga1 -0.00038 -0.00026 -0.00056
Ga2 0.00038 0.00005 -0.00154
Ga3 0.00074 -0.00006 -0.00022
Ga4 0.00137 0.00009 -0.00015
Ga5 -0.00144 -0.00346 -0.01062
Ga6 0.01827 0.00032 -0.01808
Ga7 0.01310 -0.01135 0.02250
Ga8 -0.00017 -0.00024 -0.00035
Ga9 0.00044 0.00005 0.00049
Ga10 -0.00040 0.00013 0.00115
Ga11 0.00120 0.00096 -0.00045
Ga12 -0.00128 0.00004 0.00170
Ga13 0.04483 0.00112 0.02605
Ga14 0.00112 -0.00039 0.00016
Ga15 -0.00327 -0.00028 -0.00296
Ga16 -0.00257 0.00040 -0.00028
Ga17 -0.00002 0.00026 -0.00029
Ga18 0.00178 -0.00023 0.00063
Ga19 -0.00059 0.00026 -0.00031
Ga20 0.00023 0.00004 -0.00038
Ga21 -0.00488 0.00120 -0.00136
Ga22 -0.00345 0.00020 0.00191
Ga23 -0.00067 -0.00017 -0.00033
Ga24 0.07079 0.00014 -0.01678
Ga25 0.00060 -0.00029 0.00066
Ga26 -0.00015 -0.00032 0.00000
Ba1 -0.00091 -0.00028 0.00041
Ba2 -0.00029 -0.00021 -0.00065
Ba3 -0.00186 -0.00075 -0.00445
Ba4 0.00020 0.00039 -0.00030
Ba5 -0.00016 -0.00016 0.00014
Ba6 -0.00022 -0.00002 -0.00036
Ta1 0.00872 0.00006 0.00429
Ta2 0.01261 -0.00110 0.00200
Ta3 0.01917 0.00021 -0.00551
Ta4 0.05721 -0.00678 0.01514
Ta5 -0.23795 0.02183 -0.01810
Ta6 0.00158 -0.00049 0.00190
Ta7 0.01074 -0.00073 0.01041
Ta8 -0.00443 -0.00018 -0.00554

Ta5 moved by -0.01494 0.00137 -0.00001; energy -213836.172717
Ga1 -0.00021 -0.00026 0.00112
Ga2 -0.00053 0.00022 0.00143
Ga3 -0.00084 -0.00009 -0.00016
Ga4 0.00078 0.00009 0.00018
Ga5 0.00143 0.00345 0.01141
Ga6 -0.01900 0.00013 0.01840
Ga7 -0.01179 0.01059 -0.02319
Ga8 0.00040 -0.00032 -0.00007
Ga9 0.00080 0.00009 -0.00027
Ga10 0.00045 0.00012 0.00037
Ga11 0.00055 0.00092 0.00010
Ga12 0.00114 -0.00002 -0.00113
Ga13 -0.04697 -0.00092 -0.02639
Ga14 -0.00105 -0.00049 -0.00138
Ga15 0.00246 -0.00007 0.00207
Ga16 0.00167 0.00023 0.00026
Ga17 0.00044 0.00017 -0.00082
Ga18 -0.00111 -0.00014 0.00013
Ga19 -0.00031 0.00023 0.00014
Ga20 -0.00239 -0.00004 -0.00053
Ga21 0.00400 0.00007 0.00061
Ga22 0.00348 0.00041 -0.00225
Ga23 0.00047 -0.00016 -0.00027
Ga24 -0.06734 -0.00001 0.01713
Ga25 -0.00038 -0.00032 -0.00057
Ga26 -0.00026 -0.00028 0.00024
Ba1 -0.00058 -0.00029 0.00073
Ba2 0.00056 -0.00019 0.00004
Ba3 0.00213 -0.00024 0.00346
Ba4 -0.00078 0.00041 -0.00014
Ba5 0.00009 -0.00010 -0.00026
Ba6 0.00081 0.00005 0.00039
Ta1 -0.00844 0.00051 -0.00258
Ta2 -0.01476 0.00068 -0.00035
Ta3 -0.01710 0.00069 0.00590
Ta4 -0.05434 0.00590 -0.01610
Ta5 0.23293 -0.02249 0.01687
Ta6 0.00001 -0.00045 -0.00074
Ta7 -0.01192 0.00182 -0.00810
Ta8 0.00550 0.00009 0.00430

Ta5 moved by -0.00096 0.00000 0.01497; energy -213836.173086
Ga1 -0.00057 -0.00027 -0.00132
Ga2 0.00011 0.00013 0.00039
Ga3 -0.00022 -0.00008 -0.00024
Ga4 0.00132 0.00009 0.00031
Ga5 -0.00059 -0.00008 0.01257
Ga6 -0.01440 0.00024 0.00933
Ga7 0.01627 -0.00058 0.00941
Ga8 -0.00042 -0.00027 -0.00087
Ga9 0.00077 0.00006 0.00010
Ga10 0.00148 0.00013 0.00347
Ga11 0.00111 0.00094 0.00005
Ga12 0.00018 0.00001 0.00016
Ga13 0.01946 0.00012 0.00214
Ga14 -0.00015 -0.00043 -0.00037
Ga15 -0.00144 -0.00017 -0.00135
Ga16 -0.00060 0.00032 -0.00093
Ga17 0.00013 0.00022 -0.00082
Ga18 -0.00018 -0.00018 -0.00057
Ga19 -0.00025 0.00024 -0.00016
Ga20 -0.00240 -0.00001 0.00042
Ga21 -0.00572 0.00061 0.04831
Ga22 0.00138 0.00030 0.00010
Ga23 -0.00007 -0.00016 0.00031
Ga24 -0.02576 0.00003 0.00467
Ga25 0.00078 -0.00031 0.00099
Ga26 0.00017 -0.00030 0.00028
Ba1 -0.00064 -0.00027 0.00042
Ba2 0.00031 -0.00019 -0.00009
Ba3 -0.00337 -0.00050 0.00331
Ba4 -0.00056 0.00040 -0.00033
Ba5 -0.00058 -0.00013 -0.00029
Ba6 0.00394 0.00002 -0.00075
Ta1 0.00108 0.00030 0.03835
Ta2 -0.00665 -0.00022 0.00270
Ta3 0.00224 0.00046 -0.00163
Ta4 0.01355 -0.00015 0.03230
Ta5 -0.00270 -0.00030 -0.17052
Ta6 -0.00013 -0.00047 0.00517
Ta7 -0.00053 0.00052 0.00423
Ta8 0.00367 -0.00004 0.00078

Ta5 moved by 0.00096 0.00000 -0.01497; energy -213836.173157
Ga1 0.00000 -0.00025 0.00183
Ga2 -0.00023 0.00013 -0.00049
Ga3 0.00015 -0.00008 -0.00012
Ga4 0.00086 0.00010 -0.00030
Ga5 0.00034 -0.00008 -0.01161
Ga6 0.01392 0.00021 -0.00950
Ga7 -0.01582 -0.00059 -0.00998
Ga8 0.00064 -0.00029 0.00047
Ga9 0.00046 0.00008 0.00014
Ga10 -0.00143 0.00013 -0.00211
Ga11 0.00065 0.00094 -0.00040
Ga12 -0.00032 0.00001 0.00043
Ga13 -0.01939 0.00013 -0.00102
Ga14 0.00024 -0.00045 -0.00074
Ga15 0.00063 -0.00017 0.00042
Ga16 -0.00042 0.00031 0.00105
Ga17 0.00027 0.00021 -0.00027
Ga18 0.00084 -0.00019 0.00133
Ga19 -0.00065 0.00025 -0.00002
Ga20 0.00032 0.00001 -0.00139
Ga21 0.00501 0.00063 -0.05187
Ga22 -0.00137 0.00031 -0.00039
Ga23 -0.00016 -0.00018 -0.00092
Ga24 0.02539 0.00004 -0.00271
Ga25 -0.00059 -0.00030 -0.00090
Ga26 -0.00057 -0.00031 -0.00005
Ba1 -0.00086 -0.00030 0.00072
Ba2 -0.00002 -0.00020 -0.00052
Ba3 0.00356 -0.00050 -0.00409
Ba4 -0.00004 0.00040 -0.00012
Ba5 0.00055 -0.00012 0.00018
Ba6 -0.00336 0.00003 0.00071
Ta1 0.00022 0.00027 -0.03271
Ta2 0.00496 -0.00021 -0.00153
Ta3 -0.00043 0.00046 0.00212
Ta4 -0.01314 -0.00022 -0.03436
Ta5 0.00181 -0.00027 0.16684
Ta6 0.00171 -0.00045 -0.00401
Ta7 -0.00065 0.00057 -0.00203
Ta8 -0.00307 -0.00005 -0.00207

Ta6 moved by 0.01494 -0.00137 0.00001; energy -213836.172666
Ga1 0.01972 -0.00888 -0.02609
Ga2 -0.00019 0.00013 -0.00010
Ga3 -0.00007 -0.00007 -0.00029
Ga4 0.00674 0.00018 0.00053
Ga5 0.00089 -0.00003 0.00177
Ga6 -0.00060 0.00014 -0.00023
Ga7 0.00049 -0.00071 -0.00198
Ga8 0.03160 0.00008 -0.01330
Ga9 0.00062 0.00008 -0.00008
Ga10 0.05336 -0.00001 0.01977
Ga11 0.00179 0.00144 -0.00216
Ga12 -0.00003 0.00003 0.00028
Ga13 0.00057 0.00015 0.00013
Ga14 -0.00192 -0.00032 -0.00305
Ga15 -0.00065 -0.00016 -0.00038
Ga16 -0.00079 0.00083 -0.00473
Ga17 0.00208 0.00020 0.00261
Ga18 0.00002 -0.00020 0.00037
Ga19 -0.00137 0.00018 0.00062
Ga20 0.00235 -0.00356 0.01697
Ga21 -0.00220 0.00091 0.00126
Ga22 0.00001 0.00031 0.00012
Ga23 -0.00294 -0.00022 0.00083
Ga24 0.00204 0.00016 -0.00305
Ga25 -0.00032 -0.00032 0.00012
Ga26 -0.00270 -0.00022 -0.00117
Ba1 0.00599 -0.00035 -0.00224
Ba2 0.00066 -0.00020 0.00010
Ba3 0.00027 -0.00049 -0.00035
Ba4 0.00083 0.00038 -0.00112
Ba5 0.00130 -0.00036 0.00278
Ba6 0.00046 0.00004 0.00022
Ta1 0.01572 -0.00002 0.00431
Ta2 0.00391 -0.00179 -0.00126
Ta3 0.00696 0.00014 -0.00108
Ta4 0.00034 -0.00017 0.00136
Ta5 0.00081 -0.00032 -0.00198
Ta6 -0.22339 0.01892 0.02375
Ta7 0.00884 -0.00004 -0.00331
Ta8 0.06876 -0.00583 -0.00995

Ta6 moved by -0.01494 0.00137 -0.00001; energy -213836.172700
Ga1 -0.02052 0.00799 0.02623
Ga2 0.00008 0.00013 -0.00001
Ga3 0.00001 -0.00009 -0.00011
Ga4 -0.00440 0.00002 -0.00051
Ga5 -0.00086 -0.00013 -0.00084
Ga6 0.00065 0.00030 -0.00033
Ga7 0.00017 -0.00046 0.00141
Ga8 -0.02957 -0.00058 0.01186
Ga9 0.00059 0.00006 0.00033
Ga10 -0.05655 0.00021 -0.01992
Ga11 -0.00028 0.00049 0.00187
Ga12 -0.00011 -0.00001 0.00028
Ga13 -0.00069 0.00010 0.00096
Ga14 0.00191 -0.00056 0.00191
Ga15 -0.00006 -0.00018 -0.00052
Ga16 -0.00007 -0.00019 0.00482
Ga17 -0.00171 0.00024 -0.00371
Ga18 0.00063 -0.00017 0.00037
Ga19 0.00040 0.00030 -0.00082
Ga20 -0.00441 0.00342 -0.01801
Ga21 0.00134 0.00034 -0.00194
Ga22 -0.00005 0.00031 -0.00038
Ga23 0.00269 -0.00012 -0.00153
Ga24 -0.00274 -0.00011 0.00486
Ga25 0.00049 -0.00029 0.00000
Ga26 0.00233 -0.00039 0.00140
Ba1 -0.00748 -0.00021 0.00333
Ba2 -0.00032 -0.00020 -0.00072
Ba3 -0.00004 -0.00052 -0.00051
Ba4 -0.00142 0.00042 0.00070
Ba5 -0.00130 0.00009 -0.00275
Ba6 0.00017 0.00001 -0.00027
Ta1 -0.01585 0.00060 -0.00243
Ta2 -0.00561 0.00135 0.00225
Ta3 -0.00540 0.00079 0.00157
Ta4 -0.00023 -0.00020 -0.00316
Ta5 -0.00077 -0.00025 -0.00027
Ta6 0.22924 -0.01999 -0.02058
Ta7 -0.00990 0.00113 0.00572
Ta8 -0.07036 0.00633 0.00942

Ta6 moved by -0.00096 0.00000 0.01497; energy -213836.173096
Ga1 -0.01868 -0.00024 0.01502
Ga2 -0.00011 0.00013 -0.00006
Ga3 0.00191 -0.00007 0.00011
Ga4 -0.00417 0.00009 -0.00073
Ga5 0.00075 -0.00007 0.00089
Ga6 0.00045 0.00021 0.00010
Ga7 0.00165 -0.00059 -0.00253
Ga8 -0.00689 -0.00029 0.00145
Ga9 -0.00086 0.00006 0.00073
Ga10 0.01803 0.00013 0.00807
Ga11 -0.00389 0.00094 -0.00106
Ga12 -0.00019 0.00001 0.00040
Ga13 0.00036 0.00012 0.00056
Ga14 0.00092 -0.00045 0.00968
Ga15 -0.00011 -0.00017 -0.00056
Ga16 -0.00737 0.00032 0.05022
Ga17 0.00146 0.00020 0.00108
Ga18 -0.00007 -0.00019 0.00008
Ga19 -0.00129 0.00024 -0.00069
Ga20 0.00361 -0.00001 0.01724
Ga21 -0.00166 0.00062 -0.00091
Ga22 -0.00003 0.00031 0.00070
Ga23 0.00126 -0.00017 -0.00021
Ga24 -0.00092 0.00003 0.00402
Ga25 -0.00059 -0.00030 0.00016
Ga26 -0.00050 -0.00029 -0.00034
Ba1 -0.00033 -0.00028 -0.00024
Ba2 0.00082 -0.00021 -0.00004
Ba3 0.00045 -0.00050 -0.00031
Ba4 -0.00028 0.00041 -0.00058
Ba5 -0.00125 -0.00012 0.00360
Ba6 0.00014 0.00003 -0.00004
Ta1 -0.00020 0.00027 0.00071
Ta2 -0.00407 -0.00023 0.00119
Ta3 -0.00044 0.00049 0.03918
Ta4 -0.00155 -0.00019 -0.00029
Ta5 0.00124 -0.00028 0.00364
Ta6 0.03804 -0.00047 -0.18178
Ta7 0.00005 0.00052 -0.00169
Ta8 -0.01569 -0.00002 0.03322

Ta6 moved by 0.00096 0.00000 -0.01497; energy -213836.172884
Ga1 0.01853 -0.00028 -0.01501
Ga2 0.00000 0.00013 -0.00004
Ga3 -0.00200 -0.00009 -0.00046
Ga4 0.00638 0.00009 0.00078
Ga5 -0.00072 -0.00009 0.00008
Ga6 -0.00042 0.00023 -0.00070
Ga7 -0.00086 -0.00058 0.00190
Ga8 0.00718 -0.00027 -0.00212
Ga9 0.00210 0.00008 -0.00049
Ga10 -0.01834 0.00013 -0.00661
Ga11 0.00557 0.00094 0.00060
Ga12 0.00006 0.00000 0.00016
Ga13 -0.00050 0.00013 0.00054
Ga14 -0.00087 -0.00044 -0.01070
Ga15 -0.00058 -0.00017 -0.00033
Ga16 0.00667 0.00031 -0.05413
Ga17 -0.00108 0.00023 -0.00215
Ga18 0.00073 -0.00018 0.00065
Ga19 0.00036 0.00024 0.00051
Ga20 -0.00564 0.00001 -0.01798
Ga21 0.00075 0.00063 0.00025
Ga22 0.00000 0.00031 -0.00096
Ga23 -0.00149 -0.00017 -0.00040
Ga24 0.00023 0.00004 -0.00243
Ga25 0.00077 -0.00031 -0.00003
Ga26 0.00011 -0.00031 0.00053
Ba1 -0.00113 -0.00030 0.00140
Ba2 -0.00050 -0.00019 -0.00059
Ba3 -0.00019 -0.00051 -0.00057
Ba4 -0.00031 0.00039 0.00015
Ba5 0.00122 -0.00013 -0.00360
Ba6 0.00048 0.00002 -0.00001
Ta1 0.00027 0.00030 0.00113
Ta2 0.00220 -0.00020 -0.00003
Ta3 0.00112 0.00044 -0.03662
Ta4 0.00184 -0.00019 -0.00156
Ta5 -0.00131 -0.00030 -0.00583
Ta6 -0.03582 -0.00045 0.18533
Ta7 -0.00131 0.00057 0.00394
Ta8 0.01653 -0.00006 -0.03458

Ta7 moved by 0.01494 -0.00137 0.00001; energy -213836.172831
Ga1 0.04274 0.00062 0.02403
Ga2 0.00025 0.00012 -0.00004
Ga3 0.00169 -0.00008 -0.00055
Ga4 0.00225 0.00001 -0.00189
Ga5 0.00327 -0.00008 0.00279
Ga6 0.00344 0.00027 0.00451
Ga7 -0.00068 -0.00073 -0.00181
Ga8 -0.00076 -0.00046 0.00035
Ga9 0.00054 0.00005 0.00073
Ga10 0.01160 -0.00337 -0.01112
Ga11 -0.00009 0.00092 -0.00376
Ga12 -0.00015 0.00002 0.00014
Ga13 0.00145 0.00007 -0.00019
Ga14 0.01690 0.00010 -0.00375
Ga15 -0.00092 -0.00020 -0.00043
Ga16 0.02230 -0.00736 0.00126
Ga17 0.00157 0.00021 0.00047
Ga18 0.00025 -0.00019 0.00013
Ga19 -0.00057 0.00025 -0.00046
Ga20 -0.00161 -0.00001 -0.00160
Ga21 -0.00198 0.00075 -0.00588
Ga22 -0.00026 0.00031 -0.00016
Ga23 -0.00189 -0.00022 0.00086
Ga24 -0.00086 -0.00010 0.01296
Ga25 0.00025 -0.00028 0.00050
Ga26 -0.00146 -0.00031 -0.00016
Ba1 0.00101 -0.00034 0.00100
Ba2 -0.00023 -0.00020 -0.00003
Ba3 0.00055 -0.00050 -0.00081
Ba4 -0.00045 0.00038 -0.00076
Ba5 0.00226 -0.00017 -0.00018
Ba6 -0.00153 0.00004 -0.00037
Ta1 0.03669 0.00041 0.00121
Ta2 0.00647 0.00005 0.00381
Ta3 -0.00288 -0.00018 0.00209
Ta4 0.03917 -0.00409 0.01250
Ta5 0.01104 -0.00157 -0.00061
Ta6 0.01037 -0.00100 0.00196
Ta7 -0.20129 0.01783 -0.02951
Ta8 0.00157 -0.00098 -0.00726

Ta7 moved by -0.01494 0.00137 -0.00001; energy -213836.172905
Ga1 -0.04157 -0.00106 -0.02222
Ga2 -0.00036 0.00014 -0.00004
Ga3 -0.00174 -0.00007 0.00018
Ga4 0.00007 0.00017 0.00178
Ga5 -0.00348 -0.00008 -0.00178
Ga6 -0.00357 0.00017 -0.00529
Ga7 0.00153 -0.00044 0.00133
Ga8 0.00097 -0.00013 -0.00070
Ga9 0.00070 0.00009 -0.00052
Ga10 -0.01158 0.00383 0.01250
Ga11 0.00177 0.00097 0.00335
Ga12 0.00004 0.00000 0.00041
Ga13 -0.00157 0.00019 0.00128
Ga14 -0.01576 -0.00097 0.00206
Ga15 0.00023 -0.00014 -0.00046
Ga16 -0.02270 0.00741 -0.00133
Ga17 -0.00116 0.00022 -0.00154
Ga18 0.00044 -0.00019 0.00060
Ga19 -0.00032 0.00024 0.00030
Ga20 -0.00037 0.00001 0.00070
Ga21 0.00118 0.00049 0.00536
Ga22 0.00027 0.00031 -0.00013
Ga23 0.00168 -0.00013 -0.00142
Ga24 0.00045 0.00017 -0.01148
Ga25 -0.00009 -0.00033 -0.00038
Ga26 0.00103 -0.00030 0.00037
Ba1 -0.00240 -0.00024 0.00011
Ba2 0.00051 -0.00020 -0.00058
Ba3 -0.00027 -0.00050 -0.00004
Ba4 -0.00016 0.00042 0.00032
Ba5 -0.00226 -0.00008 0.00008
Ba6 0.00211 0.00001 0.00034
Ta1 -0.03941 0.00018 0.00168
Ta2 -0.00829 -0.00047 -0.00248
Ta3 0.00450 0.00109 -0.00146
Ta4 -0.03968 0.00401 -0.01486
Ta5 -0.01163 0.00101 -0.00218
Ta6 -0.00837 0.00008 -0.00060
Ta7 0.20009 -0.01674 0.03075
Ta8 -0.00084 0.00087 0.00597

Ta7 moved by -0.00096 0.00000 0.01497; energy -213836.172786
Ga1 0.02206 -0.00027 0.01034
Ga2 -0.00001 0.00012 0.00000
Ga3 0.00010 -0.00007 -0.00025
Ga4 0.00167 0.00008 0.00113
Ga5 -0.00056 -0.00008 -0.00214
Ga6 0.00118 0.00023 -0.00099
Ga7 -0.00216 -0.00056 -0.00171
Ga8 0.00126 -0.00027 0.00226
Ga9 0.00051 0.00007 0.00014
Ga10 -0.01380 0.00015 0.01791
Ga11 0.00220 0.00097 -0.00224
Ga12 0.00005 0.00000 0.00016
Ga13 -0.00028 0.00012 -0.00010
Ga14 -0.00379 -0.00045 0.00097
Ga15 -0.00026 -0.00016 -0.00056
Ga16 0.00065 0.00032 -0.00809
Ga17 -0.00003 0.00024 -0.00050
Ga18 0.00045 -0.00018 0.00041
Ga19 -0.00010 0.00024 0.00002
Ga20 -0.00270 0.00001 -0.00002
Ga21 0.00178 0.00058 0.00114
Ga22 -0.00035 0.00032 -0.00023
Ga23 -0.00026 -0.00018 0.00022
Ga24 0.00542 0.00003 0.07252
Ga25 0.00020 -0.00030 0.00001
Ga26 -0.00018 -0.00030 0.00035
Ba1 -0.00132 -0.00030 0.00061
Ba2 0.00024 -0.00021 -0.00028
Ba3 0.00002 -0.00050 -0.00058
Ba4 -0.00068 0.00041 -0.00037
Ba5 -0.00047 -0.00014 0.00164
Ba6 0.00100 0.00001 0.00018
Ta1 -0.01404 0.00027 0.00851
Ta2 -0.01133 -0.00019 0.01539
Ta3 0.01265 0.00045 0.00783
Ta4 0.01114 -0.00019 0.02495
Ta5 0.00858 -0.00031 0.00261
Ta6 -0.00418 -0.00047 -0.00243
Ta7 -0.01686 0.00056 -0.18758
Ta8 0.00219 -0.00006 0.03874

Ta7 moved by 0.00096 0.00000 -0.01497; energy -213836.173137
Ga1 -0.02231 -0.00025 -0.00995
Ga2 -0.00010 0.00014 -0.00010
Ga3 -0.00012 -0.00008 -0.00012
Ga4 0.00050 0.00010 -0.00111
Ga5 0.00054 -0.00008 0.00302
Ga6 -0.00108 0.00021 0.00046
Ga7 0.00295 -0.00061 0.00115
Ga8 -0.00103 -0.00029 -0.00273
Ga9 0.00071 0.00006 0.00011
Ga10 0.01327 0.00011 -0.01625
Ga11 -0.00051 0.00092 0.00183
Ga12 -0.00017 0.00002 0.00040
Ga13 0.00019 0.00013 0.00117
Ga14 0.00440 -0.00043 -0.00259
Ga15 -0.00045 -0.00018 -0.00034
Ga16 -0.00205 0.00031 0.00805
Ga17 0.00042 0.00020 -0.00056
Ga18 0.00021 -0.00019 0.00032
Ga19 -0.00082 0.00025 -0.00020
Ga20 0.00077 -0.00001 -0.00066
Ga21 -0.00263 0.00066 -0.00184
Ga22 0.00032 0.00029 -0.00004
Ga23 0.00000 -0.00016 -0.00082
Ga24 -0.00673 0.00004 -0.07510
Ga25 -0.00004 -0.00031 0.00011
Ga26 -0.00025 -0.00031 -0.00016
Ba1 -0.00019 -0.00028 0.00046
Ba2 0.00008 -0.00019 -0.00033
Ba3 0.00022 -0.00050 -0.00032
Ba4 0.00007 0.00040 -0.00008
Ba5 0.00037 -0.00011 -0.00175
Ba6 -0.00040 0.00003 -0.00022
Ta1 0.01346 0.00029 -0.00640
Ta2 0.00925 -0.00024 -0.01412
Ta3 -0.01074 0.00047 -0.00766
Ta4 -0.01147 -0.00020 -0.02779
Ta5 -0.00849 -0.00027 -0.00474
Ta6 0.00608 -0.00045 0.00396
Ta7 0.01741 0.00053 0.19311
Ta8 -0.00164 -0.00003 -0.03818

Ta8 moved by 0.01494 -0.00137 0.00001; energy -213836.173025
Ga1 0.00601 -0.00083 -0.00373
Ga2 -0.00029 0.00014 -0.00036
Ga3 -0.00173 -0.00008 -0.00062
Ga4 0.00038 0.00008 0.00178
Ga5 -0.00002 -0.00017 -0.00070
Ga6 0.00328 0.00028 0.00005
Ga7 -0.00085 -0.00037 0.00078
Ga8 0.00079 0.00003 -0.00080
Ga9 0.00136 0.00007 -0.00034
Ga10 0.00561 -0.00485 0.02292
Ga11 0.00156 0.00092 0.00102
Ga12 -0.00006 0.00000 0.00051
Ga13 0.00160 0.00011 0.00198
Ga14 0.00185 -0.00044 -0.00023
Ga15 -0.00033 -0.00015 -0.00023
Ga16 0.00282 -0.00006 -0.00276
Ga17 0.00006 0.00026 -0.00116
Ga18 0.00013 -0.00017 0.00055
Ga19 -0.00013 0.00025 0.00038
Ga20 0.04223 0.00002 0.02061
Ga21 0.01654 -0.00009 -0.00283
Ga22 -0.00004 0.00034 0.00019
Ga23 0.00204 -0.00018 -0.00055
Ga24 -0.00498 -0.00015 -0.01988
Ga25 0.00008 -0.00031 -0.00024
Ga26 0.00026 -0.00030 0.00068
Ba1 -0.00015 -0.00023 0.00028
Ba2 -0.00018 -0.00018 -0.00057
Ba3 0.00132 -0.00063 -0.00018
Ba4 -0.00030 0.00039 -0.00001
Ba5 -0.00071 -0.00013 -0.00001
Ba6 -0.00005 0.00004 0.00002
Ta1 0.00437 0.00031 0.00999
Ta2 0.03097 -0.00365 -0.01508
Ta3 0.01319 -0.00120 0.00761
Ta4 0.00022 0.00004 -0.01086
Ta5 -0.00503 -0.00040 0.00185
Ta6 0.07167 -0.00684 -0.01148
Ta7 0.00051 -0.00035 0.00334
Ta8 -0.19398 0.01848 -0.00193

Ta8 moved by -0.01494 0.00137 -0.00001; energy -213836.172825
Ga1 -0.00612 0.00028 0.00399
Ga2 0.00017 0.00012 0.00027
Ga3 0.00146 -0.00007 0.00023
Ga4 0.00176 0.00010 -0.00167
Ga5 0.00000 0.00000 0.00164
Ga6 -0.00322 0.00017 -0.00070
Ga7 0.00154 -0.00080 -0.00138
Ga8 -0.00069 -0.00058 0.00044
Ga9 -0.00009 0.00006 0.00048
Ga10 -0.00547 0.00532 -0.02174
Ga11 0.00036 0.00097 -0.00126
Ga12 -0.00004 0.00002 0.00006
Ga13 -0.00171 0.00014 -0.00111
Ga14 -0.00181 -0.00043 -0.00086
Ga15 -0.00039 -0.00019 -0.00067
Ga16 -0.00374 0.00067 0.00271
Ga17 0.00033 0.00018 0.00005
Ga18 0.00055 -0.00020 0.00019
Ga19 -0.00079 0.00023 -0.00047
Ga20 -0.04232 0.00000 -0.02046
Ga21 -0.01843 0.00136 0.00257
Ga22 -0.00002 0.00028 -0.00045
Ga23 -0.00209 -0.00016 -0.00009
Ga24 0.00459 0.00016 0.02144
Ga25 0.00010 -0.00030 0.00034
Ga26 -0.00052 -0.00030 -0.00041
Ba1 -0.00130 -0.00034 0.00090
Ba2 0.00043 -0.00021 -0.00010
Ba3 -0.00127 -0.00037 -0.00075
Ba4 -0.00033 0.00041 -0.00040
Ba5 0.00078 -0.00013 -0.00008
Ba6 0.00068 0.00000 -0.00008
Ta1 -0.00454 0.00031 -0.00852
Ta2 -0.03377 0.00353 0.01731
Ta3 -0.01170 0.00210 -0.00724
Ta4 -0.00004 -0.00046 0.00926
Ta5 0.00492 -0.00015 -0.00422
Ta6 -0.06744 0.00529 0.01169
Ta7 -0.00189 0.00149 -0.00069
Ta8 0.19203 -0.01848 -0.00025

Ta8 moved by -0.00096 0.00000 0.01497; energy -213836.172302
Ga1 -0.00543 -0.00026 -0.00135
Ga2 -0.00012 0.00013 0.00013
Ga3 -0.00027 -0.00008 -0.00018
Ga4 0.00135 0.00010 0.00026
Ga5 -0.00028 -0.00008 0.00084
Ga6 0.00082 0.00022 -0.00073
Ga7 0.00053 -0.00059 0.00054
Ga8 -0.00099 -0.00029 0.00162
Ga9 0.00079 0.00007 -0.00004
Ga10 0.01749 0.00014 0.02569
Ga11 0.00116 0.00093 0.00065
Ga12 0.00010 0.00001 0.00012
Ga13 -0.00160 0.00013 -0.00015
Ga14 0.00114 -0.00045 0.00038
Ga15 0.00001 -0.00018 -0.00052
Ga16 -0.00318 0.00032 0.00858
Ga17 0.00002 0.00022 -0.00069
Ga18 0.00049 -0.00018 0.00032
Ga19 -0.00031 0.00024 0.00024
Ga20 0.01952 0.00002 0.00617
Ga21 -0.00130 0.00063 -0.00299
Ga22 -0.00011 0.00030 -0.00047
Ga23 -0.00048 -0.00017 -0.00012
Ga24 -0.01796 0.00003 0.08970
Ga25 0.00026 -0.00030 -0.00002
Ga26 -0.00042 -0.00031 0.00016
Ba1 0.00015 -0.00029 0.00129
Ba2 0.00006 -0.00019 -0.00031
Ba3 0.00063 -0.00049 0.00049
Ba4 -0.00017 0.00040 -0.00027
Ba5 -0.00116 -0.00012 0.00002
Ba6 0.00103 0.00003 -0.00007
Ta1 0.00575 0.00029 0.00841
Ta2 -0.00828 -0.00023 0.02476
Ta3 -0.00194 0.00045 0.02112
Ta4 0.00488 -0.00019 0.02163
Ta5 -0.00453 -0.00029 -0.00029
Ta6 -0.01351 -0.00045 0.03485
Ta7 -0.00707 0.00055 0.03814
Ta8 0.01297 -0.00005 -0.27790

Ta8 moved by 0.00096 0.00000 -0.01497; energy -213836.172322
Ga1 0.00516 -0.00025 0.00181
Ga2 0.00001 0.00013 -0.00023
Ga3 0.00021 -0.00007 -0.00019
Ga4 0.00081 0.00008 -0.00021
Ga5 0.00031 -0.00008 0.00003
Ga6 -0.00072 0.00023 0.00018
Ga7 0.00031 -0.00057 -0.00116
Ga8 0.00118 -0.00027 -0.00206
Ga9 0.00043 0.00007 0.00029
Ga10 -0.01794 0.00012 -0.02448
Ga11 0.00058 0.00095 -0.00100
Ga12 -0.00022 0.00001 0.00045
Ga13 0.00154 0.00012 0.00121
Ga14 -0.00092 -0.00043 -0.00144
Ga15 -0.00072 -0.00016 -0.00037
Ga16 0.00234 0.00031 -0.00867
Ga17 0.00035 0.00022 -0.00042
Ga18 0.00018 -0.00019 0.00042
Ga19 -0.00061 0.00024 -0.00042
Ga20 -0.02107 -0.00002 -0.00717
Ga21 0.00020 0.00062 0.00229
Ga22 0.00008 0.00031 0.00023
Ga23 0.00025 -0.00017 -0.00049
Ga24 0.01609 0.00003 -0.08284
Ga25 -0.00011 -0.00031 0.00014
Ga26 0.00005 -0.00029 0.00007
Ba1 -0.00166 -0.00028 -0.00015
Ba2 0.00025 -0.00020 -0.00032
Ba3 -0.00042 -0.00051 -0.00139
Ba4 -0.00045 0.00040 -0.00015
Ba5 0.00111 -0.00013 -0.00012
Ba6 -0.00043 0.00001 0.00002
Ta1 -0.00605 0.00028 -0.00627
Ta2 0.00554 -0.00020 -0.02200
Ta3 0.00411 0.00047 -0.02021
Ta4 -0.00514 -0.00019 -0.02363
Ta5 0.00469 -0.00028 -0.00212
Ta6 0.01488 -0.00047 -0.03320
Ta7 0.00641 0.00054 -0.03767
Ta8 -0.01062 -0.00004 0.27128
```

The force constants are Φ(iα, jβ) = −ΔF(jβ)/Δu(iα), with the forces at rest taken off. In the first cell the force on Ga1 changes by -0.10597 eV/Å along its shift, so its spring that way is 0.10597/0.015 = 7.065 eV/Å² from this one sense. The two senses are averaged, and symmetry supplies the other atoms.

An exact Φ is symmetric, and each row sums to zero over the atoms, since moving the whole crystal costs nothing. The raw one is asymmetric by 0.0027 eV/Å² in root mean square and 0.035 at most, and its sums miss zero by up to 0.0021. Both faults were taken out. That repair, weighted by the masses and applied to a mode's eigenvector, measures the mode's noise, which is taken as no less than the root-mean-square asymmetry divided by the mode's mean mass, weighted by the squared displacements. For the lowest mode its size is 2.72e-05 eV/Å²/amu, which is worth 521.47 × √2.72e-05 = 2.7 cm⁻¹. A mode whose frequency is under its own noise can't be told from zero.

Each site's own block of Φ gives the springs that hold it when all other atoms stand still, and the frequencies at which it would rattle alone:

| Site | Atoms | Principal springs (eV/Å²) | Lone frequencies (cm⁻¹) |
| --- | --- | --- | --- |
| Ga1 | 1 | 5.17 7.15 7.60 | 142 167 172 |
| Ga2 | 1 | 1.96 5.15 6.26 | 87 142 156 |
| Ga3 | 1 | 3.47 4.47 5.81 | 116 132 150 |
| Ga4 | 1 | 1.48 4.09 5.53 | 76 126 147 |
| Ga5 | 1 | 5.05 8.47 9.99 | 140 182 197 |
| Ga6 | 1 | 3.84 4.87 6.46 | 122 138 159 |
| Ga7 | 1 | 4.36 7.79 10.48 | 130 174 202 |
| Ga8 | 1 | 2.03 5.08 7.04 | 89 141 166 |
| Ga9 | 1 | 1.67 4.87 6.93 | 81 138 164 |
| Ga10 | 1 | 7.43 10.61 14.12 | 170 203 235 |
| Ga11 | 1 | 1.85 3.28 4.09 | 85 113 126 |
| Ga12 | 1 | 1.99 5.20 6.47 | 88 142 159 |
| Ga13 | 1 | 3.64 4.26 9.32 | 119 129 191 |
| Ga14 | 1 | 4.18 4.42 7.15 | 128 131 167 |
| Ga15 | 1 | 2.98 5.12 6.85 | 108 141 163 |
| Ga16 | 1 | 3.46 8.96 10.08 | 116 187 198 |
| Ga17 | 1 | 1.93 3.42 6.43 | 87 115 158 |
| Ga18 | 1 | 3.43 4.15 6.84 | 116 127 163 |
| Ga19 | 1 | 1.69 5.23 7.01 | 81 143 165 |
| Ga20 | 1 | 5.30 5.55 7.99 | 144 147 177 |
| Ga21 | 1 | 3.99 5.52 9.39 | 125 147 191 |
| Ga22 | 1 | 2.99 3.50 7.21 | 108 117 168 |
| Ga23 | 1 | 2.41 4.24 6.17 | 97 129 155 |
| Ga24 | 1 | 8.52 11.13 15.01 | 182 208 242 |
| Ga25 | 1 | 3.33 4.11 6.46 | 114 127 159 |
| Ga26 | 1 | 3.19 4.71 6.11 | 111 136 154 |
| Ba1 | 1 | 3.95 5.22 7.11 | 88 102 119 |
| Ba2 | 1 | 2.87 3.45 3.92 | 75 83 88 |
| Ba3 | 1 | 4.24 4.37 7.50 | 92 93 122 |
| Ba4 | 1 | 2.51 3.36 3.76 | 71 82 86 |
| Ba5 | 1 | 3.39 3.68 3.90 | 82 85 88 |
| Ba6 | 1 | 4.52 5.02 5.71 | 95 100 106 |
| Ta1 | 1 | 9.78 11.46 12.20 | 121 131 135 |
| Ta2 | 1 | 10.46 11.96 13.72 | 125 134 144 |
| Ta3 | 1 | 9.43 9.47 11.99 | 119 119 134 |
| Ta4 | 1 | 14.61 15.28 18.75 | 148 152 168 |
| Ta5 | 1 | 11.06 16.05 16.16 | 129 155 156 |
| Ta6 | 1 | 11.55 14.19 15.77 | 132 146 154 |
| Ta7 | 1 | 11.11 12.61 15.17 | 129 138 151 |
| Ta8 | 1 | 12.92 13.48 18.35 | 139 142 166 |

### The modes

Dividing Φ by the square roots of the two masses gives the dynamical matrix, whose eigenvalues are the squared frequencies. Three are the crystal's rigid translations, which leaves 117 optical modes. The matrix was first split by the point group's representations, so that each mode has a label however close two frequencies lie. By symmetry the optical modes are 78A′ + 39A″, allowed in both Raman and infrared spectra.

For the highest mode the eigenvalue is 0.2506 eV/Å²/amu, and 521.47 × √0.2506 = 261.0 cm⁻¹. The number of atoms that take part is the inverse of the sum of the squares of their shares of the kinetic energy.

| Mode | cm⁻¹ | THz | Symmetry | Allowed in | Atoms taking part | Kinetic energy and motion |
| --- | --- | --- | --- | --- | --- | --- |
| 1 | 26.3 | 0.79 | A′ | Raman and infrared | 25.2 | Ga 46%, Ta 31%, Ba 24% |
| 2 | 27.8 | 0.83 | A″ | Raman and infrared | 21.4 | Ga 49%, Ta 27%, Ba 24% |
| 3 | 32.8 | 0.98 | A′ | Raman and infrared | 22.4 | Ga 64%, Ba 29% |
| 4 | 37.1 | 1.11 | A″ | Raman and infrared | 19.6 | Ga 62%, Ba 32% |
| 5 | 43.2 | 1.30 | A′ | Raman and infrared | 22.9 | Ga 50%, Ta 28%, Ba 23% |
| 6 | 49.6 | 1.49 | A′ | Raman and infrared | 17.6 | Ta 48%, Ga 45% |
| 7 | 51.1 | 1.53 | A′ | Raman and infrared | 14.6 | Ga 66%, Ba 18%, Ta 16% |
| 8 | 52.2 | 1.56 | A″ | Raman and infrared | 3.5 | Ga 89% |
| 9 | 55.6 | 1.67 | A′ | Raman and infrared | 26.7 | Ga 55%, Ba 23%, Ta 22% |
| 10 | 57.0 | 1.71 | A′ | Raman and infrared | 5.3 | Ga 86% |
| 11 | 58.4 | 1.75 | A′ | Raman and infrared | 17.3 | Ga 64%, Ba 24% |
| 12 | 58.6 | 1.76 | A″ | Raman and infrared | 4.9 | Ga 67%, Ba 25% |
| 13 | 65.1 | 1.95 | A′ | Raman and infrared | 5.8 | Ga 85% |
| 14 | 66.6 | 2.00 | A″ | Raman and infrared | 19.1 | Ga 50%, Ta 26%, Ba 24% |
| 15 | 68.8 | 2.06 | A″ | Raman and infrared | 5.2 | Ga 52%, Ba 47% |
| 16 | 69.8 | 2.09 | A′ | Raman and infrared | 8.0 | Ba 58%, Ga 36% |
| 17 | 70.9 | 2.13 | A′ | Raman and infrared | 7.1 | Ba 65%, Ga 31% |
| 18 | 72.5 | 2.17 | A″ | Raman and infrared | 6.4 | Ga 64%, Ba 36% |
| 19 | 72.7 | 2.18 | A′ | Raman and infrared | 10.9 | Ba 50%, Ga 43% |
| 20 | 73.6 | 2.21 | A′ | Raman and infrared | 8.0 | Ba 47%, Ga 47% |
| 21 | 75.1 | 2.25 | A″ | Raman and infrared | 14.5 | Ba 36%, Ga 34%, Ta 30% |
| 22 | 77.1 | 2.31 | A′ | Raman and infrared | 4.7 | Ba 72%, Ga 20% |
| 23 | 79.7 | 2.39 | A″ | Raman and infrared | 6.2 | Ga 97% |
| 24 | 80.5 | 2.41 | A′ | Raman and infrared | 20.1 | Ga 46%, Ta 40% |
| 25 | 80.8 | 2.42 | A′ | Raman and infrared | 8.2 | Ba 59%, Ga 36% |
| 26 | 83.8 | 2.51 | A′ | Raman and infrared | 10.2 | Ga 53%, Ba 42% |
| 27 | 84.2 | 2.52 | A″ | Raman and infrared | 14.3 | Ba 45%, Ga 43% |
| 28 | 85.6 | 2.57 | A′ | Raman and infrared | 20.1 | Ga 48%, Ba 29%, Ta 24% |
| 29 | 85.9 | 2.58 | A″ | Raman and infrared | 13.4 | Ba 45%, Ga 39%, Ta 16% |
| 30 | 89.1 | 2.67 | A″ | Raman and infrared | 14.2 | Ga 43%, Ba 41%, Ta 16% |
| 31 | 90.3 | 2.71 | A′ | Raman and infrared | 16.6 | Ga 63%, Ba 28% |
| 32 | 91.8 | 2.75 | A′ | Raman and infrared | 23.5 | Ga 72%, Ba 17% |
| 33 | 92.4 | 2.77 | A″ | Raman and infrared | 16.3 | Ga 56%, Ba 25%, Ta 19% |
| 34 | 94.1 | 2.82 | A′ | Raman and infrared | 15.1 | Ga 64%, Ba 27% |
| 35 | 94.5 | 2.83 | A″ | Raman and infrared | 9.5 | Ta 50%, Ga 40% |
| 36 | 95.4 | 2.86 | A′ | Raman and infrared | 19.3 | Ga 71%, Ta 16% |
| 37 | 96.6 | 2.90 | A″ | Raman and infrared | 8.2 | Ba 44%, Ga 42% |
| 38 | 98.5 | 2.95 | A′ | Raman and infrared | 11.3 | Ga 52%, Ba 45% |
| 39 | 99.8 | 2.99 | A′ | Raman and infrared | 11.1 | Ga 68%, Ba 30% |
| 40 | 100.8 | 3.02 | A″ | Raman and infrared | 14.4 | Ga 60%, Ta 23%, Ba 17% |
| 41 | 101.5 | 3.04 | A″ | Raman and infrared | 15.5 | Ga 59%, Ta 25%, Ba 17% |
| 42 | 102.1 | 3.06 | A′ | Raman and infrared | 15.4 | Ga 72%, Ta 21% |
| 43 | 102.6 | 3.08 | A″ | Raman and infrared | 11.5 | Ta 48%, Ga 44% |
| 44 | 104.4 | 3.13 | A′ | Raman and infrared | 12.0 | Ga 75%, Ba 16% |
| 45 | 105.0 | 3.15 | A′ | Raman and infrared | 14.9 | Ga 77% |
| 46 | 105.5 | 3.16 | A″ | Raman and infrared | 8.3 | Ga 67%, Ba 29% |
| 47 | 106.1 | 3.18 | A′ | Raman and infrared | 10.4 | Ga 76%, Ba 22% |
| 48 | 107.4 | 3.22 | A″ | Raman and infrared | 5.9 | Ga 90% |
| 49 | 108.4 | 3.25 | A′ | Raman and infrared | 14.9 | Ga 62%, Ba 27% |
| 50 | 110.6 | 3.32 | A′ | Raman and infrared | 15.5 | Ga 59%, Ta 33% |
| 51 | 112.0 | 3.36 | A′ | Raman and infrared | 18.8 | Ga 67%, Ba 21% |
| 52 | 112.5 | 3.37 | A′ | Raman and infrared | 12.4 | Ga 74% |
| 53 | 114.8 | 3.44 | A″ | Raman and infrared | 5.2 | Ga 69%, Ba 28% |
| 54 | 115.7 | 3.47 | A′ | Raman and infrared | 4.7 | Ba 50%, Ga 42% |
| 55 | 118.6 | 3.56 | A′ | Raman and infrared | 9.4 | Ga 55%, Ba 32% |
| 56 | 120.7 | 3.62 | A′ | Raman and infrared | 15.9 | Ga 59%, Ta 26% |
| 57 | 121.7 | 3.65 | A′ | Raman and infrared | 15.8 | Ga 55%, Ta 31% |
| 58 | 121.8 | 3.65 | A′ | Raman and infrared | 16.0 | Ga 62%, Ta 28% |
| 59 | 123.4 | 3.70 | A″ | Raman and infrared | 6.1 | Ga 75%, Ta 23% |
| 60 | 125.6 | 3.76 | A′ | Raman and infrared | 18.0 | Ta 50%, Ga 46% |
| 61 | 126.8 | 3.80 | A′ | Raman and infrared | 14.8 | Ga 74%, Ta 18% |
| 62 | 127.2 | 3.81 | A″ | Raman and infrared | 6.4 | Ga 66%, Ta 28% |
| 63 | 127.7 | 3.83 | A′ | Raman and infrared | 16.6 | Ga 74%, Ta 17% |
| 64 | 129.5 | 3.88 | A′ | Raman and infrared | 16.1 | Ga 58%, Ta 38% |
| 65 | 130.4 | 3.91 | A′ | Raman and infrared | 7.5 | Ga 79% |
| 66 | 134.4 | 4.03 | A′ | Raman and infrared | 8.8 | Ta 69%, Ga 24% |
| 67 | 136.5 | 4.09 | A″ | Raman and infrared | 9.0 | Ga 48%, Ta 41% |
| 68 | 137.5 | 4.12 | A′ | Raman and infrared | 8.9 | Ga 65%, Ta 28% |
| 69 | 140.1 | 4.20 | A′ | Raman and infrared | 11.9 | Ta 62%, Ga 37% |
| 70 | 142.2 | 4.26 | A′ | Raman and infrared | 20.0 | Ga 66%, Ta 32% |
| 71 | 142.2 | 4.26 | A″ | Raman and infrared | 5.3 | Ta 58%, Ga 38% |
| 72 | 145.0 | 4.35 | A′ | Raman and infrared | 13.4 | Ga 68%, Ta 25% |
| 73 | 145.6 | 4.37 | A′ | Raman and infrared | 15.2 | Ga 75%, Ta 22% |
| 74 | 148.3 | 4.44 | A′ | Raman and infrared | 22.0 | Ga 67%, Ta 26% |
| 75 | 152.6 | 4.58 | A″ | Raman and infrared | 5.7 | Ga 67%, Ta 31% |
| 76 | 153.0 | 4.59 | A′ | Raman and infrared | 15.0 | Ga 65%, Ta 27% |
| 77 | 154.1 | 4.62 | A′ | Raman and infrared | 11.3 | Ta 43%, Ga 41%, Ba 16% |
| 78 | 156.4 | 4.69 | A″ | Raman and infrared | 6.3 | Ga 69%, Ta 30% |
| 79 | 157.8 | 4.73 | A′ | Raman and infrared | 9.1 | Ga 85% |
| 80 | 162.0 | 4.86 | A′ | Raman and infrared | 17.6 | Ga 79%, Ta 17% |
| 81 | 162.3 | 4.87 | A′ | Raman and infrared | 17.7 | Ga 75%, Ta 21% |
| 82 | 164.9 | 4.94 | A′ | Raman and infrared | 10.0 | Ga 87% |
| 83 | 165.8 | 4.97 | A″ | Raman and infrared | 6.7 | Ga 68%, Ta 32% |
| 84 | 166.1 | 4.98 | A′ | Raman and infrared | 6.4 | Ta 72%, Ga 27% |
| 85 | 168.9 | 5.06 | A′ | Raman and infrared | 5.4 | Ta 58%, Ga 41% |
| 86 | 171.4 | 5.14 | A′ | Raman and infrared | 6.5 | Ga 59%, Ta 35% |
| 87 | 171.5 | 5.14 | A″ | Raman and infrared | 3.3 | Ga 51%, Ta 49% |
| 88 | 173.6 | 5.20 | A″ | Raman and infrared | 5.2 | Ga 95% |
| 89 | 175.0 | 5.25 | A″ | Raman and infrared | 3.4 | Ga 97% |
| 90 | 175.5 | 5.26 | A′ | Raman and infrared | 6.3 | Ga 84% |
| 91 | 179.7 | 5.39 | A′ | Raman and infrared | 8.7 | Ga 80%, Ta 19% |
| 92 | 180.9 | 5.42 | A″ | Raman and infrared | 4.4 | Ga 100% |
| 93 | 181.4 | 5.44 | A′ | Raman and infrared | 9.1 | Ga 59%, Ta 38% |
| 94 | 184.2 | 5.52 | A″ | Raman and infrared | 3.2 | Ga 100% |
| 95 | 185.6 | 5.57 | A′ | Raman and infrared | 7.7 | Ga 98% |
| 96 | 187.2 | 5.61 | A′ | Raman and infrared | 9.2 | Ga 97% |
| 97 | 190.7 | 5.72 | A′ | Raman and infrared | 3.8 | Ga 98% |
| 98 | 190.9 | 5.72 | A′ | Raman and infrared | 9.4 | Ga 84% |
| 99 | 193.2 | 5.79 | A′ | Raman and infrared | 8.4 | Ga 73%, Ta 24% |
| 100 | 194.2 | 5.82 | A′ | Raman and infrared | 10.2 | Ga 85% |
| 101 | 197.3 | 5.92 | A′ | Raman and infrared | 11.5 | Ga 71%, Ta 28% |
| 102 | 198.3 | 5.95 | A″ | Raman and infrared | 4.7 | Ga 63%, Ta 37% |
| 103 | 201.8 | 6.05 | A′ | Raman and infrared | 8.9 | Ga 79%, Ta 20% |
| 104 | 205.2 | 6.15 | A′ | Raman and infrared | 4.1 | Ga 90% |
| 105 | 208.3 | 6.25 | A′ | Raman and infrared | 4.0 | Ga 77%, Ta 23% |
| 106 | 210.7 | 6.32 | A″ | Raman and infrared | 3.6 | Ga 94% |
| 107 | 212.7 | 6.38 | A′ | Raman and infrared | 5.0 | Ga 76%, Ta 24% |
| 108 | 215.9 | 6.47 | A′ | Raman and infrared | 7.4 | Ga 95% |
| 109 | 217.8 | 6.53 | A′ | Raman and infrared | 4.9 | Ga 98% |
| 110 | 218.7 | 6.56 | A′ | Raman and infrared | 3.1 | Ga 84%, Ta 16% |
| 111 | 220.3 | 6.60 | A″ | Raman and infrared | 6.8 | Ga 83%, Ta 17% |
| 112 | 220.6 | 6.61 | A′ | Raman and infrared | 5.5 | Ga 80%, Ta 19% |
| 113 | 224.5 | 6.73 | A″ | Raman and infrared | 2.4 | Ga 84%, Ta 16% |
| 114 | 229.0 | 6.86 | A″ | Raman and infrared | 6.7 | Ga 75%, Ta 25% |
| 115 | 239.9 | 7.19 | A″ | Raman and infrared | 2.8 | Ga 69%, Ta 31% |
| 116 | 250.6 | 7.51 | A′ | Raman and infrared | 1.8 | Ga 85%, Ta 15% |
| 117 | 261.0 | 7.83 | A′ | Raman and infrared | 1.8 | Ga 82%, Ta 18% |

The eigenvectors of the lowest and highest modes follow, weighted by mass and of unit length, with one partner of any degenerate set:

| Atom | 26 cm⁻¹ (A′) | 28 cm⁻¹ (A″) | 33 cm⁻¹ (A′) | 251 cm⁻¹ (A′) | 261 cm⁻¹ (A′) |
| --- | --- | --- | --- | --- | --- |
| Ga1 | -0.021 0.000 0.116 | 0.000 -0.131 0.000 | 0.009 0.000 -0.055 | 0.026 0.000 0.024 | 0.016 0.000 0.007 |
| Ga2 | 0.038 0.000 -0.167 | 0.000 0.078 0.000 | -0.028 0.000 0.164 | -0.001 0.000 -0.002 | -0.002 0.000 0.002 |
| Ga3 | 0.032 0.000 -0.177 | 0.000 0.229 0.000 | 0.013 0.000 -0.170 | -0.001 0.000 -0.002 | 0.000 0.000 0.000 |
| Ga4 | -0.030 0.000 0.019 | 0.000 0.097 0.000 | 0.005 0.000 -0.169 | -0.001 0.000 0.001 | 0.003 0.000 0.003 |
| Ga5 | -0.040 0.000 0.034 | 0.000 -0.095 0.000 | 0.038 0.000 0.134 | 0.051 0.000 0.010 | -0.037 0.000 0.018 |
| Ga6 | -0.034 0.000 -0.017 | 0.000 -0.065 0.000 | 0.019 0.000 0.157 | -0.027 0.000 0.005 | -0.005 0.000 0.014 |
| Ga7 | 0.002 0.000 0.038 | 0.000 -0.092 0.000 | 0.007 0.000 0.121 | 0.019 0.000 -0.013 | 0.003 0.000 -0.021 |
| Ga8 | -0.016 0.000 0.062 | 0.000 0.096 0.000 | 0.008 0.000 -0.194 | -0.010 0.000 0.003 | 0.002 0.000 0.002 |
| Ga9 | -0.004 0.000 -0.185 | 0.000 0.212 0.000 | -0.028 0.000 -0.206 | 0.001 0.000 -0.002 | 0.001 0.000 -0.004 |
| Ga10 | -0.051 0.000 0.134 | 0.000 -0.118 0.000 | 0.039 0.000 0.013 | -0.201 0.000 -0.838 | 0.080 0.000 0.273 |
| Ga11 | 0.024 0.000 0.020 | 0.000 0.224 0.000 | -0.012 0.000 -0.168 | -0.005 0.000 -0.003 | -0.002 0.000 -0.009 |
| Ga12 | 0.062 0.000 -0.165 | 0.000 0.080 0.000 | -0.047 0.000 0.163 | -0.001 0.000 0.000 | 0.001 0.000 -0.002 |
| Ga13 | 0.031 0.000 -0.062 | 0.000 -0.040 0.000 | -0.016 0.000 0.190 | -0.011 0.000 -0.007 | -0.033 0.000 -0.021 |
| Ga14 | -0.009 0.000 0.107 | 0.000 -0.033 0.000 | 0.008 0.000 -0.064 | 0.003 0.000 0.002 | -0.013 0.000 0.007 |
| Ga15 | 0.025 0.000 -0.146 | 0.000 0.012 0.000 | -0.005 0.000 0.205 | 0.002 0.000 0.001 | 0.010 0.000 0.007 |
| Ga16 | -0.025 0.000 0.113 | 0.000 -0.084 0.000 | 0.028 0.000 -0.041 | -0.012 0.000 -0.023 | -0.002 0.000 -0.030 |
| Ga17 | 0.000 0.000 -0.138 | 0.000 0.234 0.000 | -0.037 0.000 -0.220 | 0.002 0.000 -0.005 | 0.002 0.000 0.002 |
| Ga18 | 0.049 0.000 -0.166 | 0.000 0.089 0.000 | -0.050 0.000 0.136 | 0.000 0.000 0.000 | -0.002 0.000 0.000 |
| Ga19 | 0.035 0.000 -0.185 | 0.000 0.238 0.000 | -0.016 0.000 -0.200 | 0.002 0.000 0.000 | 0.000 0.000 0.005 |
| Ga20 | -0.005 0.000 0.096 | 0.000 -0.102 0.000 | 0.019 0.000 -0.050 | -0.010 0.000 -0.020 | 0.023 0.000 0.003 |
| Ga21 | -0.022 0.000 0.081 | 0.000 -0.111 0.000 | 0.001 0.000 0.097 | -0.024 0.000 0.039 | 0.005 0.000 -0.003 |
| Ga22 | 0.073 0.000 -0.157 | 0.000 0.008 0.000 | -0.070 0.000 0.202 | 0.001 0.000 -0.004 | 0.003 0.000 -0.005 |
| Ga23 | 0.013 0.000 -0.130 | 0.000 0.159 0.000 | 0.016 0.000 -0.213 | 0.001 0.000 0.003 | -0.002 0.000 0.001 |
| Ga24 | 0.011 0.000 0.144 | 0.000 -0.108 0.000 | -0.012 0.000 -0.011 | -0.113 0.000 0.285 | -0.325 0.000 0.791 |
| Ga25 | 0.029 0.000 -0.170 | 0.000 0.092 0.000 | -0.014 0.000 0.137 | 0.001 0.000 0.001 | -0.001 0.000 0.000 |
| Ga26 | -0.002 0.000 -0.180 | 0.000 0.238 0.000 | -0.030 0.000 -0.175 | 0.000 0.000 0.003 | -0.002 0.000 -0.001 |
| Ba1 | 0.003 0.000 -0.218 | 0.000 0.306 0.000 | 0.003 0.000 -0.313 | -0.002 0.000 0.002 | 0.003 0.000 0.000 |
| Ba2 | 0.051 0.000 -0.258 | 0.000 0.235 0.000 | -0.033 0.000 -0.103 | 0.000 0.000 0.000 | 0.000 0.000 0.001 |
| Ba3 | 0.014 0.000 -0.006 | 0.000 -0.052 0.000 | -0.025 0.000 0.206 | 0.002 0.000 -0.004 | 0.003 0.000 0.005 |
| Ba4 | 0.040 0.000 -0.269 | 0.000 0.275 0.000 | -0.042 0.000 0.059 | 0.000 0.000 0.000 | 0.000 0.000 -0.001 |
| Ba5 | -0.012 0.000 0.009 | 0.000 0.120 0.000 | 0.004 0.000 -0.232 | -0.002 0.000 -0.001 | -0.002 0.000 0.001 |
| Ba6 | 0.045 0.000 -0.207 | 0.000 0.006 0.000 | -0.042 0.000 0.284 | 0.002 0.000 0.002 | 0.001 0.000 -0.001 |
| Ta1 | -0.073 0.000 0.117 | 0.000 -0.176 0.000 | 0.049 0.000 0.169 | 0.066 0.000 -0.025 | -0.012 0.000 0.014 |
| Ta2 | 0.016 0.000 0.240 | 0.000 -0.199 0.000 | -0.012 0.000 0.000 | -0.106 0.000 0.167 | -0.018 0.000 -0.053 |
| Ta3 | 0.017 0.000 0.179 | 0.000 -0.152 0.000 | 0.000 0.000 -0.060 | 0.027 0.000 0.000 | 0.036 0.000 0.033 |
| Ta4 | -0.026 0.000 0.201 | 0.000 -0.172 0.000 | 0.024 0.000 0.045 | 0.027 0.000 0.272 | 0.079 0.000 -0.150 |
| Ta5 | -0.014 0.000 0.140 | 0.000 -0.165 0.000 | 0.017 0.000 0.146 | 0.048 0.000 -0.030 | 0.138 0.000 -0.016 |
| Ta6 | -0.050 0.000 0.178 | 0.000 -0.225 0.000 | 0.062 0.000 -0.047 | 0.097 0.000 0.042 | -0.034 0.000 0.003 |
| Ta7 | -0.050 0.000 0.234 | 0.000 -0.161 0.000 | 0.032 0.000 -0.018 | -0.073 0.000 -0.066 | -0.046 0.000 -0.180 |
| Ta8 | -0.044 0.000 0.209 | 0.000 -0.213 0.000 | 0.042 0.000 -0.012 | 0.106 0.000 -0.022 | 0.026 0.000 -0.301 |

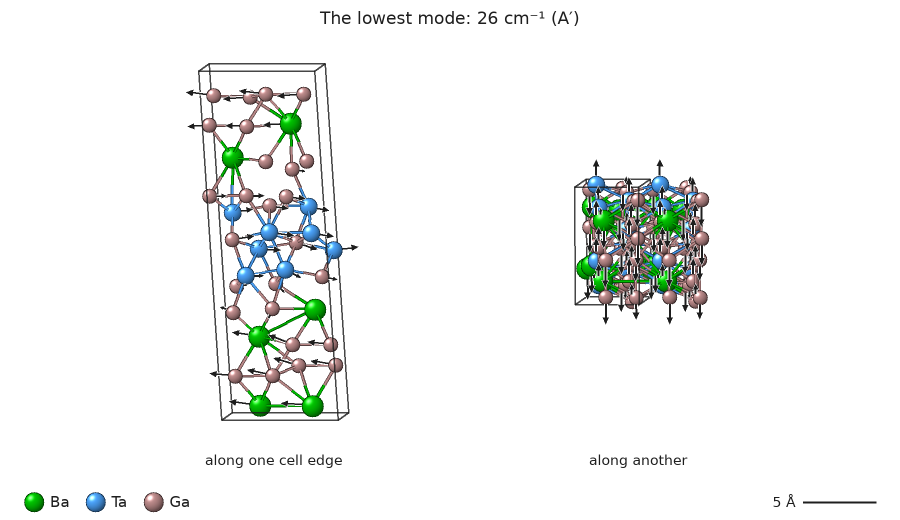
The lowest mode of polymorph S3 of Ba3Ta4Ga13, at 26 cm⁻¹ (A′). Its kinetic energy and motion: Ga 46%, Ta 31%, Ba 24%. The arrows give the atoms' displacements, much enlarged and seen along two edges of the cell. Those under 15% of the largest are left out.

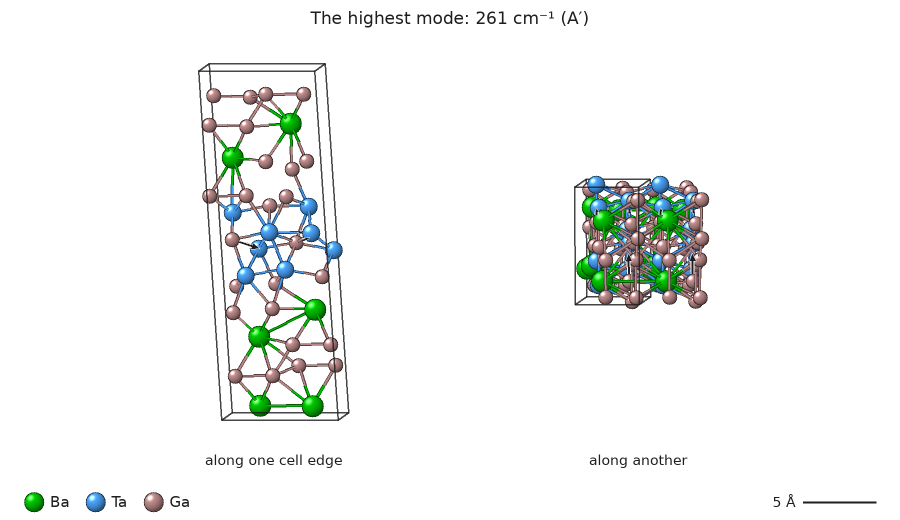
The highest mode of polymorph S3 of Ba3Ta4Ga13, at 261 cm⁻¹ (A′). Its kinetic energy and motion: Ga 82%, Ta 18%. The arrows give the atoms' displacements, much enlarged and seen along two edges of the cell. Those under 15% of the largest are left out.

### Convergence and error bars

To test the settings, a mode was frozen in, by 0.03 Å for the atom that moves most, in both senses. The table has its normal coordinate Q in Å √amu, and the returned forces projected on it, in eV/(Å √amu). The frequency is 521.47 times the root of (F₋ − F₊)/2Q.

| Mode | k-mesh | Cutoff (eV) | Q | F₊ | F₋ | cm⁻¹ |
| --- | --- | --- | --- | --- | --- | --- |
| 26 cm⁻¹ (A′) | 8×5×2 | 500 | 1.29227 | -0.003292 | 0.003277 | 26.29 |
| 26 cm⁻¹ (A′) | 12×7×3 | 500 | 1.29227 | -0.003599 | 0.003155 | 26.66 |
| 26 cm⁻¹ (A′) | 8×5×2 | 650 | 1.29227 | -0.003282 | 0.003286 | 26.29 |
| 261 cm⁻¹ (A′) | 8×5×2 | 500 | 0.29280 | -0.073921 | 0.072966 | 261.17 |
| 261 cm⁻¹ (A′) | 12×7×3 | 500 | 0.29280 | -0.073967 | 0.073047 | 261.28 |
| 261 cm⁻¹ (A′) | 8×5×2 | 650 | 0.29280 | -0.073911 | 0.072985 | 261.18 |

So the mode at 26 cm⁻¹ (A′) moves by 0.37 for the finer mesh, 0.00 for the higher cutoff, 0.01 for freezing the mode in place of single atoms and 0.14 for the noise in the force constants, which add in quadrature to ±0.4 cm⁻¹.

So the mode at 261 cm⁻¹ (A′) moves by 0.11 for the finer mesh, 0.01 for the higher cutoff, 0.12 for freezing the mode in place of single atoms and 0.02 for the noise in the force constants, which add in quadrature to ±0.2 cm⁻¹.

The error bars are numerical, and rounded up. They leave out the functional's own error, which is usually the larger, and all effects of temperature.

### Against the learned potential

The search for structures calculated the same modes in its learned interatomic potential, which is neither PET-MAD nor PET-OMat, and returned the frequencies in the last column.

| Place | DFT (cm⁻¹) | Potential (cm⁻¹) |
| --- | --- | --- |
| 1 | 26 | 27 |
| 2 | 28 | 28 |
| 3 | 33 | 33 |
| 4 | 37 | 37 |
| 5 | 43 | 43 |
| 6 | 50 | 45 |
| 7 | 51 | 50 |
| 8 | 52 | 53 |
| 9 | 56 | 53 |
| 10 | 57 | 56 |
| 11 | 58 | 56 |
| 12 | 59 | 58 |
| 13 | 65 | 59 |
| 14 | 67 | 64 |
| 15 | 69 | 67 |
| 16 | 70 | 67 |
| 17 | 71 | 68 |
| 18 | 73 | 69 |
| 19 | 73 | 71 |
| 20 | 74 | 73 |
| 21 | 75 | 73 |
| 22 | 77 | 74 |
| 23 | 80 | 75 |
| 24 | 81 | 77 |
| 25 | 81 | 79 |
| 26 | 84 | 82 |
| 27 | 84 | 82 |
| 28 | 86 | 83 |
| 29 | 86 | 84 |
| 30 | 89 | 87 |
| 31 | 90 | 87 |
| 32 | 92 | 87 |
| 33 | 92 | 89 |
| 34 | 94 | 91 |
| 35 | 94 | 91 |
| 36 | 95 | 92 |
| 37 | 97 | 93 |
| 38 | 99 | 95 |
| 39 | 100 | 96 |
| 40 | 101 | 97 |
| 41 | 101 | 99 |
| 42 | 102 | 100 |
| 43 | 103 | 100 |
| 44 | 104 | 100 |
| 45 | 105 | 101 |
| 46 | 106 | 102 |
| 47 | 106 | 102 |
| 48 | 107 | 104 |
| 49 | 108 | 105 |
| 50 | 111 | 106 |
| 51 | 112 | 108 |
| 52 | 113 | 110 |
| 53 | 115 | 111 |
| 54 | 116 | 113 |
| 55 | 119 | 116 |
| 56 | 121 | 117 |
| 57 | 122 | 119 |
| 58 | 122 | 119 |
| 59 | 123 | 120 |
| 60 | 126 | 122 |
| 61 | 127 | 123 |
| 62 | 127 | 124 |
| 63 | 128 | 125 |
| 64 | 129 | 126 |
| 65 | 130 | 132 |
| 66 | 134 | 132 |
| 67 | 136 | 134 |
| 68 | 138 | 136 |
| 69 | 140 | 139 |
| 70 | 142 | 139 |
| 71 | 142 | 140 |
| 72 | 145 | 142 |
| 73 | 146 | 143 |
| 74 | 148 | 143 |
| 75 | 153 | 151 |
| 76 | 153 | 151 |
| 77 | 154 | 152 |
| 78 | 156 | 155 |
| 79 | 158 | 157 |
| 80 | 162 | 159 |
| 81 | 162 | 160 |
| 82 | 165 | 162 |
| 83 | 166 | 164 |
| 84 | 166 | 165 |
| 85 | 169 | 165 |
| 86 | 171 | 167 |
| 87 | 172 | 167 |
| 88 | 174 | 168 |
| 89 | 175 | 170 |
| 90 | 176 | 173 |
| 91 | 180 | 174 |
| 92 | 181 | 176 |
| 93 | 181 | 177 |
| 94 | 184 | 177 |
| 95 | 186 | 180 |
| 96 | 187 | 181 |
| 97 | 191 | 183 |
| 98 | 191 | 184 |
| 99 | 193 | 187 |
| 100 | 194 | 188 |
| 101 | 197 | 194 |
| 102 | 198 | 196 |
| 103 | 202 | 196 |
| 104 | 205 | 203 |
| 105 | 208 | 204 |
| 106 | 211 | 206 |
| 107 | 213 | 209 |
| 108 | 216 | 210 |
| 109 | 218 | 210 |
| 110 | 219 | 216 |
| 111 | 220 | 216 |
| 112 | 221 | 217 |
| 113 | 224 | 219 |
| 114 | 229 | 225 |
| 115 | 240 | 233 |
| 116 | 251 | 246 |
| 117 | 261 | 257 |

Paired in order of frequency, the learned potential's 117 optical modes differ from DFT's by 4 cm⁻¹ in root mean square, and by 7 at most. Above 100 cm⁻¹ the potential is 2.4% lower at the median. Its lowest is 27 cm⁻¹ and its highest 257. Each method is on its own relaxed cell.

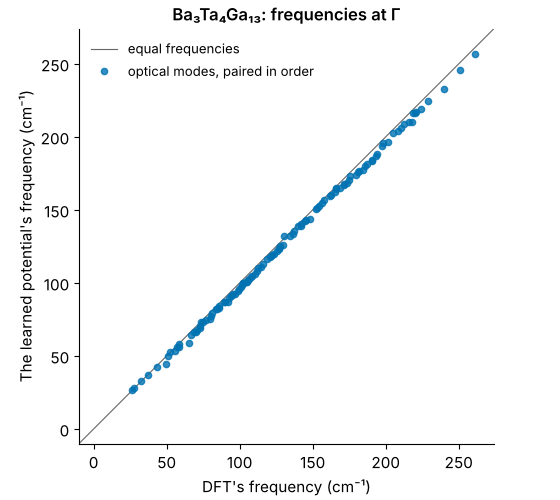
The optical frequencies at Γ of polymorph S3 of Ba3Ta4Ga13, in the learned potential against DFT, paired in order of frequency and not by symmetry. An imaginary frequency is drawn as negative.

```
Our DFT code, r²SCAN+rVV10, a relaxation of the cell and the atoms: 40 atoms (Cm at rest), 8×5×2 k-points, 500 eV, 24 s on one NVIDIA H100 GPU
Our DFT code, r²SCAN+rVV10, the forces and stress at rest: 40 atoms (Cm at rest), 8×5×2 k-points, 500 eV, 7 s on one NVIDIA H100 GPU
Our DFT code, r²SCAN+rVV10, the forces of a displaced cell: 40 atoms (Cm at rest), 8×5×2 k-points, 500 eV, 7 s (median of 160 runs) on one NVIDIA H100 GPU
Our DFT code, r²SCAN+rVV10, the forces of a frozen mode: 40 atoms (Cm at rest), 8×5×2 k-points, 500 eV, 7 s (median of 4 runs) on one NVIDIA H100 GPU
Our DFT code, r²SCAN+rVV10, the forces of a frozen mode: 40 atoms (Cm at rest), 12×7×3 k-points, 500 eV, 15 s (median of 4 runs) on one NVIDIA H100 GPU
Our DFT code, r²SCAN+rVV10, the forces of a frozen mode: 40 atoms (Cm at rest), 8×5×2 k-points, 650 eV, 8 s (median of 4 runs) on one NVIDIA H100 GPU
```

### Limits

Only Γ was calculated, so these modes say nothing of distortions that enlarge the cell. They are harmonic, at 0 K.

## The vibrations under pressure: polymorph S3 of Ba3Ta4Ga13

The modes are from r²SCAN+rVV10, in our DFT code. The log of the vibrations tells of the occupations.

Pressure shortens bonds and usually raises their frequencies, and a mode that falls instead may point to a coming distortion. The elastic constants and the atoms' shifts under strain, from strained cells, gave the cell and the atoms for a small pressure of each sign. Each of those cells then had its force constants calculated as the relaxed one had, by displacements of 0.015 Å in r²SCAN+rVV10, in our DFT code.

The relaxed cell was strained in each of the six ways, in both senses, with the atoms held at their fractional places. The stress in GPa, positive in tension, and the forces in eV/Å are from r²SCAN+rVV10 on a mesh of 9×5×2 k-points. Shears are engineering strains, and tensors are listed as xx, yy, zz, yz, xz and xy. Our DFT code returned:

```
strain xx +1%
stress 1.3972 0.6398 0.3812 -0.0001 0.0015 -0.0004
Ga1 -0.03421 -0.00055 0.00763
Ga2 0.01737 -0.00020 0.00345
Ga3 -0.03323 0.00024 0.00019
Ga4 -0.03151 -0.00011 0.01848
Ga5 0.09024 0.00009 0.00694
Ga6 0.08525 -0.00001 -0.03650
Ga7 0.03925 -0.00001 -0.02630
Ga8 -0.02253 0.00021 0.00300
Ga9 -0.01516 -0.00003 0.00622
Ga10 0.06615 -0.00007 0.04131
Ga11 -0.00802 0.00067 -0.00885
Ga12 0.02461 -0.00002 -0.00432
Ga13 0.05633 0.00029 0.04976
Ga14 -0.02665 -0.00020 -0.00355
Ga15 -0.03886 0.00026 0.01040
Ga16 -0.04954 0.00002 0.00805
Ga17 0.04187 0.00039 -0.01605
Ga18 0.02846 -0.00015 0.02988
Ga19 -0.01194 -0.00030 -0.00435
Ga20 -0.07380 -0.00015 -0.03167
Ga21 0.04337 0.00024 0.00721
Ga22 -0.05251 0.00019 0.00370
Ga23 0.05310 -0.00007 0.01152
Ga24 -0.09076 0.00026 0.02559
Ga25 0.04048 0.00010 -0.02583
Ga26 -0.02528 0.00028 0.00656
Ba1 -0.06024 -0.00020 -0.00542
Ba2 0.00968 -0.00036 0.00424
Ba3 0.00205 -0.00031 -0.00912
Ba4 -0.00553 0.00007 -0.00738
Ba5 -0.02091 -0.00016 0.00341
Ba6 -0.01514 -0.00019 0.00936
Ta1 0.08980 0.00018 -0.04586
Ta2 0.01673 0.00028 0.01412
Ta3 -0.06520 -0.00003 -0.04129
Ta4 -0.09124 0.00018 0.00933
Ta5 0.13473 -0.00045 -0.03594
Ta6 -0.13698 0.00000 -0.04247
Ta7 -0.02792 0.00022 0.06100
Ta8 0.09770 -0.00060 0.00356

strain xx -1%
stress -1.4818 -0.6703 -0.4001 -0.0004 -0.0004 -0.0002
Ga1 0.02854 -0.00066 0.01145
Ga2 -0.01285 -0.00010 -0.00763
Ga3 0.06949 0.00030 0.02187
Ga4 0.04418 -0.00023 -0.00709
Ga5 -0.08728 0.00008 0.01088
Ga6 -0.08226 -0.00011 0.03700
Ga7 -0.04518 0.00002 0.01897
Ga8 -0.00579 0.00038 -0.04146
Ga9 -0.00162 0.00000 -0.00428
Ga10 -0.07654 -0.00010 -0.04077
Ga11 0.01202 0.00081 -0.01136
Ga12 -0.00355 -0.00013 0.00501
Ga13 -0.06176 0.00025 -0.05035
Ga14 0.01464 -0.00026 0.01470
Ga15 0.03668 0.00017 -0.02440
Ga16 0.04400 0.00007 0.00097
Ga17 -0.03052 0.00050 0.03289
Ga18 -0.06181 -0.00007 -0.02059
Ga19 -0.00715 -0.00047 0.01120
Ga20 0.04237 -0.00015 0.01808
Ga21 -0.03576 0.00021 0.00522
Ga22 0.04939 0.00037 -0.00550
Ga23 -0.04782 -0.00017 -0.01874
Ga24 0.09959 0.00039 -0.03398
Ga25 -0.06326 0.00005 0.01715
Ga26 0.02198 0.00049 -0.02844
Ba1 0.09621 -0.00024 -0.01361
Ba2 -0.00836 -0.00042 0.00833
Ba3 -0.01279 -0.00039 0.01692
Ba4 0.01477 0.00008 -0.01012
Ba5 0.04101 -0.00018 0.01849
Ba6 0.01398 -0.00014 -0.00527
Ta1 -0.06094 0.00009 -0.00922
Ta2 0.01122 0.00062 -0.03424
Ta3 0.09184 -0.00021 0.02114
Ta4 0.12278 -0.00002 -0.00237
Ta5 -0.18227 -0.00027 0.06537
Ta6 0.14770 -0.00020 0.07809
Ta7 -0.00460 0.00039 -0.04925
Ta8 -0.11026 -0.00072 0.00491

strain yy +1%
stress 0.6408 1.3580 0.5230 -0.0002 0.0265 -0.0002
Ga1 -0.04284 -0.00055 0.05578
Ga2 -0.00106 -0.00013 0.00489
Ga3 0.01439 0.00028 0.00727
Ga4 0.00358 -0.00028 0.03314
Ga5 0.05620 0.00010 0.00363
Ga6 0.02429 -0.00018 0.00747
Ga7 0.07087 0.00002 0.07946
Ga8 -0.05677 0.00029 -0.02305
Ga9 -0.00310 0.00000 0.00949
Ga10 -0.01429 -0.00008 -0.01687
Ga11 -0.01456 0.00079 -0.04492
Ga12 0.00342 -0.00008 -0.00657
Ga13 0.01026 0.00024 -0.00493
Ga14 -0.05018 -0.00021 0.02526
Ga15 0.01224 0.00019 0.00090
Ga16 -0.04353 0.00008 0.02201
Ga17 -0.00067 0.00048 0.00672
Ga18 -0.00910 -0.00010 0.00901
Ga19 -0.00072 -0.00045 -0.00347
Ga20 -0.06330 -0.00006 -0.02445
Ga21 0.05307 0.00025 0.03953
Ga22 0.01192 0.00027 -0.01060
Ga23 -0.01645 -0.00019 -0.00014
Ga24 0.02714 0.00031 -0.01942
Ga25 -0.00783 0.00007 -0.00715
Ga26 -0.02622 0.00044 -0.01263
Ba1 0.03562 -0.00025 -0.01714
Ba2 0.01078 -0.00041 0.00607
Ba3 -0.02164 -0.00023 0.00821
Ba4 0.00170 0.00010 -0.01279
Ba5 -0.00026 -0.00013 0.01189
Ba6 0.02568 -0.00014 -0.00393
Ta1 0.08567 0.00006 -0.12070
Ta2 0.09869 0.00041 0.04810
Ta3 -0.07934 -0.00009 -0.05828
Ta4 0.05613 0.00004 -0.07126
Ta5 -0.05686 -0.00031 0.07084
Ta6 -0.00601 -0.00019 0.06323
Ta7 -0.04880 0.00028 0.02502
Ta8 -0.03812 -0.00063 -0.07964

strain yy -1%
stress -0.6700 -1.4412 -0.5434 -0.0003 -0.0279 -0.0005
Ga1 0.03878 -0.00064 -0.04317
Ga2 0.00741 -0.00019 -0.00932
Ga3 0.02135 0.00024 0.01316
Ga4 0.00897 -0.00008 -0.02496
Ga5 -0.05126 0.00009 0.01136
Ga6 -0.01747 0.00003 -0.00777
Ga7 -0.07395 -0.00003 -0.09671
Ga8 0.02788 0.00027 -0.01104
Ga9 -0.01552 -0.00001 -0.00877
Ga10 0.01246 -0.00009 0.02224
Ga11 0.01671 0.00067 0.02848
Ga12 0.02070 -0.00005 0.00879
Ga13 -0.01161 0.00028 0.00719
Ga14 0.04096 -0.00023 -0.01290
Ga15 -0.01527 0.00022 -0.01078
Ga16 0.03961 -0.00001 -0.01412
Ga17 0.01367 0.00041 0.00877
Ga18 -0.02193 -0.00013 0.00097
Ga19 -0.02154 -0.00032 0.01104
Ga20 0.03755 -0.00023 0.00817
Ga21 -0.04743 0.00022 -0.02852
Ga22 -0.01602 0.00026 0.00849
Ga23 0.01968 -0.00005 -0.00564
Ga24 -0.03017 0.00032 0.01560
Ga25 -0.01293 0.00009 -0.00333
Ga26 0.02172 0.00033 -0.00831
Ba1 -0.01155 -0.00017 -0.00184
Ba2 -0.00669 -0.00037 0.00657
Ba3 0.01328 -0.00041 -0.00060
Ba4 0.00486 0.00007 -0.00471
Ba5 0.01684 -0.00020 0.01011
Ba6 -0.02788 -0.00017 0.00824
Ta1 -0.05602 0.00021 0.07119
Ta2 -0.07491 0.00039 -0.06493
Ta3 0.10075 -0.00012 0.03925
Ta4 -0.03206 0.00015 0.08626
Ta5 0.02001 -0.00044 -0.05312
Ta6 0.00870 -0.00001 -0.03849
Ta7 0.01973 0.00034 -0.01167
Ta8 0.03256 -0.00065 0.09481

strain zz +1%
stress 0.3905 0.5260 1.7198 -0.0004 -0.0447 -0.0004
Ga1 -0.03432 -0.00069 0.00916
Ga2 0.02231 -0.00015 -0.02369
Ga3 0.02877 0.00027 -0.00754
Ga4 -0.01160 -0.00011 0.00310
Ga5 0.01706 0.00008 -0.01360
Ga6 0.00429 -0.00002 -0.00226
Ga7 0.00902 -0.00002 0.01250
Ga8 -0.02454 0.00036 -0.01285
Ga9 -0.02891 0.00000 -0.02852
Ga10 -0.00141 -0.00012 0.00280
Ga11 -0.02393 0.00068 -0.01171
Ga12 0.03046 -0.00009 0.02143
Ga13 0.01223 0.00029 0.01210
Ga14 -0.01993 -0.00025 -0.01569
Ga15 -0.00552 0.00023 -0.01528
Ga16 -0.04238 -0.00001 -0.02889
Ga17 0.01409 0.00046 0.03922
Ga18 -0.03008 -0.00010 0.01137
Ga19 -0.03818 -0.00039 0.02884
Ga20 -0.04599 -0.00021 -0.00001
Ga21 0.06280 0.00020 -0.03180
Ga22 -0.00903 0.00031 0.00506
Ga23 0.01997 -0.00010 -0.01831
Ga24 0.00814 0.00035 -0.01127
Ga25 -0.01710 0.00004 -0.00581
Ga26 0.00900 0.00040 0.00999
Ba1 0.05095 -0.00017 -0.01143
Ba2 -0.01639 -0.00041 0.00625
Ba3 0.03334 -0.00041 0.00346
Ba4 0.01957 0.00007 -0.00432
Ba5 0.01582 -0.00023 0.01006
Ba6 -0.01177 -0.00016 -0.00108
Ta1 0.03253 0.00014 -0.08974
Ta2 0.09916 0.00052 0.00135
Ta3 -0.00921 -0.00020 -0.02614
Ta4 0.03528 0.00005 0.05245
Ta5 -0.02826 -0.00033 0.07590
Ta6 0.02877 -0.00005 0.01209
Ta7 -0.11189 0.00039 -0.04156
Ta8 -0.04311 -0.00063 0.08437

strain zz -1%
stress -0.3913 -0.5376 -1.8627 -0.0001 0.0500 -0.0003
Ga1 0.02759 -0.00049 0.00786
Ga2 -0.01718 -0.00018 0.02720
Ga3 0.00721 0.00026 0.02318
Ga4 0.02378 -0.00024 0.00481
Ga5 -0.00456 0.00008 0.03401
Ga6 0.00506 -0.00013 0.00739
Ga7 -0.00639 -0.00001 -0.02353
Ga8 -0.00474 0.00017 -0.02099
Ga9 0.01040 -0.00001 0.03835
Ga10 0.00228 -0.00004 0.00359
Ga11 0.02754 0.00079 -0.00369
Ga12 -0.00642 -0.00004 -0.02788
Ga13 -0.01292 0.00026 -0.01222
Ga14 0.00778 -0.00022 0.03293
Ga15 0.00304 0.00020 0.01012
Ga16 0.03312 0.00009 0.04025
Ga17 -0.00178 0.00040 -0.02961
Ga18 -0.00225 -0.00015 0.00509
Ga19 0.01890 -0.00038 -0.03026
Ga20 0.01616 -0.00007 -0.02106
Ga21 -0.05689 0.00026 0.04767
Ga22 0.00711 0.00024 -0.01153
Ga23 -0.01768 -0.00014 0.01897
Ga24 -0.01380 0.00027 0.00930
Ga25 -0.00340 0.00011 -0.01093
Ga26 -0.01350 0.00036 -0.02567
Ba1 -0.03032 -0.00026 -0.00788
Ba2 0.02268 -0.00037 0.00654
Ba3 -0.04702 -0.00026 0.00287
Ba4 -0.01574 0.00013 -0.01418
Ba5 0.00098 -0.00008 0.01082
Ba6 0.01581 -0.00017 0.00586
Ta1 0.00785 0.00014 0.03100
Ta2 -0.07559 0.00036 -0.02035
Ta3 0.02549 -0.00004 0.00357
Ta4 -0.00598 0.00011 -0.04774
Ta5 -0.01502 -0.00039 -0.05853
Ta6 -0.02970 -0.00013 0.01547
Ta7 0.08046 0.00022 0.06089
Ta8 0.03766 -0.00066 -0.08171

strain yz +2%
stress -0.0055 -0.0494 -0.0257 1.0791 0.0000 0.0428
Ga1 -0.00036 0.11828 0.00741
Ga2 0.00414 0.01995 -0.00534
Ga3 0.01676 0.00634 0.01273
Ga4 0.00586 -0.05299 0.00599
Ga5 0.00223 0.01033 0.00811
Ga6 0.00668 0.00891 -0.00194
Ga7 -0.00204 0.20157 -0.00498
Ga8 -0.01540 0.00407 -0.01613
Ga9 -0.00844 0.02729 -0.00329
Ga10 -0.00428 -0.00260 0.00128
Ga11 0.00171 0.03139 -0.01057
Ga12 0.01161 -0.01993 0.00443
Ga13 0.00013 0.00927 0.00506
Ga14 -0.00404 0.01028 0.00573
Ga15 -0.00329 -0.00678 -0.00691
Ga16 -0.00806 0.02201 0.00514
Ga17 0.00676 -0.00050 0.00980
Ga18 -0.01534 0.00584 0.00170
Ga19 -0.01058 -0.03219 0.00747
Ga20 -0.01371 -0.01331 -0.00757
Ga21 0.00574 0.00691 0.00610
Ga22 -0.00355 0.02178 0.00120
Ga23 0.00292 0.00997 -0.00417
Ga24 0.00432 -0.00250 -0.00101
Ga25 -0.00973 0.00676 -0.00235
Ga26 -0.00136 0.00188 -0.01310
Ba1 0.01135 -0.01183 -0.00899
Ba2 0.00049 -0.00413 0.00607
Ba3 -0.00486 -0.01571 0.00459
Ba4 0.00486 -0.00318 -0.00877
Ba5 0.00844 -0.00810 0.01234
Ba6 -0.00089 -0.02799 0.00187
Ta1 0.01865 -0.11566 -0.02615
Ta2 0.00964 0.03229 -0.01163
Ta3 0.00654 -0.06877 -0.01011
Ta4 0.00988 -0.08888 0.00583
Ta5 -0.01733 0.01451 0.00561
Ta6 -0.00235 0.01714 0.00968
Ta7 -0.01441 -0.01140 0.00719
Ta8 0.00128 -0.10033 0.00768

strain yz -2%
stress -0.0060 -0.0496 -0.0252 -1.0798 -0.0003 -0.0436
Ga1 -0.00026 -0.11945 0.00740
Ga2 0.00420 -0.02020 -0.00547
Ga3 0.01675 -0.00589 0.01263
Ga4 0.00583 0.05270 0.00614
Ga5 0.00216 -0.01023 0.00823
Ga6 0.00685 -0.00899 -0.00201
Ga7 -0.00202 -0.20159 -0.00506
Ga8 -0.01565 -0.00357 -0.01610
Ga9 -0.00862 -0.02727 -0.00356
Ga10 -0.00437 0.00242 0.00128
Ga11 0.00167 -0.02998 -0.01036
Ga12 0.01186 0.01973 0.00459
Ga13 -0.00008 -0.00871 0.00494
Ga14 -0.00423 -0.01074 0.00600
Ga15 -0.00330 0.00712 -0.00721
Ga16 -0.00824 -0.02195 0.00527
Ga17 0.00671 0.00136 0.00982
Ga18 -0.01536 -0.00598 0.00194
Ga19 -0.01061 0.03139 0.00739
Ga20 -0.01379 0.01305 -0.00788
Ga21 0.00577 -0.00642 0.00594
Ga22 -0.00375 -0.02122 0.00134
Ga23 0.00300 -0.01018 -0.00413
Ga24 0.00434 0.00309 -0.00096
Ga25 -0.01008 -0.00666 -0.00256
Ga26 -0.00128 -0.00111 -0.01274
Ba1 0.01158 0.01146 -0.00877
Ba2 0.00071 0.00336 0.00576
Ba3 -0.00483 0.01503 0.00463
Ba4 0.00494 0.00335 -0.00859
Ba5 0.00860 0.00779 0.01201
Ba6 -0.00089 0.02770 0.00192
Ta1 0.01910 0.11597 -0.02604
Ta2 0.00990 -0.03148 -0.01147
Ta3 0.00656 0.06845 -0.01025
Ta4 0.00960 0.08913 0.00564
Ta5 -0.01762 -0.01527 0.00598
Ta6 -0.00240 -0.01724 0.00955
Ta7 -0.01403 0.01200 0.00679
Ta8 0.00128 0.09903 0.00796

strain xz +2%
stress -0.0271 0.0334 -0.1193 -0.0001 0.9822 -0.0004
Ga1 -0.00386 -0.00065 -0.05052
Ga2 0.00053 -0.00022 0.02145
Ga3 -0.01077 0.00025 -0.01267
Ga4 0.04946 -0.00012 -0.00972
Ga5 -0.03955 0.00005 0.00968
Ga6 -0.02623 -0.00001 0.00850
Ga7 -0.04704 -0.00011 -0.00592
Ga8 0.00084 0.00030 -0.01045
Ga9 0.00514 0.00001 -0.00947
Ga10 0.04458 -0.00002 -0.01111
Ga11 -0.00191 0.00076 -0.03030
Ga12 0.01417 0.00000 0.01777
Ga13 0.06884 0.00030 -0.02079
Ga14 -0.01404 -0.00027 -0.02470
Ga15 0.02456 0.00029 0.00437
Ga16 -0.01174 0.00006 -0.02017
Ga17 -0.01091 0.00041 0.01872
Ga18 0.00715 -0.00016 0.02581
Ga19 -0.00992 -0.00038 -0.01532
Ga20 -0.04631 -0.00013 -0.06118
Ga21 -0.03730 0.00024 0.06963
Ga22 0.00549 0.00018 -0.02254
Ga23 0.02534 -0.00014 0.01015
Ga24 0.06016 0.00028 0.05421
Ga25 -0.00919 0.00012 0.01948
Ga26 0.01943 0.00035 -0.03304
Ba1 -0.00643 -0.00020 0.06995
Ba2 -0.00235 -0.00044 -0.03357
Ba3 -0.02044 -0.00039 0.09590
Ba4 -0.00944 0.00016 0.03424
Ba5 0.02112 -0.00015 -0.00371
Ba6 0.01656 -0.00017 -0.04622
Ta1 -0.01013 0.00020 -0.11858
Ta2 0.08426 0.00039 0.13284
Ta3 -0.02085 -0.00010 0.07098
Ta4 0.04578 0.00010 -0.00130
Ta5 -0.08338 -0.00041 0.05597
Ta6 -0.11181 -0.00021 -0.06444
Ta7 0.01431 0.00045 -0.10245
Ta8 0.02588 -0.00064 -0.01149

strain xz -2%
stress -0.0313 -0.0746 0.0705 -0.0004 -0.9846 -0.0004
Ga1 0.00329 -0.00050 0.06754
Ga2 0.00560 -0.00011 -0.02946
Ga3 0.04671 0.00026 0.03875
Ga4 -0.03493 -0.00021 0.02344
Ga5 0.04782 0.00012 0.00225
Ga6 0.03203 -0.00009 -0.00883
Ga7 0.04145 0.00011 -0.00163
Ga8 -0.02655 0.00024 -0.02480
Ga9 -0.02144 -0.00002 0.00808
Ga10 -0.05687 -0.00016 0.01156
Ga11 0.00370 0.00068 0.00912
Ga12 0.00782 -0.00013 -0.01135
Ga13 -0.07033 0.00022 0.02659
Ga14 0.00146 -0.00019 0.03410
Ga15 -0.03197 0.00016 -0.01993
Ga16 0.00379 0.00001 0.03116
Ga17 0.01861 0.00043 0.00007
Ga18 -0.04119 -0.00008 -0.02180
Ga19 -0.01323 -0.00036 0.02513
Ga20 0.01683 -0.00014 0.04599
Ga21 0.04849 0.00019 -0.05268
Ga22 -0.00532 0.00037 0.02475
Ga23 -0.02281 -0.00010 -0.02150
Ga24 -0.05560 0.00032 -0.05700
Ga25 -0.01326 0.00003 -0.02548
Ga26 -0.02109 0.00038 0.00720
Ba1 0.03068 -0.00024 -0.08808
Ba2 0.00684 -0.00034 0.04480
Ba3 0.00543 -0.00030 -0.08684
Ba4 0.01820 0.00001 -0.05130
Ba5 -0.00102 -0.00019 0.02478
Ba6 -0.01630 -0.00014 0.04960
Ta1 0.04191 0.00004 0.06054
Ta2 -0.05452 0.00045 -0.15145
Ta3 0.04662 -0.00013 -0.08697
Ta4 -0.00346 0.00009 0.01610
Ta5 0.04368 -0.00032 -0.04040
Ta6 0.11705 0.00001 0.09539
Ta7 -0.05467 0.00020 0.11258
Ta8 -0.04345 -0.00059 0.01996

strain xy +2%
stress -0.0251 -0.0666 -0.0087 0.0430 -0.0015 1.1402
Ga1 -0.00514 -0.13392 0.00802
Ga2 0.00116 0.00012 -0.00205
Ga3 0.01637 -0.03317 0.00581
Ga4 0.00505 0.00904 0.00261
Ga5 0.00691 0.04590 0.00746
Ga6 0.00193 0.01203 0.00092
Ga7 0.00187 0.06929 -0.00542
Ga8 -0.01367 0.02853 -0.01562
Ga9 -0.00776 0.01303 0.00086
Ga10 0.00055 -0.01107 0.00108
Ga11 -0.00191 0.01727 -0.00743
Ga12 0.00958 0.00116 -0.00012
Ga13 -0.00178 -0.03981 0.00030
Ga14 -0.00705 -0.01367 0.00748
Ga15 -0.00066 0.02727 -0.00286
Ga16 -0.00125 -0.10064 0.00327
Ga17 0.00608 -0.00631 0.00677
Ga18 -0.01538 0.02014 0.00875
Ga19 -0.00956 0.01474 0.00275
Ga20 -0.01515 -0.08855 -0.01119
Ga21 0.00520 0.12551 0.00730
Ga22 -0.00073 0.03178 -0.00283
Ga23 0.00157 -0.03135 -0.00168
Ga24 -0.00317 0.00238 -0.00161
Ga25 -0.00780 0.01680 -0.00846
Ga26 -0.00395 -0.02510 -0.00638
Ba1 0.01348 0.05642 -0.00889
Ba2 0.00133 0.02853 0.00697
Ba3 -0.00340 -0.02865 0.00359
Ba4 0.00368 -0.02145 -0.00911
Ba5 0.01014 -0.03068 0.01141
Ba6 -0.00192 0.03340 0.00157
Ta1 0.01571 0.07265 -0.03121
Ta2 0.01604 0.02388 -0.00666
Ta3 0.00891 -0.02471 -0.01072
Ta4 0.01647 0.00273 0.00434
Ta5 -0.02754 0.02657 0.01176
Ta6 0.01277 -0.09833 0.01638
Ta7 -0.02175 -0.01052 0.01112
Ta8 -0.00526 0.01875 0.00170

strain xy -2%
stress -0.0247 -0.0672 -0.0084 -0.0435 -0.0016 -1.1409
Ga1 -0.00533 0.13271 0.00792
Ga2 0.00131 -0.00039 -0.00202
Ga3 0.01648 0.03373 0.00560
Ga4 0.00509 -0.00936 0.00251
Ga5 0.00694 -0.04573 0.00748
Ga6 0.00198 -0.01217 0.00105
Ga7 0.00152 -0.06932 -0.00532
Ga8 -0.01356 -0.02797 -0.01577
Ga9 -0.00790 -0.01311 0.00091
Ga10 0.00064 0.01093 0.00115
Ga11 -0.00182 -0.01587 -0.00749
Ga12 0.00978 -0.00130 -0.00001
Ga13 -0.00179 0.04032 0.00005
Ga14 -0.00702 0.01324 0.00767
Ga15 -0.00061 -0.02685 -0.00306
Ga16 -0.00099 0.10075 0.00332
Ga17 0.00618 0.00715 0.00707
Ga18 -0.01527 -0.02039 0.00876
Ga19 -0.00964 -0.01545 0.00301
Ga20 -0.01532 0.08830 -0.01122
Ga21 0.00526 -0.12510 0.00720
Ga22 -0.00089 -0.03123 -0.00267
Ga23 0.00154 0.03116 -0.00186
Ga24 -0.00301 -0.00178 -0.00160
Ga25 -0.00825 -0.01669 -0.00861
Ga26 -0.00399 0.02583 -0.00630
Ba1 0.01356 -0.05685 -0.00911
Ba2 0.00152 -0.02928 0.00669
Ba3 -0.00332 0.02798 0.00361
Ba4 0.00352 0.02163 -0.00892
Ba5 0.01020 0.03032 0.01151
Ba6 -0.00179 -0.03370 0.00159
Ta1 0.01591 -0.07243 -0.03133
Ta2 0.01639 -0.02306 -0.00686
Ta3 0.00865 0.02446 -0.01049
Ta4 0.01645 -0.00253 0.00442
Ta5 -0.02788 -0.02728 0.01188
Ta6 0.01269 0.09819 0.01645
Ta7 -0.02198 0.01115 0.01106
Ta8 -0.00527 -0.01999 0.00171
```

### The squeezed cell

Its vectors, as rows in Å, are:

```
 0.0000   4.3907   0.0000
-0.5178   0.0000   8.0785
23.8918  -2.1953   0.0175
```

It returned this stress in GPa, positive in tension:

```
-0.8020   0.0001   0.0029
 0.0001  -0.7912   0.0001
 0.0029   0.0001  -0.7993
```

So its pressure is +0.7979 GPa from the relaxed cell's -0.0005, at a volume -1.20% from it. The largest force left on an atom is 2.8 meV/Å. Its displaced cells returned these forces in eV/Å, with the shifts in Å:

```
at rest
Ga1 -0.00068 -0.00025 0.00138
Ga2 0.00005 0.00016 -0.00019
Ga3 -0.00015 -0.00010 -0.00034
Ga4 0.00071 0.00012 0.00165
Ga5 0.00017 -0.00006 0.00076
Ga6 0.00209 0.00026 -0.00110
Ga7 0.00081 -0.00061 -0.00045
Ga8 -0.00073 -0.00028 -0.00018
Ga9 0.00068 0.00008 -0.00041
Ga10 -0.00015 0.00007 0.00081
Ga11 -0.00095 0.00086 -0.00156
Ga12 0.00004 -0.00002 0.00061
Ga13 -0.00036 0.00013 0.00119
Ga14 -0.00106 -0.00048 -0.00138
Ga15 0.00000 -0.00021 -0.00068
Ga16 0.00056 0.00032 -0.00046
Ga17 0.00153 0.00025 0.00031
Ga18 0.00084 -0.00016 0.00044
Ga19 -0.00015 0.00025 0.00041
Ga20 -0.00150 -0.00003 -0.00066
Ga21 0.00014 0.00063 -0.00091
Ga22 -0.00166 0.00031 0.00100
Ga23 0.00103 -0.00017 -0.00106
Ga24 -0.00010 0.00001 0.00000
Ga25 0.00003 -0.00029 -0.00003
Ga26 -0.00017 -0.00034 0.00041
Ba1 -0.00080 -0.00028 0.00012
Ba2 0.00016 -0.00019 -0.00031
Ba3 0.00094 -0.00054 -0.00046
Ba4 -0.00025 0.00040 -0.00018
Ba5 -0.00137 -0.00012 -0.00018
Ba6 -0.00074 0.00004 0.00018
Ta1 -0.00146 0.00024 0.00075
Ta2 -0.00222 -0.00024 0.00168
Ta3 0.00047 0.00055 0.00021
Ta4 -0.00159 -0.00038 -0.00087
Ta5 0.00100 -0.00020 -0.00163
Ta6 0.00106 -0.00041 0.00059
Ta7 0.00114 0.00071 0.00108
Ta8 0.00263 -0.00002 -0.00055

Ga1 moved by 0.01494 -0.00137 0.00001
Ga1 -0.10900 0.01035 -0.00411
Ga2 -0.00002 0.00016 -0.00009
Ga3 -0.00005 -0.00012 0.00034
Ga4 0.01746 0.00061 -0.00716
Ga5 -0.00017 -0.00007 0.00075
Ga6 0.00229 0.00030 -0.00100
Ga7 -0.00017 -0.00065 0.00019
Ga8 0.01704 -0.00245 0.00593
Ga9 -0.00045 0.00008 -0.00016
Ga10 0.00300 0.00000 0.00147
Ga11 0.01151 0.00138 0.01009
Ga12 0.00000 -0.00001 0.00072
Ga13 -0.00062 0.00011 0.00109
Ga14 -0.00712 -0.00008 -0.00463
Ga15 0.00022 -0.00020 -0.00071
Ga16 -0.00504 -0.00170 0.00512
Ga17 0.00115 0.00042 0.00007
Ga18 0.00038 -0.00017 0.00019
Ga19 -0.00047 0.00026 -0.00024
Ga20 -0.00430 -0.00011 -0.00207
Ga21 0.00018 0.00071 -0.00161
Ga22 -0.00173 0.00031 0.00102
Ga23 0.00178 -0.00025 -0.00189
Ga24 0.00082 0.00006 0.00114
Ga25 -0.00031 -0.00029 0.00005
Ga26 0.00070 -0.00032 0.00055
Ba1 0.00118 -0.00019 0.00081
Ba2 0.00120 -0.00020 -0.00035
Ba3 0.00079 -0.00055 -0.00050
Ba4 -0.00040 0.00040 -0.00005
Ba5 -0.00015 -0.00010 -0.00189
Ba6 -0.00053 0.00004 0.00005
Ta1 -0.00153 0.00021 -0.00043
Ta2 -0.00040 -0.00021 -0.00047
Ta3 0.00030 0.00070 -0.00247
Ta4 -0.00201 -0.00036 -0.00150
Ta5 0.00101 -0.00019 -0.00181
Ta6 0.02184 -0.00881 -0.01734
Ta7 0.04363 0.00152 0.02586
Ta8 0.00797 -0.00057 -0.00497

Ga1 moved by -0.01494 0.00137 -0.00001
Ga1 0.10791 -0.01114 0.00763
Ga2 0.00012 0.00016 -0.00028
Ga3 -0.00026 -0.00009 -0.00101
Ga4 -0.01500 -0.00032 0.00976
Ga5 0.00051 -0.00005 0.00079
Ga6 0.00189 0.00022 -0.00120
Ga7 0.00179 -0.00056 -0.00109
Ga8 -0.01833 0.00164 -0.00619
Ga9 0.00181 0.00008 -0.00065
Ga10 -0.00338 0.00016 0.00016
Ga11 -0.01287 0.00038 -0.01262
Ga12 0.00008 -0.00002 0.00051
Ga13 -0.00010 0.00015 0.00129
Ga14 0.00493 -0.00086 0.00196
Ga15 -0.00021 -0.00021 -0.00065
Ga16 0.00638 0.00241 -0.00597
Ga17 0.00185 0.00009 0.00052
Ga18 0.00131 -0.00016 0.00069
Ga19 0.00016 0.00023 0.00105
Ga20 0.00132 0.00004 0.00052
Ga21 0.00011 0.00054 -0.00021
Ga22 -0.00159 0.00032 0.00098
Ga23 0.00024 -0.00010 -0.00020
Ga24 -0.00102 -0.00004 -0.00118
Ga25 0.00037 -0.00028 -0.00010
Ga26 -0.00102 -0.00035 0.00027
Ba1 -0.00261 -0.00038 -0.00055
Ba2 -0.00086 -0.00019 -0.00027
Ba3 0.00108 -0.00052 -0.00043
Ba4 -0.00011 0.00039 -0.00032
Ba5 -0.00257 -0.00014 0.00154
Ba6 -0.00096 0.00004 0.00030
Ta1 -0.00145 0.00027 0.00193
Ta2 -0.00408 -0.00028 0.00385
Ta3 0.00070 0.00040 0.00284
Ta4 -0.00120 -0.00040 -0.00024
Ta5 0.00101 -0.00021 -0.00144
Ta6 -0.01935 0.00842 0.01876
Ta7 -0.04321 -0.00015 -0.02510
Ta8 -0.00340 0.00053 0.00437

Ga1 moved by -0.00096 0.00000 0.01497
Ga1 0.00100 -0.00026 -0.07931
Ga2 0.00028 0.00016 -0.00028
Ga3 0.00085 -0.00010 -0.00041
Ga4 -0.00877 0.00012 -0.00077
Ga5 0.00027 -0.00006 0.00052
Ga6 0.00147 0.00026 -0.00141
Ga7 0.00093 -0.00060 -0.00009
Ga8 0.00050 -0.00027 -0.00549
Ga9 0.00144 0.00008 -0.00093
Ga10 -0.00012 0.00007 0.00124
Ga11 0.01018 0.00087 0.00015
Ga12 0.00003 -0.00002 0.00058
Ga13 -0.00059 0.00013 0.00155
Ga14 0.00064 -0.00048 0.02274
Ga15 0.00005 -0.00020 -0.00074
Ga16 0.00949 0.00033 0.00810
Ga17 0.00204 0.00026 0.00108
Ga18 0.00103 -0.00016 0.00057
Ga19 0.00039 0.00024 0.00071
Ga20 -0.00527 -0.00004 0.02290
Ga21 0.00055 0.00062 -0.00083
Ga22 -0.00145 0.00032 0.00089
Ga23 0.00042 -0.00017 0.00091
Ga24 -0.00050 0.00002 0.00035
Ga25 0.00011 -0.00030 0.00001
Ga26 -0.00153 -0.00033 -0.00013
Ba1 0.00058 -0.00028 -0.00034
Ba2 -0.00019 -0.00019 0.00015
Ba3 0.00072 -0.00054 -0.00029
Ba4 -0.00007 0.00039 -0.00067
Ba5 -0.00181 -0.00013 0.00393
Ba6 -0.00076 0.00003 0.00017
Ta1 0.00224 0.00024 0.00184
Ta2 -0.00205 -0.00025 0.00395
Ta3 -0.00166 0.00054 -0.00086
Ta4 -0.00317 -0.00039 -0.00107
Ta5 0.00012 -0.00019 -0.00326
Ta6 -0.02782 -0.00041 0.01566
Ta7 0.02169 0.00071 0.01108
Ta8 -0.00124 -0.00002 -0.00219

Ga1 moved by 0.00096 0.00000 -0.01497
Ga1 -0.00131 -0.00024 0.08238
Ga2 -0.00018 0.00016 -0.00009
Ga3 -0.00116 -0.00010 -0.00027
Ga4 0.01050 0.00013 0.00412
Ga5 0.00009 -0.00006 0.00101
Ga6 0.00271 0.00026 -0.00080
Ga7 0.00068 -0.00062 -0.00081
Ga8 -0.00214 -0.00029 0.00506
Ga9 -0.00008 0.00007 0.00013
Ga10 -0.00017 0.00007 0.00038
Ga11 -0.01186 0.00085 -0.00326
Ga12 0.00005 -0.00001 0.00064
Ga13 -0.00014 0.00013 0.00083
Ga14 -0.00266 -0.00047 -0.02708
Ga15 -0.00004 -0.00021 -0.00062
Ga16 -0.00859 0.00031 -0.00913
Ga17 0.00098 0.00024 -0.00046
Ga18 0.00065 -0.00017 0.00031
Ga19 -0.00069 0.00025 0.00010
Ga20 0.00217 -0.00003 -0.02279
Ga21 -0.00023 0.00063 -0.00098
Ga22 -0.00186 0.00030 0.00111
Ga23 0.00164 -0.00017 -0.00307
Ga24 0.00033 0.00001 -0.00035
Ga25 -0.00005 -0.00028 -0.00006
Ga26 0.00121 -0.00034 0.00095
Ba1 -0.00217 -0.00028 0.00058
Ba2 0.00052 -0.00019 -0.00077
Ba3 0.00113 -0.00053 -0.00064
Ba4 -0.00044 0.00040 0.00031
Ba5 -0.00093 -0.00011 -0.00430
Ba6 -0.00072 0.00004 0.00018
Ta1 -0.00519 0.00024 -0.00032
Ta2 -0.00230 -0.00024 -0.00056
Ta3 0.00234 0.00055 0.00110
Ta4 0.00002 -0.00037 -0.00069
Ta5 0.00190 -0.00020 0.00001
Ta6 0.02960 -0.00042 -0.01438
Ta7 -0.01973 0.00071 -0.00891
Ta8 0.00612 -0.00002 0.00114

Ga2 moved by 0.01494 -0.00137 0.00001
Ga1 -0.00075 -0.00025 0.00160
Ga2 -0.03284 0.00761 -0.01065
Ga3 0.00010 -0.00011 -0.00045
Ga4 0.00068 0.00013 0.00175
Ga5 -0.00012 -0.00007 0.00061
Ga6 0.00278 0.00026 -0.00093
Ga7 0.00068 -0.00060 0.00040
Ga8 -0.00050 -0.00028 -0.00027
Ga9 0.00050 0.00008 -0.00042
Ga10 -0.00032 0.00007 0.00072
Ga11 -0.00103 0.00087 -0.00167
Ga12 -0.00143 -0.00034 -0.00017
Ga13 -0.00066 0.00022 0.00110
Ga14 -0.00104 -0.00047 -0.00138
Ga15 0.02116 -0.00281 0.00119
Ga16 0.00048 0.00033 -0.00033
Ga17 0.00154 0.00024 0.00018
Ga18 0.00473 -0.00005 0.00125
Ga19 -0.00013 0.00025 0.00042
Ga20 -0.00168 -0.00004 -0.00076
Ga21 -0.00014 0.00062 -0.00095
Ga22 -0.00113 0.00023 -0.00105
Ga23 0.00110 -0.00017 -0.00106
Ga24 -0.00034 0.00001 0.00016
Ga25 -0.00812 -0.00405 0.00097
Ga26 -0.00104 -0.00035 0.00049
Ba1 -0.00061 -0.00028 -0.00002
Ba2 0.00368 -0.00034 -0.00132
Ba3 0.00009 -0.00053 0.00038
Ba4 0.00849 -0.00027 0.00532
Ba5 -0.00149 -0.00013 -0.00009
Ba6 0.00406 0.00005 0.00420
Ta1 -0.00074 0.00025 0.00065
Ta2 -0.00120 -0.00026 0.00141
Ta3 0.00051 0.00056 -0.00004
Ta4 -0.00157 -0.00035 -0.00089
Ta5 0.00148 -0.00030 -0.00141
Ta6 0.00091 -0.00042 0.00056
Ta7 0.00148 0.00071 0.00115
Ta8 0.00240 -0.00001 -0.00064

Ga2 moved by -0.01494 0.00137 -0.00001
Ga1 -0.00061 -0.00025 0.00116
Ga2 0.03239 -0.00723 0.01001
Ga3 -0.00040 -0.00010 -0.00024
Ga4 0.00076 0.00012 0.00156
Ga5 0.00047 -0.00005 0.00091
Ga6 0.00142 0.00026 -0.00125
Ga7 0.00096 -0.00062 -0.00129
Ga8 -0.00097 -0.00028 -0.00009
Ga9 0.00086 0.00007 -0.00040
Ga10 0.00002 0.00007 0.00090
Ga11 -0.00086 0.00085 -0.00146
Ga12 0.00149 0.00031 0.00166
Ga13 -0.00005 0.00004 0.00125
Ga14 -0.00109 -0.00048 -0.00137
Ga15 -0.02075 0.00217 -0.00244
Ga16 0.00063 0.00031 -0.00058
Ga17 0.00150 0.00026 0.00047
Ga18 -0.00305 -0.00029 -0.00034
Ga19 -0.00019 0.00024 0.00040
Ga20 -0.00132 -0.00003 -0.00055
Ga21 0.00042 0.00063 -0.00087
Ga22 -0.00221 0.00039 0.00303
Ga23 0.00095 -0.00017 -0.00106
Ga24 0.00013 0.00001 -0.00015
Ga25 0.00831 0.00361 -0.00114
Ga26 0.00074 -0.00032 0.00033
Ba1 -0.00098 -0.00029 0.00027
Ba2 -0.00341 -0.00005 0.00077
Ba3 0.00192 -0.00055 -0.00135
Ba4 -0.00917 0.00112 -0.00586
Ba5 -0.00124 -0.00011 -0.00028
Ba6 -0.00549 0.00003 -0.00372
Ta1 -0.00219 0.00023 0.00084
Ta2 -0.00327 -0.00022 0.00195
Ta3 0.00044 0.00053 0.00045
Ta4 -0.00159 -0.00041 -0.00083
Ta5 0.00054 -0.00010 -0.00184
Ta6 0.00121 -0.00041 0.00062
Ta7 0.00082 0.00071 0.00101
Ta8 0.00286 -0.00003 -0.00046

Ga2 moved by -0.00096 0.00000 0.01497
Ga1 -0.00058 -0.00024 0.00128
Ga2 -0.00803 0.00017 -0.09288
Ga3 -0.00048 -0.00011 -0.00084
Ga4 0.00069 0.00012 0.00152
Ga5 0.00027 -0.00006 0.00079
Ga6 0.00151 0.00025 0.00002
Ga7 0.00099 -0.00061 -0.00011
Ga8 -0.00079 -0.00029 -0.00004
Ga9 0.00069 0.00008 -0.00035
Ga10 -0.00032 0.00008 0.00071
Ga11 -0.00103 0.00087 -0.00136
Ga12 -0.00338 -0.00001 0.04881
Ga13 -0.00105 0.00013 0.00199
Ga14 -0.00109 -0.00048 -0.00133
Ga15 0.00748 -0.00021 -0.00231
Ga16 0.00054 0.00032 -0.00053
Ga17 0.00174 0.00025 0.00014
Ga18 0.00299 -0.00017 0.00053
Ga19 0.00014 0.00025 0.00056
Ga20 -0.00136 -0.00003 -0.00065
Ga21 -0.00039 0.00063 -0.00085
Ga22 -0.00553 0.00032 0.00053
Ga23 0.00113 -0.00017 -0.00092
Ga24 0.00014 0.00002 -0.00005
Ga25 -0.00804 -0.00029 0.02623
Ga26 -0.00054 -0.00034 0.00077
Ba1 -0.00077 -0.00029 0.00011
Ba2 -0.00041 -0.00019 0.00090
Ba3 0.00089 -0.00054 -0.00051
Ba4 0.00624 0.00039 0.00126
Ba5 -0.00154 -0.00012 -0.00017
Ba6 0.00874 0.00004 0.01464
Ta1 -0.00042 0.00022 0.00071
Ta2 -0.00164 -0.00024 0.00180
Ta3 0.00045 0.00055 0.00004
Ta4 -0.00129 -0.00039 -0.00046
Ta5 -0.00045 -0.00019 -0.00129
Ta6 0.00102 -0.00042 0.00060
Ta7 0.00117 0.00071 0.00112
Ta8 0.00232 -0.00001 -0.00041

Ga2 moved by 0.00096 0.00000 -0.01497
Ga1 -0.00078 -0.00027 0.00148
Ga2 0.00834 0.00016 0.09485
Ga3 0.00018 -0.00010 0.00014
Ga4 0.00074 0.00012 0.00179
Ga5 0.00006 -0.00006 0.00073
Ga6 0.00271 0.00027 -0.00225
Ga7 0.00065 -0.00061 -0.00079
Ga8 -0.00068 -0.00027 -0.00032
Ga9 0.00068 0.00008 -0.00047
Ga10 0.00002 0.00006 0.00091
Ga11 -0.00086 0.00085 -0.00176
Ga12 0.00352 -0.00002 -0.05055
Ga13 0.00030 0.00013 0.00037
Ga14 -0.00103 -0.00047 -0.00142
Ga15 -0.00767 -0.00021 0.00086
Ga16 0.00057 0.00032 -0.00037
Ga17 0.00131 0.00026 0.00049
Ga18 -0.00132 -0.00016 0.00035
Ga19 -0.00044 0.00024 0.00026
Ga20 -0.00163 -0.00004 -0.00066
Ga21 0.00067 0.00063 -0.00096
Ga22 0.00215 0.00031 0.00152
Ga23 0.00094 -0.00017 -0.00121
Ga24 -0.00037 0.00001 0.00005
Ga25 0.00786 -0.00029 -0.02600
Ga26 0.00020 -0.00033 0.00007
Ba1 -0.00082 -0.00028 0.00013
Ba2 0.00070 -0.00019 -0.00146
Ba3 0.00098 -0.00053 -0.00041
Ba4 -0.00683 0.00040 -0.00164
Ba5 -0.00121 -0.00012 -0.00020
Ba6 -0.00987 0.00003 -0.01388
Ta1 -0.00253 0.00025 0.00077
Ta2 -0.00283 -0.00024 0.00157
Ta3 0.00050 0.00055 0.00038
Ta4 -0.00187 -0.00037 -0.00128
Ta5 0.00251 -0.00021 -0.00197
Ta6 0.00110 -0.00040 0.00057
Ta7 0.00113 0.00071 0.00103
Ta8 0.00293 -0.00003 -0.00070

Ga3 moved by 0.01494 -0.00137 0.00001
Ga1 -0.00058 -0.00027 0.00239
Ga2 0.00030 0.00015 -0.00050
Ga3 -0.05623 0.00626 -0.00977
Ga4 0.00146 0.00011 0.00234
Ga5 0.00028 -0.00006 0.00081
Ga6 0.00204 0.00027 -0.00100
Ga7 0.00105 -0.00062 -0.00055
Ga8 0.00063 -0.00031 0.00009
Ga9 -0.00709 -0.00391 0.00442
Ga10 -0.00006 0.00006 0.00063
Ga11 -0.00186 0.00084 -0.00266
Ga12 -0.00047 -0.00003 0.00057
Ga13 -0.00040 0.00012 0.00110
Ga14 -0.00032 -0.00048 -0.00260
Ga15 0.00002 -0.00021 -0.00039
Ga16 0.00054 0.00034 -0.00072
Ga17 0.00413 0.00011 -0.00061
Ga18 0.00283 -0.00016 0.00106
Ga19 0.00262 0.00035 0.00223
Ga20 -0.00178 -0.00005 -0.00038
Ga21 -0.00050 0.00063 -0.00096
Ga22 -0.00169 0.00031 0.00030
Ga23 0.03043 0.00054 0.00931
Ga24 -0.00013 -0.00001 0.00020
Ga25 0.00122 -0.00027 -0.00007
Ga26 -0.00417 -0.00104 -0.00167
Ba1 0.01139 -0.00165 -0.00597
Ba2 0.00433 -0.00015 -0.00529
Ba3 0.00135 -0.00053 -0.00038
Ba4 0.00834 -0.00054 0.00473
Ba5 -0.00054 -0.00015 0.00037
Ba6 -0.00101 0.00004 0.00040
Ta1 -0.00159 0.00024 0.00100
Ta2 -0.00072 -0.00027 0.00182
Ta3 0.00117 0.00058 -0.00096
Ta4 -0.00167 -0.00038 -0.00052
Ta5 0.00180 -0.00019 -0.00172
Ta6 0.00116 -0.00040 0.00244
Ta7 0.00280 0.00073 0.00134
Ta8 0.00091 -0.00003 -0.00083

Ga3 moved by -0.01494 0.00137 -0.00001
Ga1 -0.00079 -0.00024 0.00038
Ga2 -0.00021 0.00017 0.00013
Ga3 0.05691 -0.00651 0.01004
Ga4 -0.00005 0.00014 0.00096
Ga5 0.00007 -0.00006 0.00072
Ga6 0.00215 0.00025 -0.00120
Ga7 0.00057 -0.00060 -0.00036
Ga8 -0.00211 -0.00025 -0.00047
Ga9 0.00860 0.00413 -0.00518
Ga10 -0.00023 0.00008 0.00101
Ga11 -0.00004 0.00087 -0.00046
Ga12 0.00053 0.00000 0.00065
Ga13 -0.00032 0.00014 0.00128
Ga14 -0.00183 -0.00047 -0.00017
Ga15 -0.00002 -0.00021 -0.00097
Ga16 0.00057 0.00030 -0.00018
Ga17 -0.00110 0.00040 0.00130
Ga18 -0.00116 -0.00017 -0.00017
Ga19 -0.00300 0.00013 -0.00140
Ga20 -0.00123 -0.00002 -0.00093
Ga21 0.00079 0.00062 -0.00085
Ga22 -0.00163 0.00031 0.00170
Ga23 -0.02954 -0.00091 -0.01251
Ga24 -0.00008 0.00003 -0.00020
Ga25 -0.00117 -0.00030 0.00002
Ga26 0.00401 0.00036 0.00235
Ba1 -0.01322 0.00117 0.00634
Ba2 -0.00390 -0.00022 0.00444
Ba3 0.00052 -0.00054 -0.00055
Ba4 -0.00865 0.00126 -0.00485
Ba5 -0.00214 -0.00009 -0.00072
Ba6 -0.00048 0.00003 -0.00004
Ta1 -0.00133 0.00023 0.00046
Ta2 -0.00374 -0.00021 0.00152
Ta3 -0.00023 0.00051 0.00134
Ta4 -0.00150 -0.00038 -0.00122
Ta5 0.00019 -0.00021 -0.00153
Ta6 0.00098 -0.00043 -0.00129
Ta7 -0.00054 0.00070 0.00083
Ta8 0.00436 -0.00001 -0.00025

Ga3 moved by -0.00096 0.00000 0.01497
Ga1 -0.00002 -0.00025 0.00129
Ga2 -0.00006 0.00016 -0.00066
Ga3 -0.00607 -0.00010 -0.08764
Ga4 0.00058 0.00012 0.00113
Ga5 0.00006 -0.00006 0.00073
Ga6 0.00204 0.00026 -0.00115
Ga7 0.00083 -0.00062 -0.00034
Ga8 -0.00107 -0.00028 -0.00109
Ga9 -0.00513 0.00007 0.02671
Ga10 -0.00010 0.00007 0.00074
Ga11 -0.00183 0.00086 -0.00118
Ga12 -0.00008 -0.00001 0.00092
Ga13 -0.00050 0.00014 0.00140
Ga14 -0.00061 -0.00047 -0.00080
Ga15 -0.00008 -0.00021 -0.00058
Ga16 0.00051 0.00032 -0.00031
Ga17 0.00055 0.00025 0.00310
Ga18 0.00153 -0.00017 0.00037
Ga19 0.00024 0.00024 -0.00048
Ga20 -0.00132 -0.00004 -0.00081
Ga21 0.00002 0.00065 -0.00083
Ga22 -0.00186 0.00031 0.00066
Ga23 0.02333 -0.00017 0.01271
Ga24 -0.00041 0.00002 0.00009
Ga25 0.00035 -0.00029 0.00048
Ga26 -0.00142 -0.00033 0.02657
Ba1 -0.00945 -0.00027 0.00155
Ba2 -0.00968 -0.00019 0.01187
Ba3 0.00105 -0.00054 -0.00053
Ba4 0.00931 0.00039 0.00401
Ba5 -0.00002 -0.00012 0.00054
Ba6 -0.00069 0.00003 0.00024
Ta1 -0.00077 0.00024 0.00073
Ta2 -0.00201 -0.00025 0.00194
Ta3 -0.00057 0.00054 -0.00007
Ta4 -0.00149 -0.00037 -0.00076
Ta5 0.00090 -0.00021 -0.00170
Ta6 0.00096 -0.00041 0.00077
Ta7 0.00069 0.00070 0.00095
Ta8 0.00232 -0.00003 -0.00056

Ga3 moved by 0.00096 0.00000 -0.01497
Ga1 -0.00136 -0.00025 0.00147
Ga2 0.00017 0.00016 0.00029
Ga3 0.00638 -0.00010 0.08590
Ga4 0.00088 0.00013 0.00217
Ga5 0.00029 -0.00005 0.00080
Ga6 0.00214 0.00026 -0.00104
Ga7 0.00080 -0.00060 -0.00057
Ga8 -0.00039 -0.00028 0.00072
Ga9 0.00624 0.00008 -0.02790
Ga10 -0.00019 0.00007 0.00088
Ga11 -0.00004 0.00086 -0.00196
Ga12 0.00017 -0.00002 0.00031
Ga13 -0.00022 0.00012 0.00098
Ga14 -0.00152 -0.00048 -0.00195
Ga15 0.00008 -0.00021 -0.00078
Ga16 0.00061 0.00032 -0.00060
Ga17 0.00251 0.00026 -0.00236
Ga18 0.00014 -0.00016 0.00052
Ga19 -0.00056 0.00025 0.00130
Ga20 -0.00169 -0.00003 -0.00050
Ga21 0.00027 0.00061 -0.00098
Ga22 -0.00147 0.00032 0.00134
Ga23 -0.02187 -0.00017 -0.01509
Ga24 0.00020 0.00001 -0.00010
Ga25 -0.00031 -0.00028 -0.00054
Ga26 0.00092 -0.00034 -0.02378
Ba1 0.00781 -0.00029 -0.00135
Ba2 0.01037 -0.00020 -0.01282
Ba3 0.00083 -0.00053 -0.00040
Ba4 -0.00972 0.00040 -0.00437
Ba5 -0.00269 -0.00012 -0.00090
Ba6 -0.00079 0.00004 0.00011
Ta1 -0.00214 0.00023 0.00075
Ta2 -0.00246 -0.00024 0.00144
Ta3 0.00152 0.00055 0.00048
Ta4 -0.00169 -0.00039 -0.00096
Ta5 0.00109 -0.00019 -0.00157
Ta6 0.00119 -0.00041 0.00040
Ta7 0.00158 0.00073 0.00120
Ta8 0.00293 -0.00001 -0.00054

Ga4 moved by 0.01494 -0.00137 0.00001
Ga1 0.01510 0.00019 -0.00693
Ga2 0.00001 0.00016 -0.00021
Ga3 0.00064 -0.00012 -0.00044
Ga4 -0.08081 0.00225 0.01184
Ga5 0.00028 -0.00005 0.00066
Ga6 0.00216 0.00026 -0.00106
Ga7 0.00095 -0.00063 -0.00056
Ga8 0.00645 -0.00211 -0.00930
Ga9 -0.00039 0.00015 0.00043
Ga10 -0.00060 0.00008 0.00094
Ga11 0.00317 0.00197 -0.00477
Ga12 -0.00008 -0.00002 0.00063
Ga13 -0.00024 0.00013 0.00122
Ga14 0.01793 -0.00066 0.01050
Ga15 -0.00019 -0.00021 -0.00057
Ga16 0.00392 0.00027 -0.00181
Ga17 -0.00035 0.00029 0.00202
Ga18 0.00106 -0.00016 0.00044
Ga19 -0.00015 0.00018 -0.00066
Ga20 -0.00185 -0.00017 0.00024
Ga21 0.00005 0.00064 -0.00092
Ga22 -0.00178 0.00032 0.00087
Ga23 0.01980 -0.00048 -0.00624
Ga24 0.00048 -0.00001 -0.00022
Ga25 0.00011 -0.00030 0.00000
Ga26 -0.00013 -0.00031 0.00074
Ba1 0.01078 -0.00081 0.00954
Ba2 0.00076 -0.00016 -0.00026
Ba3 0.00097 -0.00053 -0.00039
Ba4 -0.00038 0.00037 -0.00040
Ba5 -0.00429 -0.00085 -0.00189
Ba6 -0.00071 0.00003 0.00017
Ta1 -0.00146 0.00024 0.00083
Ta2 -0.00228 -0.00020 0.00230
Ta3 0.00005 0.00060 -0.00177
Ta4 -0.00093 -0.00046 -0.00057
Ta5 0.00123 -0.00019 -0.00141
Ta6 0.00661 -0.00031 -0.00434
Ta7 0.00209 0.00065 0.00169
Ta8 0.00203 -0.00004 -0.00035

Ga4 moved by -0.01494 0.00137 -0.00001
Ga1 -0.01736 -0.00073 0.01023
Ga2 0.00009 0.00016 -0.00016
Ga3 -0.00087 -0.00008 -0.00024
Ga4 0.08263 -0.00202 -0.00797
Ga5 0.00007 -0.00007 0.00087
Ga6 0.00202 0.00026 -0.00114
Ga7 0.00067 -0.00059 -0.00034
Ga8 -0.00775 0.00168 0.00906
Ga9 0.00178 0.00000 -0.00125
Ga10 0.00031 0.00006 0.00068
Ga11 -0.00503 -0.00026 0.00151
Ga12 0.00015 -0.00002 0.00059
Ga13 -0.00048 0.00013 0.00116
Ga14 -0.02090 -0.00031 -0.01401
Ga15 0.00019 -0.00021 -0.00079
Ga16 -0.00287 0.00037 0.00089
Ga17 0.00345 0.00021 -0.00140
Ga18 0.00063 -0.00017 0.00044
Ga19 -0.00017 0.00031 0.00149
Ga20 -0.00116 0.00010 -0.00157
Ga21 0.00023 0.00061 -0.00090
Ga22 -0.00154 0.00031 0.00113
Ga23 -0.01662 0.00015 0.00355
Ga24 -0.00068 0.00003 0.00023
Ga25 -0.00005 -0.00027 -0.00005
Ga26 -0.00019 -0.00036 0.00005
Ba1 -0.01214 0.00019 -0.00909
Ba2 -0.00045 -0.00022 -0.00036
Ba3 0.00091 -0.00054 -0.00053
Ba4 -0.00013 0.00043 0.00004
Ba5 0.00153 0.00060 0.00161
Ba6 -0.00077 0.00004 0.00018
Ta1 -0.00144 0.00023 0.00067
Ta2 -0.00212 -0.00028 0.00105
Ta3 0.00084 0.00050 0.00217
Ta4 -0.00225 -0.00030 -0.00118
Ta5 0.00075 -0.00020 -0.00186
Ta6 -0.00457 -0.00052 0.00556
Ta7 0.00004 0.00078 0.00047
Ta8 0.00325 0.00000 -0.00079

Ga4 moved by -0.00096 0.00000 0.01497
Ga1 -0.01030 -0.00025 -0.00107
Ga2 0.00014 0.00017 -0.00031
Ga3 0.00049 -0.00011 -0.00080
Ga4 0.01628 0.00011 -0.06810
Ga5 0.00010 -0.00006 0.00054
Ga6 0.00223 0.00025 -0.00122
Ga7 0.00105 -0.00061 -0.00048
Ga8 -0.01282 -0.00028 0.01199
Ga9 0.00127 0.00008 0.00012
Ga10 0.00024 0.00007 0.00068
Ga11 0.00273 0.00087 0.01682
Ga12 0.00005 -0.00002 0.00071
Ga13 -0.00026 0.00014 0.00112
Ga14 0.00194 -0.00048 0.00940
Ga15 -0.00002 -0.00021 -0.00069
Ga16 -0.00102 0.00032 0.00033
Ga17 -0.00119 0.00025 0.00031
Ga18 0.00088 -0.00016 0.00026
Ga19 -0.00046 0.00025 0.00092
Ga20 -0.00042 -0.00003 -0.00115
Ga21 -0.00033 0.00063 -0.00089
Ga22 -0.00161 0.00031 0.00092
Ga23 -0.00388 -0.00016 0.00591
Ga24 0.00060 0.00001 0.00021
Ga25 -0.00020 -0.00029 0.00020
Ga26 0.00100 -0.00035 -0.00021
Ba1 0.00358 -0.00029 0.00231
Ba2 -0.00020 -0.00019 -0.00026
Ba3 0.00086 -0.00053 -0.00056
Ba4 -0.00037 0.00039 0.00052
Ba5 -0.00125 -0.00012 0.01693
Ba6 -0.00077 0.00004 0.00027
Ta1 -0.00094 0.00025 0.00110
Ta2 -0.00125 -0.00024 0.00229
Ta3 -0.00006 0.00053 0.00224
Ta4 -0.00159 -0.00037 -0.00117
Ta5 0.00081 -0.00021 -0.00132
Ta6 0.00105 -0.00041 0.00029
Ta7 -0.00078 0.00071 0.00207
Ta8 0.00443 -0.00002 -0.00022

Ga4 moved by 0.00096 0.00000 -0.01497
Ga1 0.00873 -0.00025 0.00380
Ga2 -0.00005 0.00016 -0.00006
Ga3 -0.00080 -0.00010 0.00014
Ga4 -0.01416 0.00013 0.07078
Ga5 0.00026 -0.00006 0.00099
Ga6 0.00195 0.00027 -0.00098
Ga7 0.00058 -0.00060 -0.00042
Ga8 0.01092 -0.00028 -0.01221
Ga9 0.00011 0.00008 -0.00096
Ga10 -0.00054 0.00007 0.00095
Ga11 -0.00464 0.00085 -0.01873
Ga12 0.00002 -0.00002 0.00052
Ga13 -0.00046 0.00012 0.00126
Ga14 -0.00456 -0.00047 -0.01237
Ga15 0.00003 -0.00021 -0.00067
Ga16 0.00213 0.00032 -0.00122
Ga17 0.00421 0.00025 0.00026
Ga18 0.00080 -0.00017 0.00063
Ga19 0.00016 0.00024 -0.00009
Ga20 -0.00250 -0.00004 -0.00019
Ga21 0.00062 0.00062 -0.00092
Ga22 -0.00171 0.00032 0.00108
Ga23 0.00619 -0.00018 -0.00806
Ga24 -0.00081 0.00002 -0.00021
Ga25 0.00025 -0.00028 -0.00025
Ga26 -0.00131 -0.00033 0.00102
Ba1 -0.00507 -0.00028 -0.00206
Ba2 0.00053 -0.00020 -0.00037
Ba3 0.00101 -0.00053 -0.00036
Ba4 -0.00013 0.00040 -0.00089
Ba5 -0.00144 -0.00012 -0.01775
Ba6 -0.00072 0.00003 0.00009
Ta1 -0.00199 0.00023 0.00038
Ta2 -0.00318 -0.00024 0.00109
Ta3 0.00099 0.00056 -0.00183
Ta4 -0.00158 -0.00039 -0.00057
Ta5 0.00118 -0.00019 -0.00193
Ta6 0.00103 -0.00041 0.00090
Ta7 0.00309 0.00071 0.00010
Ta8 0.00088 -0.00002 -0.00087

Ga5 moved by 0.01494 -0.00137 0.00001
Ga1 -0.00102 -0.00025 0.00145
Ga2 -0.00024 0.00015 -0.00010
Ga3 -0.00004 -0.00010 -0.00045
Ga4 0.00082 0.00013 0.00158
Ga5 -0.11833 0.01411 0.02281
Ga6 0.02854 -0.00404 -0.00049
Ga7 -0.00093 -0.00079 -0.00150
Ga8 -0.00063 -0.00029 -0.00033
Ga9 0.00071 0.00008 -0.00044
Ga10 0.00442 0.00023 0.00183
Ga11 -0.00097 0.00088 -0.00178
Ga12 0.00027 -0.00001 0.00057
Ga13 0.00148 0.00002 0.00355
Ga14 -0.00082 -0.00044 -0.00136
Ga15 0.00088 -0.00023 -0.00058
Ga16 -0.00004 0.00033 -0.00043
Ga17 0.00157 0.00024 0.00044
Ga18 0.00074 -0.00016 0.00031
Ga19 -0.00015 0.00025 0.00052
Ga20 -0.00123 -0.00002 -0.00058
Ga21 0.00054 0.00068 -0.00081
Ga22 -0.00222 0.00035 0.00171
Ga23 0.00100 -0.00017 -0.00106
Ga24 0.00215 0.00000 -0.00067
Ga25 0.00086 -0.00030 -0.00004
Ga26 -0.00019 -0.00034 0.00047
Ba1 -0.00066 -0.00028 0.00009
Ba2 -0.00017 -0.00019 -0.00032
Ba3 0.01031 -0.00066 -0.01161
Ba4 -0.00038 0.00039 -0.00014
Ba5 -0.00148 -0.00012 -0.00002
Ba6 0.00022 0.00017 0.00064
Ta1 0.00540 -0.00597 0.01496
Ta2 -0.00406 -0.00016 -0.00053
Ta3 -0.00180 0.00053 0.00218
Ta4 0.06732 -0.00035 -0.02874
Ta5 -0.00070 -0.00387 -0.00254
Ta6 0.00208 -0.00038 0.00142
Ta7 0.00432 0.00068 0.00084
Ta8 0.00244 -0.00012 -0.00086

Ga5 moved by -0.01494 0.00137 -0.00001
Ga1 -0.00034 -0.00026 0.00132
Ga2 0.00035 0.00017 -0.00027
Ga3 -0.00026 -0.00010 -0.00023
Ga4 0.00061 0.00012 0.00173
Ga5 0.11601 -0.01411 -0.02046
Ga6 -0.02455 0.00492 -0.00166
Ga7 0.00255 -0.00044 0.00067
Ga8 -0.00085 -0.00027 -0.00003
Ga9 0.00065 0.00007 -0.00037
Ga10 -0.00469 -0.00008 -0.00013
Ga11 -0.00092 0.00084 -0.00134
Ga12 -0.00021 -0.00003 0.00067
Ga13 -0.00219 0.00025 -0.00114
Ga14 -0.00130 -0.00051 -0.00139
Ga15 -0.00091 -0.00019 -0.00080
Ga16 0.00120 0.00031 -0.00048
Ga17 0.00149 0.00026 0.00018
Ga18 0.00094 -0.00017 0.00057
Ga19 -0.00015 0.00024 0.00031
Ga20 -0.00176 -0.00005 -0.00074
Ga21 -0.00028 0.00057 -0.00104
Ga22 -0.00113 0.00029 0.00030
Ga23 0.00107 -0.00017 -0.00106
Ga24 -0.00235 0.00003 0.00066
Ga25 -0.00082 -0.00027 -0.00001
Ga26 -0.00015 -0.00033 0.00036
Ba1 -0.00093 -0.00029 0.00015
Ba2 0.00051 -0.00019 -0.00031
Ba3 -0.00851 -0.00042 0.01092
Ba4 -0.00010 0.00040 -0.00023
Ba5 -0.00127 -0.00013 -0.00034
Ba6 -0.00192 -0.00009 -0.00039
Ta1 -0.00835 0.00609 -0.01309
Ta2 -0.00042 -0.00032 0.00380
Ta3 0.00269 0.00056 -0.00176
Ta4 -0.06724 -0.00037 0.02551
Ta5 0.00262 0.00330 -0.00068
Ta6 0.00003 -0.00045 -0.00026
Ta7 -0.00195 0.00074 0.00132
Ta8 0.00284 0.00008 -0.00023

Ga5 moved by -0.00096 0.00000 0.01497
Ga1 -0.00068 -0.00026 0.00113
Ga2 -0.00008 0.00016 -0.00017
Ga3 -0.00011 -0.00010 -0.00037
Ga4 0.00061 0.00013 0.00143
Ga5 0.02894 -0.00005 -0.08922
Ga6 0.00092 0.00025 -0.00436
Ga7 0.00390 -0.00061 0.02534
Ga8 -0.00098 -0.00028 0.00014
Ga9 0.00068 0.00008 -0.00043
Ga10 0.00576 0.00007 0.00204
Ga11 -0.00100 0.00086 -0.00131
Ga12 0.00015 -0.00002 0.00076
Ga13 0.00418 0.00013 0.00422
Ga14 -0.00110 -0.00047 -0.00138
Ga15 -0.00016 -0.00020 0.00015
Ga16 0.00140 0.00032 -0.00038
Ga17 0.00164 0.00025 0.00029
Ga18 0.00120 -0.00016 0.00030
Ga19 -0.00013 0.00024 0.00039
Ga20 -0.00170 -0.00004 -0.00065
Ga21 -0.00019 0.00063 0.00009
Ga22 -0.00063 0.00031 0.00131
Ga23 0.00112 -0.00017 -0.00103
Ga24 -0.00101 0.00002 -0.00017
Ga25 -0.00018 -0.00029 -0.00004
Ga26 -0.00025 -0.00033 0.00044
Ba1 -0.00073 -0.00029 0.00016
Ba2 0.00026 -0.00019 -0.00044
Ba3 -0.01552 -0.00054 0.02082
Ba4 -0.00042 0.00039 -0.00014
Ba5 -0.00143 -0.00012 -0.00031
Ba6 -0.00139 0.00003 0.00046
Ta1 0.00744 0.00023 0.02197
Ta2 -0.00045 -0.00024 0.00600
Ta3 0.00112 0.00055 -0.00154
Ta4 -0.02801 -0.00037 0.00475
Ta5 -0.01035 -0.00020 0.01032
Ta6 0.00224 -0.00041 0.00101
Ta7 0.00344 0.00071 -0.00138
Ta8 0.00150 -0.00001 -0.00019

Ga5 moved by 0.00096 0.00000 -0.01497
Ga1 -0.00069 -0.00025 0.00162
Ga2 0.00018 0.00016 -0.00020
Ga3 -0.00018 -0.00010 -0.00032
Ga4 0.00083 0.00012 0.00188
Ga5 -0.02959 -0.00007 0.09239
Ga6 0.00357 0.00027 0.00216
Ga7 -0.00228 -0.00061 -0.02785
Ga8 -0.00049 -0.00028 -0.00049
Ga9 0.00068 0.00008 -0.00038
Ga10 -0.00606 0.00007 -0.00049
Ga11 -0.00089 0.00086 -0.00181
Ga12 -0.00008 -0.00002 0.00047
Ga13 -0.00494 0.00013 -0.00194
Ga14 -0.00104 -0.00048 -0.00136
Ga15 0.00016 -0.00021 -0.00154
Ga16 -0.00032 0.00032 -0.00052
Ga17 0.00142 0.00025 0.00034
Ga18 0.00047 -0.00017 0.00059
Ga19 -0.00017 0.00025 0.00043
Ga20 -0.00130 -0.00003 -0.00066
Ga21 0.00045 0.00062 -0.00192
Ga22 -0.00269 0.00031 0.00069
Ga23 0.00095 -0.00017 -0.00108
Ga24 0.00080 0.00001 0.00018
Ga25 0.00024 -0.00028 -0.00002
Ga26 -0.00008 -0.00034 0.00038
Ba1 -0.00086 -0.00028 0.00008
Ba2 0.00006 -0.00019 -0.00018
Ba3 0.01679 -0.00053 -0.02117
Ba4 -0.00008 0.00040 -0.00022
Ba5 -0.00132 -0.00012 -0.00005
Ba6 -0.00008 0.00004 -0.00010
Ta1 -0.01000 0.00025 -0.02068
Ta2 -0.00397 -0.00024 -0.00266
Ta3 -0.00018 0.00054 0.00195
Ta4 0.02549 -0.00038 -0.00645
Ta5 0.01271 -0.00020 -0.01380
Ta6 -0.00009 -0.00041 0.00018
Ta7 -0.00111 0.00072 0.00352
Ta8 0.00370 -0.00003 -0.00094

Ga6 moved by 0.01494 -0.00137 0.00001
Ga1 -0.00048 -0.00022 0.00078
Ga2 0.00074 0.00016 -0.00074
Ga3 -0.00021 -0.00011 -0.00040
Ga4 0.00079 0.00013 0.00180
Ga5 0.02688 -0.00472 0.00115
Ga6 -0.09821 0.00736 0.00671
Ga7 0.00212 -0.00093 -0.00194
Ga8 -0.00089 -0.00030 -0.00024
Ga9 0.00063 0.00008 -0.00053
Ga10 0.00016 0.00011 0.00009
Ga11 -0.00103 0.00088 -0.00141
Ga12 -0.00076 0.00008 0.00053
Ga13 0.00408 0.00009 -0.00137
Ga14 -0.00141 -0.00046 -0.00141
Ga15 -0.00133 -0.00027 0.00188
Ga16 0.00037 0.00028 -0.00055
Ga17 0.00149 0.00026 0.00038
Ga18 0.00109 -0.00024 -0.00017
Ga19 -0.00018 0.00024 0.00046
Ga20 -0.00161 -0.00005 -0.00030
Ga21 -0.00049 0.00068 0.00044
Ga22 0.00830 -0.00014 -0.00317
Ga23 0.00094 -0.00018 -0.00109
Ga24 0.00016 0.00000 0.00092
Ga25 -0.00078 -0.00028 0.00138
Ga26 0.00006 -0.00033 0.00042
Ba1 -0.00083 -0.00027 0.00013
Ba2 0.00015 -0.00021 -0.00088
Ba3 -0.00016 -0.00130 -0.00900
Ba4 -0.00016 0.00044 -0.00020
Ba5 -0.00138 -0.00012 -0.00027
Ba6 0.01261 -0.00129 0.01277
Ta1 0.01808 0.00039 0.00389
Ta2 -0.00123 -0.00024 -0.00035
Ta3 -0.00030 0.00061 0.00058
Ta4 0.00117 -0.00030 0.00149
Ta5 0.02070 -0.00011 -0.01547
Ta6 0.00046 -0.00050 0.00102
Ta7 0.00455 0.00076 0.00237
Ta8 0.00592 0.00003 0.00033

Ga6 moved by -0.01494 0.00137 -0.00001
Ga1 -0.00088 -0.00029 0.00199
Ga2 -0.00063 0.00016 0.00036
Ga3 -0.00009 -0.00010 -0.00029
Ga4 0.00064 0.00012 0.00151
Ga5 -0.02622 0.00423 0.00039
Ga6 0.10047 -0.00659 -0.00908
Ga7 -0.00051 -0.00030 0.00110
Ga8 -0.00058 -0.00026 -0.00011
Ga9 0.00074 0.00008 -0.00028
Ga10 -0.00045 0.00003 0.00152
Ga11 -0.00087 0.00084 -0.00171
Ga12 0.00081 -0.00012 0.00071
Ga13 -0.00481 0.00017 0.00385
Ga14 -0.00071 -0.00049 -0.00135
Ga15 0.00128 -0.00015 -0.00322
Ga16 0.00075 0.00036 -0.00036
Ga17 0.00157 0.00025 0.00025
Ga18 0.00054 -0.00009 0.00103
Ga19 -0.00012 0.00025 0.00036
Ga20 -0.00138 -0.00002 -0.00101
Ga21 0.00080 0.00057 -0.00228
Ga22 -0.01234 0.00077 0.00555
Ga23 0.00112 -0.00016 -0.00103
Ga24 -0.00039 0.00003 -0.00090
Ga25 0.00084 -0.00029 -0.00140
Ga26 -0.00040 -0.00034 0.00040
Ba1 -0.00075 -0.00030 0.00011
Ba2 0.00017 -0.00017 0.00026
Ba3 0.00208 0.00025 0.00794
Ba4 -0.00033 0.00035 -0.00018
Ba5 -0.00137 -0.00012 -0.00009
Ba6 -0.01435 0.00145 -0.01270
Ta1 -0.01954 0.00009 -0.00174
Ta2 -0.00329 -0.00024 0.00372
Ta3 0.00120 0.00049 -0.00014
Ta4 -0.00411 -0.00046 -0.00324
Ta5 -0.01769 -0.00027 0.01157
Ta6 0.00163 -0.00033 0.00012
Ta7 -0.00222 0.00066 -0.00022
Ta8 -0.00063 -0.00007 -0.00141

Ga6 moved by -0.00096 0.00000 0.01497
Ga1 -0.00060 -0.00025 0.00111
Ga2 0.00017 0.00016 0.00099
Ga3 -0.00004 -0.00010 -0.00039
Ga4 0.00075 0.00013 0.00153
Ga5 -0.00106 -0.00005 -0.00249
Ga6 0.01655 0.00026 -0.06075
Ga7 -0.00112 -0.00060 0.00426
Ga8 -0.00084 -0.00028 -0.00010
Ga9 0.00054 0.00008 -0.00032
Ga10 -0.00030 0.00006 0.00044
Ga11 -0.00105 0.00084 -0.00143
Ga12 0.00156 -0.00002 0.00077
Ga13 0.00140 0.00013 0.01916
Ga14 -0.00159 -0.00048 -0.00117
Ga15 -0.00014 -0.00021 -0.00125
Ga16 0.00035 0.00033 -0.00097
Ga17 0.00157 0.00025 0.00032
Ga18 0.00133 -0.00016 -0.00037
Ga19 -0.00030 0.00024 0.00036
Ga20 -0.00165 -0.00004 -0.00053
Ga21 0.00240 0.00062 0.00196
Ga22 -0.00468 0.00031 0.00528
Ga23 0.00098 -0.00017 -0.00102
Ga24 0.00066 0.00001 0.00007
Ga25 0.00015 -0.00028 -0.00015
Ga26 -0.00033 -0.00033 0.00045
Ba1 -0.00064 -0.00028 0.00003
Ba2 0.00062 -0.00019 0.00029
Ba3 -0.00307 -0.00053 0.01759
Ba4 -0.00053 0.00039 -0.00008
Ba5 -0.00143 -0.00012 -0.00009
Ba6 0.00850 0.00003 0.00205
Ta1 -0.00369 0.00023 0.00489
Ta2 -0.00170 -0.00023 -0.00012
Ta3 0.00107 0.00055 0.00060
Ta4 -0.00514 -0.00039 0.00108
Ta5 -0.01841 -0.00020 0.00750
Ta6 0.00117 -0.00039 0.00097
Ta7 0.00574 0.00071 0.00056
Ta8 0.00278 -0.00002 -0.00109

Ga6 moved by 0.00096 0.00000 -0.01497
Ga1 -0.00077 -0.00026 0.00164
Ga2 -0.00005 0.00016 -0.00137
Ga3 -0.00026 -0.00011 -0.00030
Ga4 0.00068 0.00011 0.00178
Ga5 0.00117 -0.00007 0.00399
Ga6 -0.01212 0.00026 0.05998
Ga7 0.00272 -0.00061 -0.00521
Ga8 -0.00064 -0.00027 -0.00025
Ga9 0.00082 0.00007 -0.00050
Ga10 0.00001 0.00008 0.00117
Ga11 -0.00084 0.00088 -0.00169
Ga12 -0.00147 -0.00002 0.00048
Ga13 -0.00224 0.00013 -0.01840
Ga14 -0.00053 -0.00047 -0.00158
Ga15 0.00014 -0.00021 -0.00011
Ga16 0.00076 0.00031 0.00007
Ga17 0.00149 0.00025 0.00031
Ga18 0.00035 -0.00017 0.00124
Ga19 0.00000 0.00025 0.00046
Ga20 -0.00135 -0.00003 -0.00079
Ga21 -0.00212 0.00064 -0.00374
Ga22 0.00115 0.00032 -0.00326
Ga23 0.00108 -0.00017 -0.00110
Ga24 -0.00087 0.00001 -0.00007
Ga25 -0.00010 -0.00029 0.00011
Ga26 0.00000 -0.00035 0.00037
Ba1 -0.00095 -0.00029 0.00021
Ba2 -0.00028 -0.00020 -0.00091
Ba3 0.00474 -0.00054 -0.01807
Ba4 0.00003 0.00041 -0.00029
Ba5 -0.00132 -0.00012 -0.00027
Ba6 -0.01014 0.00004 -0.00170
Ta1 0.00075 0.00024 -0.00350
Ta2 -0.00274 -0.00025 0.00344
Ta3 -0.00015 0.00055 -0.00021
Ta4 0.00199 -0.00037 -0.00280
Ta5 0.02108 -0.00020 -0.01091
Ta6 0.00095 -0.00043 0.00017
Ta7 -0.00343 0.00071 0.00160
Ta8 0.00245 -0.00002 0.00003

Ga7 moved by 0.01494 -0.00137 0.00001
Ga1 -0.00166 -0.00028 0.00145
Ga2 -0.00009 0.00018 -0.00003
Ga3 0.00009 -0.00010 -0.00031
Ga4 0.00086 0.00010 0.00189
Ga5 -0.00157 -0.00024 0.00362
Ga6 0.00339 -0.00006 -0.00294
Ga7 -0.08972 0.01433 -0.02623
Ga8 -0.00040 -0.00026 -0.00057
Ga9 0.00060 0.00008 -0.00037
Ga10 -0.00009 0.00011 -0.00002
Ga11 -0.00047 0.00088 -0.00246
Ga12 -0.00020 0.00000 0.00041
Ga13 0.02437 -0.00329 0.00315
Ga14 -0.00134 -0.00043 -0.00078
Ga15 0.00079 -0.00022 -0.00151
Ga16 -0.00073 0.00033 -0.00037
Ga17 0.00147 0.00025 0.00052
Ga18 0.00144 -0.00019 0.00058
Ga19 -0.00013 0.00024 0.00053
Ga20 -0.00236 -0.00005 -0.00083
Ga21 -0.00454 -0.00016 -0.00524
Ga22 -0.00148 0.00022 0.00129
Ga23 0.00109 -0.00017 -0.00111
Ga24 0.00300 -0.00001 -0.00033
Ga25 -0.00038 -0.00028 0.00017
Ga26 -0.00029 -0.00032 0.00035
Ba1 -0.00097 -0.00027 0.00006
Ba2 -0.00027 -0.00021 -0.00037
Ba3 0.00801 -0.00027 0.01513
Ba4 -0.00016 0.00040 -0.00020
Ba5 -0.00112 -0.00013 0.00016
Ba6 0.00179 0.00030 0.00053
Ta1 -0.00180 0.00060 0.00493
Ta2 0.03999 0.00015 -0.01084
Ta3 0.00093 0.00062 -0.00004
Ta4 0.00574 -0.00045 0.00361
Ta5 0.01354 -0.01160 0.01633
Ta6 0.00136 -0.00053 0.00181
Ta7 -0.00001 0.00055 -0.00145
Ta8 0.00135 0.00017 -0.00054

Ga7 moved by -0.01494 0.00137 -0.00001
Ga1 0.00029 -0.00023 0.00132
Ga2 0.00018 0.00015 -0.00035
Ga3 -0.00039 -0.00010 -0.00037
Ga4 0.00057 0.00014 0.00141
Ga5 0.00193 0.00011 -0.00236
Ga6 0.00077 0.00058 0.00072
Ga7 0.09003 -0.01535 0.02589
Ga8 -0.00109 -0.00030 0.00021
Ga9 0.00077 0.00007 -0.00045
Ga10 -0.00021 0.00003 0.00164
Ga11 -0.00143 0.00084 -0.00064
Ga12 0.00028 -0.00003 0.00083
Ga13 -0.02546 0.00386 -0.00087
Ga14 -0.00077 -0.00052 -0.00197
Ga15 -0.00083 -0.00019 0.00017
Ga16 0.00187 0.00032 -0.00055
Ga17 0.00158 0.00026 0.00010
Ga18 0.00027 -0.00014 0.00028
Ga19 -0.00016 0.00025 0.00029
Ga20 -0.00062 -0.00002 -0.00049
Ga21 0.00462 0.00137 0.00342
Ga22 -0.00185 0.00040 0.00071
Ga23 0.00098 -0.00017 -0.00100
Ga24 -0.00314 0.00003 0.00035
Ga25 0.00041 -0.00029 -0.00021
Ga26 -0.00005 -0.00035 0.00047
Ba1 -0.00061 -0.00029 0.00018
Ba2 0.00060 -0.00017 -0.00026
Ba3 -0.00610 -0.00081 -0.01624
Ba4 -0.00034 0.00039 -0.00016
Ba5 -0.00162 -0.00012 -0.00052
Ba6 -0.00362 -0.00022 -0.00005
Ta1 -0.00113 -0.00012 -0.00334
Ta2 -0.04257 -0.00060 0.01334
Ta3 0.00006 0.00048 0.00046
Ta4 -0.00811 -0.00031 -0.00481
Ta5 -0.01201 0.01071 -0.01951
Ta6 0.00074 -0.00030 -0.00063
Ta7 0.00223 0.00087 0.00357
Ta8 0.00393 -0.00021 -0.00055

Ga7 moved by -0.00096 0.00000 0.01497
Ga1 0.00002 -0.00026 0.00178
Ga2 0.00091 0.00016 0.00020
Ga3 -0.00026 -0.00010 -0.00024
Ga4 0.00060 0.00012 0.00160
Ga5 -0.00084 -0.00006 0.02786
Ga6 0.00049 0.00027 0.00370
Ga7 -0.01976 -0.00060 -0.09523
Ga8 -0.00056 -0.00027 0.00025
Ga9 0.00085 0.00008 -0.00050
Ga10 0.00059 0.00007 0.00135
Ga11 -0.00071 0.00086 -0.00115
Ga12 0.00077 -0.00002 0.00007
Ga13 -0.00211 0.00012 0.00069
Ga14 -0.00096 -0.00047 -0.00172
Ga15 -0.00051 -0.00021 -0.00111
Ga16 -0.00091 0.00032 0.00033
Ga17 0.00132 0.00025 0.00011
Ga18 0.00017 -0.00017 0.00004
Ga19 -0.00007 0.00025 0.00041
Ga20 -0.00104 -0.00004 -0.00063
Ga21 -0.00092 0.00063 0.00632
Ga22 -0.00195 0.00032 0.00092
Ga23 0.00110 -0.00017 -0.00115
Ga24 -0.00034 0.00001 0.00086
Ga25 0.00059 -0.00029 0.00076
Ga26 0.00030 -0.00034 0.00044
Ba1 -0.00102 -0.00028 0.00027
Ba2 0.00032 -0.00019 -0.00035
Ba3 0.01596 -0.00054 0.02933
Ba4 -0.00047 0.00040 -0.00011
Ba5 -0.00125 -0.00012 -0.00044
Ba6 -0.00230 0.00003 0.00112
Ta1 -0.00132 0.00023 0.00581
Ta2 -0.01575 -0.00027 0.00499
Ta3 -0.00335 0.00056 0.00204
Ta4 0.00587 -0.00038 0.00415
Ta5 0.02400 -0.00019 0.00891
Ta6 -0.00058 -0.00041 -0.00179
Ta7 -0.00045 0.00073 -0.00020
Ta8 0.00355 -0.00001 0.00029

Ga7 moved by 0.00096 0.00000 -0.01497
Ga1 -0.00139 -0.00024 0.00099
Ga2 -0.00080 0.00016 -0.00057
Ga3 -0.00004 -0.00010 -0.00045
Ga4 0.00084 0.00013 0.00170
Ga5 0.00115 -0.00006 -0.02481
Ga6 0.00371 0.00025 -0.00581
Ga7 0.02081 -0.00062 0.09369
Ga8 -0.00090 -0.00028 -0.00061
Ga9 0.00051 0.00008 -0.00032
Ga10 -0.00086 0.00007 0.00026
Ga11 -0.00118 0.00086 -0.00197
Ga12 -0.00069 -0.00001 0.00115
Ga13 0.00172 0.00014 0.00152
Ga14 -0.00117 -0.00048 -0.00105
Ga15 0.00051 -0.00021 -0.00026
Ga16 0.00204 0.00033 -0.00125
Ga17 0.00173 0.00026 0.00051
Ga18 0.00152 -0.00016 0.00083
Ga19 -0.00023 0.00024 0.00042
Ga20 -0.00195 -0.00003 -0.00069
Ga21 0.00131 0.00062 -0.00816
Ga22 -0.00138 0.00031 0.00107
Ga23 0.00097 -0.00017 -0.00097
Ga24 0.00016 0.00001 -0.00081
Ga25 -0.00056 -0.00028 -0.00081
Ga26 -0.00062 -0.00033 0.00039
Ba1 -0.00058 -0.00029 -0.00003
Ba2 0.00001 -0.00020 -0.00028
Ba3 -0.01469 -0.00053 -0.03116
Ba4 -0.00004 0.00040 -0.00025
Ba5 -0.00150 -0.00012 0.00007
Ba6 0.00080 0.00004 -0.00073
Ta1 -0.00151 0.00025 -0.00426
Ta2 0.01140 -0.00021 -0.00170
Ta3 0.00430 0.00054 -0.00158
Ta4 -0.00867 -0.00038 -0.00579
Ta5 -0.02181 -0.00021 -0.01221
Ta6 0.00267 -0.00042 0.00297
Ta7 0.00274 0.00069 0.00233
Ta8 0.00167 -0.00003 -0.00140

Ga8 moved by 0.01494 -0.00137 0.00001
Ga1 0.01683 -0.00217 0.00386
Ga2 0.00028 0.00016 -0.00022
Ga3 0.00121 -0.00013 -0.00057
Ga4 0.00773 -0.00184 -0.00974
Ga5 0.00028 -0.00006 0.00053
Ga6 0.00194 0.00025 -0.00121
Ga7 0.00115 -0.00059 -0.00026
Ga8 -0.10893 0.00701 0.00377
Ga9 0.00108 0.00012 -0.00002
Ga10 0.00040 0.00011 0.00193
Ga11 -0.00050 -0.00195 0.00500
Ga12 0.00015 -0.00002 0.00057
Ga13 -0.00055 0.00013 0.00131
Ga14 -0.00029 -0.00081 -0.00143
Ga15 0.00019 -0.00022 -0.00079
Ga16 0.00703 0.00042 0.00690
Ga17 0.00280 0.00007 0.00201
Ga18 0.00098 -0.00016 0.00051
Ga19 0.00010 0.00028 0.00042
Ga20 -0.00250 -0.00022 -0.00411
Ga21 0.00028 0.00059 -0.00093
Ga22 -0.00140 0.00032 0.00099
Ga23 0.00065 -0.00022 -0.00135
Ga24 -0.00010 0.00003 -0.00002
Ga25 0.00003 -0.00028 -0.00007
Ga26 -0.00043 -0.00040 -0.00003
Ba1 0.03801 -0.00044 0.00106
Ba2 -0.00082 -0.00018 -0.00002
Ba3 0.00070 -0.00053 -0.00065
Ba4 -0.00161 0.00041 -0.00069
Ba5 0.00140 -0.00021 0.00091
Ba6 -0.00082 0.00004 0.00029
Ta1 -0.00125 0.00019 -0.00052
Ta2 -0.00216 -0.00026 0.00219
Ta3 0.00301 0.00036 -0.00476
Ta4 -0.00073 -0.00041 0.00092
Ta5 0.00067 -0.00016 -0.00217
Ta6 0.03165 -0.00008 -0.00419
Ta7 0.00008 0.00056 0.00217
Ta8 0.00348 0.00029 -0.00159

Ga8 moved by -0.01494 0.00137 -0.00001
Ga1 -0.01855 0.00194 -0.00104
Ga2 -0.00018 0.00016 -0.00015
Ga3 -0.00154 -0.00008 -0.00007
Ga4 -0.00647 0.00195 0.01302
Ga5 0.00007 -0.00006 0.00100
Ga6 0.00224 0.00027 -0.00099
Ga7 0.00046 -0.00063 -0.00065
Ga8 0.10891 -0.00755 -0.00468
Ga9 0.00027 0.00003 -0.00079
Ga10 -0.00070 0.00003 -0.00034
Ga11 -0.00156 0.00355 -0.00808
Ga12 -0.00008 -0.00002 0.00066
Ga13 -0.00017 0.00013 0.00107
Ga14 -0.00187 -0.00015 -0.00133
Ga15 -0.00017 -0.00020 -0.00058
Ga16 -0.00617 0.00021 -0.00812
Ga17 0.00028 0.00043 -0.00140
Ga18 0.00069 -0.00017 0.00037
Ga19 -0.00042 0.00021 0.00038
Ga20 -0.00044 0.00014 0.00277
Ga21 0.00002 0.00067 -0.00087
Ga22 -0.00192 0.00031 0.00102
Ga23 0.00147 -0.00014 -0.00080
Ga24 -0.00011 0.00000 0.00000
Ga25 0.00001 -0.00029 0.00003
Ga26 0.00013 -0.00027 0.00082
Ba1 -0.03796 -0.00009 -0.00074
Ba2 0.00115 -0.00021 -0.00060
Ba3 0.00116 -0.00054 -0.00027
Ba4 0.00110 0.00039 0.00032
Ba5 -0.00416 -0.00003 -0.00127
Ba6 -0.00065 0.00003 0.00006
Ta1 -0.00164 0.00028 0.00199
Ta2 -0.00230 -0.00022 0.00117
Ta3 -0.00211 0.00074 0.00524
Ta4 -0.00241 -0.00034 -0.00264
Ta5 0.00130 -0.00024 -0.00109
Ta6 -0.03158 -0.00077 0.00610
Ta7 0.00207 0.00087 -0.00006
Ta8 0.00181 -0.00034 0.00052

Ga8 moved by -0.00096 0.00000 0.01497
Ga1 0.00429 -0.00025 -0.00364
Ga2 -0.00006 0.00016 -0.00005
Ga3 0.00003 -0.00010 -0.00119
Ga4 -0.00878 0.00012 0.01384
Ga5 0.00002 -0.00006 0.00108
Ga6 0.00204 0.00026 -0.00103
Ga7 0.00041 -0.00061 -0.00007
Ga8 0.01024 -0.00029 -0.03242
Ga9 0.00087 0.00008 0.00014
Ga10 -0.00054 0.00007 0.00028
Ga11 0.01100 0.00086 0.01166
Ga12 0.00002 -0.00002 0.00048
Ga13 -0.00025 0.00013 0.00114
Ga14 0.00243 -0.00047 0.00153
Ga15 -0.00009 -0.00020 -0.00063
Ga16 0.00000 0.00032 0.00133
Ga17 0.00083 0.00025 0.00088
Ga18 0.00099 -0.00016 0.00068
Ga19 0.00053 0.00025 0.00132
Ga20 -0.00217 -0.00003 0.00117
Ga21 0.00025 0.00063 -0.00105
Ga22 -0.00175 0.00031 0.00089
Ga23 0.00115 -0.00017 -0.00038
Ga24 -0.00057 0.00001 0.00010
Ga25 0.00019 -0.00029 -0.00022
Ga26 -0.00133 -0.00034 0.00044
Ba1 -0.00216 -0.00029 0.00029
Ba2 -0.00047 -0.00019 -0.00018
Ba3 0.00099 -0.00054 -0.00049
Ba4 0.00011 0.00039 -0.00068
Ba5 -0.00138 -0.00013 -0.00227
Ba6 -0.00066 0.00003 0.00009
Ta1 -0.00108 0.00025 -0.00035
Ta2 -0.00198 -0.00025 0.00089
Ta3 -0.00160 0.00055 0.00267
Ta4 -0.00210 -0.00038 -0.00118
Ta5 0.00094 -0.00021 -0.00217
Ta6 -0.01391 -0.00041 0.00222
Ta7 0.00162 0.00071 0.00358
Ta8 0.00191 -0.00001 0.00129

Ga8 moved by 0.00096 0.00000 -0.01497
Ga1 -0.00559 -0.00026 0.00644
Ga2 0.00016 0.00016 -0.00033
Ga3 -0.00035 -0.00011 0.00055
Ga4 0.01055 0.00013 -0.01064
Ga5 0.00033 -0.00006 0.00044
Ga6 0.00214 0.00026 -0.00118
Ga7 0.00124 -0.00061 -0.00085
Ga8 -0.01224 -0.00027 0.03208
Ga9 0.00051 0.00008 -0.00100
Ga10 0.00027 0.00007 0.00134
Ga11 -0.01258 0.00086 -0.01473
Ga12 0.00006 -0.00002 0.00076
Ga13 -0.00047 0.00013 0.00124
Ga14 -0.00460 -0.00048 -0.00432
Ga15 0.00009 -0.00021 -0.00074
Ga16 0.00108 0.00032 -0.00229
Ga17 0.00222 0.00025 -0.00029
Ga18 0.00068 -0.00017 0.00019
Ga19 -0.00084 0.00024 -0.00047
Ga20 -0.00084 -0.00003 -0.00254
Ga21 0.00003 0.00063 -0.00076
Ga22 -0.00157 0.00032 0.00112
Ga23 0.00093 -0.00017 -0.00174
Ga24 0.00037 0.00001 -0.00012
Ga25 -0.00014 -0.00028 0.00018
Ga26 0.00102 -0.00033 0.00034
Ba1 0.00059 -0.00028 0.00001
Ba2 0.00081 -0.00020 -0.00044
Ba3 0.00089 -0.00053 -0.00044
Ba4 -0.00060 0.00041 0.00031
Ba5 -0.00130 -0.00011 0.00198
Ba6 -0.00083 0.00004 0.00027
Ta1 -0.00187 0.00023 0.00182
Ta2 -0.00243 -0.00023 0.00254
Ta3 0.00242 0.00054 -0.00232
Ta4 -0.00102 -0.00038 -0.00055
Ta5 0.00108 -0.00019 -0.00106
Ta6 0.01587 -0.00042 -0.00104
Ta7 0.00064 0.00071 -0.00137
Ta8 0.00332 -0.00003 -0.00238

Ga9 moved by 0.01494 -0.00137 0.00001
Ga1 -0.00181 -0.00025 0.00205
Ga2 -0.00014 0.00016 -0.00019
Ga3 -0.00798 -0.00416 -0.00659
Ga4 -0.00038 0.00019 0.00216
Ga5 0.00021 -0.00005 0.00076
Ga6 0.00204 0.00026 -0.00125
Ga7 0.00073 -0.00060 -0.00029
Ga8 -0.00033 -0.00022 0.00002
Ga9 -0.03276 0.00705 0.02271
Ga10 -0.00025 0.00007 0.00101
Ga11 -0.00002 0.00083 -0.00124
Ga12 0.00001 -0.00001 0.00056
Ga13 -0.00045 0.00014 0.00134
Ga14 -0.00139 -0.00049 -0.00195
Ga15 0.00010 -0.00022 -0.00073
Ga16 0.00065 0.00032 -0.00061
Ga17 0.00134 0.00024 0.00174
Ga18 0.00022 -0.00017 0.00039
Ga19 -0.00157 -0.00002 -0.00669
Ga20 -0.00138 -0.00003 -0.00035
Ga21 0.00050 0.00062 -0.00083
Ga22 -0.00170 0.00031 0.00120
Ga23 0.02056 -0.00231 -0.00064
Ga24 0.00007 0.00003 -0.00011
Ga25 0.00035 -0.00029 0.00000
Ga26 0.00478 -0.00021 0.00061
Ba1 0.00650 -0.00018 -0.00686
Ba2 0.01116 -0.00097 -0.00500
Ba3 0.00067 -0.00054 -0.00063
Ba4 0.00241 0.00030 0.00107
Ba5 -0.00303 -0.00003 -0.00179
Ba6 -0.00052 0.00003 0.00022
Ta1 -0.00128 0.00023 0.00071
Ta2 -0.00296 -0.00020 0.00163
Ta3 0.00084 0.00051 0.00040
Ta4 -0.00151 -0.00037 -0.00118
Ta5 0.00082 -0.00021 -0.00148
Ta6 0.00108 -0.00041 -0.00085
Ta7 0.00105 0.00068 0.00097
Ta8 0.00338 -0.00003 -0.00033

Ga9 moved by -0.01494 0.00137 -0.00001
Ga1 0.00046 -0.00025 0.00069
Ga2 0.00023 0.00016 -0.00018
Ga3 0.00769 0.00387 0.00572
Ga4 0.00180 0.00006 0.00113
Ga5 0.00015 -0.00006 0.00076
Ga6 0.00215 0.00026 -0.00095
Ga7 0.00090 -0.00061 -0.00062
Ga8 -0.00113 -0.00034 -0.00039
Ga9 0.03459 -0.00695 -0.02372
Ga10 -0.00004 0.00007 0.00061
Ga11 -0.00190 0.00089 -0.00186
Ga12 0.00008 -0.00002 0.00067
Ga13 -0.00027 0.00012 0.00103
Ga14 -0.00075 -0.00046 -0.00080
Ga15 -0.00009 -0.00020 -0.00064
Ga16 0.00047 0.00032 -0.00030
Ga17 0.00173 0.00027 -0.00109
Ga18 0.00144 -0.00016 0.00049
Ga19 0.00116 0.00051 0.00776
Ga20 -0.00162 -0.00004 -0.00096
Ga21 -0.00022 0.00063 -0.00099
Ga22 -0.00162 0.00031 0.00082
Ga23 -0.01892 0.00214 -0.00147
Ga24 -0.00028 0.00000 0.00011
Ga25 -0.00029 -0.00028 -0.00005
Ga26 -0.00509 -0.00046 0.00022
Ba1 -0.00822 -0.00038 0.00732
Ba2 -0.01059 0.00053 0.00421
Ba3 0.00120 -0.00053 -0.00030
Ba4 -0.00290 0.00050 -0.00140
Ba5 0.00024 -0.00020 0.00141
Ba6 -0.00097 0.00004 0.00014
Ta1 -0.00165 0.00024 0.00078
Ta2 -0.00149 -0.00028 0.00173
Ta3 0.00011 0.00059 0.00002
Ta4 -0.00167 -0.00039 -0.00055
Ta5 0.00117 -0.00019 -0.00178
Ta6 0.00105 -0.00042 0.00203
Ta7 0.00123 0.00074 0.00118
Ta8 0.00186 -0.00001 -0.00077

Ga9 moved by -0.00096 0.00000 0.01497
Ga1 -0.00037 -0.00025 0.00082
Ga2 0.00005 0.00017 -0.00012
Ga3 0.00522 -0.00010 0.02783
Ga4 0.00163 0.00013 0.00220
Ga5 0.00014 -0.00005 0.00074
Ga6 0.00197 0.00025 -0.00101
Ga7 0.00086 -0.00061 -0.00055
Ga8 -0.00036 -0.00028 0.00041
Ga9 0.02592 0.00008 -0.10019
Ga10 -0.00013 0.00007 0.00062
Ga11 0.00045 0.00087 -0.00183
Ga12 -0.00012 -0.00002 0.00073
Ga13 -0.00036 0.00012 0.00112
Ga14 -0.00078 -0.00048 -0.00143
Ga15 -0.00007 -0.00021 -0.00057
Ga16 0.00072 0.00033 -0.00050
Ga17 0.00436 0.00026 -0.00003
Ga18 0.00096 -0.00017 0.00070
Ga19 -0.00503 0.00025 0.05580
Ga20 -0.00148 -0.00004 -0.00056
Ga21 -0.00021 0.00063 -0.00115
Ga22 -0.00159 0.00032 0.00095
Ga23 -0.00782 -0.00018 -0.00469
Ga24 -0.00055 0.00001 0.00033
Ga25 0.00037 -0.00029 -0.00044
Ga26 -0.00302 -0.00034 -0.00064
Ba1 -0.01492 -0.00029 0.01765
Ba2 -0.00665 -0.00019 0.00034
Ba3 0.00108 -0.00054 -0.00041
Ba4 0.00021 0.00039 0.00103
Ba5 -0.00127 -0.00012 0.00029
Ba6 -0.00076 0.00004 0.00006
Ta1 -0.00183 0.00023 0.00101
Ta2 -0.00181 -0.00025 0.00184
Ta3 0.00068 0.00057 0.00052
Ta4 -0.00169 -0.00041 -0.00091
Ta5 0.00136 -0.00019 -0.00164
Ta6 0.00095 -0.00041 0.00125
Ta7 0.00173 0.00073 0.00118
Ta8 0.00216 -0.00002 -0.00074

Ga9 moved by 0.00096 0.00000 -0.01497
Ga1 -0.00101 -0.00026 0.00194
Ga2 0.00005 0.00015 -0.00025
Ga3 -0.00538 -0.00011 -0.02818
Ga4 -0.00020 0.00012 0.00108
Ga5 0.00021 -0.00006 0.00079
Ga6 0.00221 0.00027 -0.00119
Ga7 0.00077 -0.00061 -0.00035
Ga8 -0.00108 -0.00027 -0.00075
Ga9 -0.02508 0.00007 0.10186
Ga10 -0.00016 0.00007 0.00102
Ga11 -0.00236 0.00085 -0.00129
Ga12 0.00020 -0.00001 0.00050
Ga13 -0.00036 0.00014 0.00126
Ga14 -0.00135 -0.00047 -0.00133
Ga15 0.00008 -0.00021 -0.00080
Ga16 0.00038 0.00031 -0.00043
Ga17 -0.00122 0.00024 0.00072
Ga18 0.00073 -0.00016 0.00019
Ga19 0.00521 0.00024 -0.05827
Ga20 -0.00153 -0.00003 -0.00075
Ga21 0.00051 0.00062 -0.00066
Ga22 -0.00173 0.00031 0.00105
Ga23 0.01006 -0.00016 0.00256
Ga24 0.00035 0.00002 -0.00034
Ga25 -0.00031 -0.00028 0.00038
Ga26 0.00269 -0.00033 0.00142
Ba1 0.01287 -0.00027 -0.01699
Ba2 0.00706 -0.00019 -0.00096
Ba3 0.00079 -0.00053 -0.00051
Ba4 -0.00069 0.00040 -0.00134
Ba5 -0.00149 -0.00012 -0.00064
Ba6 -0.00072 0.00003 0.00029
Ta1 -0.00108 0.00024 0.00046
Ta2 -0.00265 -0.00023 0.00153
Ta3 0.00025 0.00053 -0.00012
Ta4 -0.00148 -0.00035 -0.00083
Ta5 0.00061 -0.00021 -0.00162
Ta6 0.00120 -0.00041 -0.00009
Ta7 0.00055 0.00069 0.00100
Ta8 0.00310 -0.00002 -0.00035

Ga10 moved by 0.01494 -0.00137 0.00001
Ga1 0.00254 -0.00034 0.00162
Ga2 -0.00012 0.00016 -0.00037
Ga3 -0.00007 -0.00011 -0.00029
Ga4 0.00027 0.00013 0.00201
Ga5 0.00470 0.00009 0.00694
Ga6 0.00239 0.00030 -0.00123
Ga7 0.00088 -0.00058 0.00026
Ga8 -0.00020 -0.00023 -0.00056
Ga9 0.00058 0.00007 -0.00040
Ga10 -0.12198 0.01501 -0.02543
Ga11 -0.00145 0.00082 -0.00155
Ga12 -0.00019 -0.00001 0.00068
Ga13 -0.00072 0.00013 0.00098
Ga14 0.00011 -0.00049 -0.00237
Ga15 0.00017 -0.00021 -0.00097
Ga16 0.00672 0.00024 -0.00422
Ga17 0.00162 0.00026 0.00011
Ga18 0.00092 -0.00017 0.00044
Ga19 0.00009 0.00023 0.00024
Ga20 -0.00004 -0.00001 0.00175
Ga21 0.00333 0.00044 -0.00330
Ga22 -0.00186 0.00032 0.00077
Ga23 0.00114 -0.00016 -0.00105
Ga24 -0.00161 0.00009 -0.00164
Ga25 0.00037 -0.00029 0.00009
Ga26 0.00002 -0.00033 0.00059
Ba1 -0.00120 -0.00028 0.00025
Ba2 -0.00002 -0.00019 -0.00035
Ba3 0.00161 -0.00056 -0.00154
Ba4 -0.00038 0.00040 -0.00027
Ba5 -0.00151 -0.00013 -0.00044
Ba6 -0.00001 0.00001 0.00044
Ta1 0.03127 -0.00554 0.00978
Ta2 0.00341 -0.00018 -0.01519
Ta3 -0.00257 0.00068 0.00145
Ta4 -0.00855 -0.00040 0.00405
Ta5 0.00065 -0.00018 -0.00016
Ta6 0.05834 -0.00049 0.02319
Ta7 0.01302 -0.00312 -0.01242
Ta8 0.00834 -0.00539 0.01809

Ga10 moved by -0.01494 0.00137 -0.00001
Ga1 -0.00385 -0.00016 0.00116
Ga2 0.00022 0.00016 -0.00001
Ga3 -0.00024 -0.00010 -0.00039
Ga4 0.00118 0.00011 0.00129
Ga5 -0.00440 -0.00022 -0.00544
Ga6 0.00178 0.00022 -0.00096
Ga7 0.00076 -0.00064 -0.00119
Ga8 -0.00130 -0.00033 0.00017
Ga9 0.00079 0.00008 -0.00042
Ga10 0.11902 -0.01495 0.02576
Ga11 -0.00047 0.00090 -0.00156
Ga12 0.00026 -0.00002 0.00055
Ga13 -0.00001 0.00013 0.00142
Ga14 -0.00224 -0.00046 -0.00039
Ga15 -0.00016 -0.00021 -0.00039
Ga16 -0.00544 0.00041 0.00318
Ga17 0.00144 0.00024 0.00052
Ga18 0.00076 -0.00016 0.00045
Ga19 -0.00038 0.00026 0.00058
Ga20 -0.00297 -0.00006 -0.00303
Ga21 -0.00305 0.00083 0.00148
Ga22 -0.00145 0.00030 0.00124
Ga23 0.00092 -0.00018 -0.00106
Ga24 0.00143 -0.00006 0.00164
Ga25 -0.00032 -0.00028 -0.00014
Ga26 -0.00036 -0.00035 0.00023
Ba1 -0.00038 -0.00029 -0.00002
Ba2 0.00034 -0.00019 -0.00028
Ba3 0.00029 -0.00051 0.00063
Ba4 -0.00012 0.00039 -0.00010
Ba5 -0.00124 -0.00011 0.00008
Ba6 -0.00147 0.00006 -0.00008
Ta1 -0.03465 0.00650 -0.00879
Ta2 -0.00771 -0.00031 0.01873
Ta3 0.00341 0.00042 -0.00103
Ta4 0.00553 -0.00039 -0.00541
Ta5 0.00136 -0.00021 -0.00308
Ta6 -0.05301 -0.00028 -0.02043
Ta7 -0.01089 0.00432 0.01419
Ta8 -0.00338 0.00514 -0.01908

Ga10 moved by -0.00096 0.00000 0.01497
Ga1 -0.00024 -0.00025 0.00184
Ga2 -0.00002 0.00016 -0.00028
Ga3 -0.00034 -0.00010 -0.00043
Ga4 0.00087 0.00012 0.00150
Ga5 0.00086 -0.00006 0.00173
Ga6 0.00136 0.00027 -0.00151
Ga7 -0.00004 -0.00061 -0.00001
Ga8 0.00035 -0.00028 -0.00061
Ga9 0.00089 0.00008 -0.00060
Ga10 -0.01764 0.00007 -0.20754
Ga11 -0.00124 0.00086 -0.00169
Ga12 -0.00010 -0.00002 0.00072
Ga13 -0.00039 0.00013 0.00160
Ga14 -0.00071 -0.00047 -0.00119
Ga15 -0.00015 -0.00021 -0.00094
Ga16 -0.00377 0.00032 -0.00001
Ga17 0.00165 0.00026 0.00004
Ga18 0.00100 -0.00016 0.00061
Ga19 0.00009 0.00024 0.00050
Ga20 -0.00081 -0.00003 -0.00038
Ga21 -0.00409 0.00062 0.00163
Ga22 -0.00172 0.00031 0.00101
Ga23 0.00126 -0.00017 -0.00078
Ga24 0.00042 0.00001 0.00268
Ga25 0.00006 -0.00028 -0.00020
Ga26 -0.00020 -0.00033 0.00058
Ba1 -0.00131 -0.00028 0.00030
Ba2 0.00020 -0.00019 -0.00031
Ba3 0.00179 -0.00053 -0.00175
Ba4 -0.00013 0.00039 -0.00008
Ba5 -0.00181 -0.00012 -0.00004
Ba6 -0.00048 0.00003 0.00038
Ta1 0.00896 0.00024 -0.00088
Ta2 -0.02552 -0.00024 0.07521
Ta3 0.00432 0.00056 -0.00089
Ta4 0.00369 -0.00039 0.07607
Ta5 0.00171 -0.00020 0.00116
Ta6 0.01754 -0.00043 0.00788
Ta7 -0.01190 0.00071 0.01886
Ta8 0.02557 -0.00001 0.02581

Ga10 moved by 0.00096 0.00000 -0.01497
Ga1 -0.00114 -0.00025 0.00093
Ga2 0.00013 0.00016 -0.00009
Ga3 0.00004 -0.00010 -0.00026
Ga4 0.00056 0.00013 0.00180
Ga5 -0.00052 -0.00006 -0.00013
Ga6 0.00283 0.00025 -0.00070
Ga7 0.00162 -0.00061 -0.00091
Ga8 -0.00185 -0.00028 0.00026
Ga9 0.00047 0.00008 -0.00022
Ga10 0.01782 0.00007 0.20903
Ga11 -0.00066 0.00086 -0.00142
Ga12 0.00017 -0.00002 0.00050
Ga13 -0.00034 0.00013 0.00079
Ga14 -0.00142 -0.00048 -0.00156
Ga15 0.00015 -0.00021 -0.00043
Ga16 0.00505 0.00032 -0.00094
Ga17 0.00140 0.00025 0.00058
Ga18 0.00068 -0.00017 0.00028
Ga19 -0.00040 0.00025 0.00032
Ga20 -0.00218 -0.00003 -0.00097
Ga21 0.00436 0.00064 -0.00344
Ga22 -0.00159 0.00032 0.00099
Ga23 0.00081 -0.00017 -0.00134
Ga24 -0.00062 0.00002 -0.00271
Ga25 -0.00001 -0.00029 0.00015
Ga26 -0.00013 -0.00034 0.00025
Ba1 -0.00028 -0.00028 -0.00007
Ba2 0.00013 -0.00019 -0.00031
Ba3 0.00009 -0.00054 0.00083
Ba4 -0.00038 0.00040 -0.00028
Ba5 -0.00094 -0.00012 -0.00032
Ba6 -0.00101 0.00004 -0.00003
Ta1 -0.01176 0.00023 0.00251
Ta2 0.01982 -0.00024 -0.06745
Ta3 -0.00329 0.00053 0.00133
Ta4 -0.00737 -0.00037 -0.08235
Ta5 0.00021 -0.00020 -0.00439
Ta6 -0.01522 -0.00040 -0.00679
Ta7 0.01456 0.00071 -0.01689
Ta8 -0.01981 -0.00003 -0.02657

Ga11 moved by 0.01494 -0.00137 0.00001
Ga1 0.01124 0.00023 0.01294
Ga2 -0.00004 0.00017 -0.00028
Ga3 -0.00104 -0.00012 -0.00128
Ga4 0.00482 0.00123 0.00567
Ga5 0.00015 -0.00006 0.00071
Ga6 0.00201 0.00027 -0.00120
Ga7 0.00129 -0.00060 -0.00019
Ga8 -0.00012 -0.00296 0.01162
Ga9 0.00160 0.00005 0.00106
Ga10 -0.00063 0.00003 0.00049
Ga11 -0.05394 0.00355 -0.00596
Ga12 0.00016 -0.00002 0.00068
Ga13 -0.00035 0.00015 0.00119
Ga14 -0.00162 -0.00047 -0.00144
Ga15 -0.00027 -0.00022 -0.00074
Ga16 -0.00280 0.00020 -0.00016
Ga17 0.01032 -0.00003 0.00341
Ga18 0.00094 -0.00016 0.00025
Ga19 -0.00065 0.00025 0.00045
Ga20 0.01599 0.00014 -0.01315
Ga21 -0.00030 0.00060 -0.00112
Ga22 -0.00170 0.00030 0.00098
Ga23 0.00023 -0.00017 -0.00413
Ga24 -0.00021 0.00000 -0.00016
Ga25 0.00002 -0.00029 0.00022
Ga26 0.00065 -0.00030 0.00061
Ba1 0.01190 -0.00081 -0.00725
Ba2 0.00038 -0.00018 -0.00055
Ba3 0.00078 -0.00054 -0.00073
Ba4 -0.00035 0.00039 0.00046
Ba5 -0.00183 -0.00116 -0.00022
Ba6 -0.00092 0.00004 0.00017
Ta1 -0.00172 0.00023 0.00050
Ta2 -0.00137 -0.00027 0.00248
Ta3 0.00213 0.00045 -0.00123
Ta4 -0.00158 -0.00045 -0.00102
Ta5 0.00128 -0.00017 -0.00136
Ta6 0.00227 0.00003 -0.00378
Ta7 0.00011 0.00073 0.00235
Ta8 0.00314 -0.00004 -0.00028

Ga11 moved by -0.01494 0.00137 -0.00001
Ga1 -0.01314 -0.00077 -0.01063
Ga2 0.00014 0.00015 -0.00010
Ga3 0.00078 -0.00009 0.00062
Ga4 -0.00336 -0.00100 -0.00223
Ga5 0.00020 -0.00006 0.00082
Ga6 0.00217 0.00025 -0.00100
Ga7 0.00034 -0.00062 -0.00072
Ga8 -0.00117 0.00253 -0.01200
Ga9 -0.00027 0.00011 -0.00186
Ga10 0.00035 0.00011 0.00112
Ga11 0.05278 -0.00182 0.00214
Ga12 -0.00009 -0.00002 0.00055
Ga13 -0.00037 0.00011 0.00119
Ga14 -0.00052 -0.00048 -0.00132
Ga15 0.00028 -0.00020 -0.00063
Ga16 0.00391 0.00045 -0.00076
Ga17 -0.00663 0.00054 -0.00235
Ga18 0.00073 -0.00016 0.00063
Ga19 0.00034 0.00024 0.00039
Ga20 -0.02039 -0.00024 0.01251
Ga21 0.00058 0.00066 -0.00069
Ga22 -0.00162 0.00032 0.00102
Ga23 0.00184 -0.00017 0.00202
Ga24 0.00000 0.00003 0.00014
Ga25 0.00001 -0.00028 -0.00026
Ga26 -0.00097 -0.00037 0.00015
Ba1 -0.01327 0.00018 0.00732
Ba2 -0.00003 -0.00021 -0.00006
Ba3 0.00109 -0.00053 -0.00019
Ba4 -0.00015 0.00041 -0.00087
Ba5 -0.00086 0.00093 -0.00011
Ba6 -0.00056 0.00003 0.00019
Ta1 -0.00119 0.00025 0.00097
Ta2 -0.00304 -0.00021 0.00093
Ta3 -0.00125 0.00065 0.00154
Ta4 -0.00157 -0.00031 -0.00070
Ta5 0.00071 -0.00023 -0.00189
Ta6 0.00000 -0.00088 0.00508
Ta7 0.00216 0.00070 -0.00013
Ta8 0.00205 0.00000 -0.00085

Ga11 moved by -0.00096 0.00000 0.01497
Ga1 0.00971 -0.00025 0.00302
Ga2 -0.00005 0.00016 0.00001
Ga3 -0.00120 -0.00010 0.00006
Ga4 -0.00267 0.00014 0.01835
Ga5 -0.00004 -0.00005 0.00101
Ga6 0.00224 0.00024 -0.00096
Ga7 -0.00012 -0.00061 -0.00012
Ga8 0.00555 -0.00028 0.01263
Ga9 0.00093 0.00008 -0.00077
Ga10 -0.00012 0.00007 0.00069
Ga11 -0.00112 0.00084 -0.06354
Ga12 0.00015 -0.00002 0.00045
Ga13 -0.00034 0.00014 0.00116
Ga14 -0.00320 -0.00046 -0.00187
Ga15 0.00022 -0.00020 -0.00047
Ga16 -0.00046 0.00031 -0.00036
Ga17 0.00344 0.00025 0.00338
Ga18 0.00141 -0.00016 0.00078
Ga19 0.00023 0.00024 -0.00046
Ga20 0.00119 -0.00004 0.00548
Ga21 0.00112 0.00063 -0.00078
Ga22 -0.00164 0.00031 0.00084
Ga23 0.00257 -0.00017 -0.00050
Ga24 -0.00035 0.00002 0.00102
Ga25 0.00073 -0.00029 -0.00034
Ga26 0.00138 -0.00033 0.00051
Ba1 -0.00643 -0.00028 0.00245
Ba2 -0.00021 -0.00019 -0.00053
Ba3 0.00095 -0.00053 -0.00038
Ba4 -0.00105 0.00039 0.00091
Ba5 -0.00629 -0.00012 0.01670
Ba6 -0.00053 0.00003 0.00008
Ta1 -0.00134 0.00025 0.00065
Ta2 -0.00327 -0.00023 -0.00067
Ta3 -0.00063 0.00055 0.00557
Ta4 -0.00202 -0.00039 -0.00153
Ta5 0.00082 -0.00020 -0.00148
Ta6 -0.00111 -0.00042 -0.00018
Ta7 -0.00221 0.00069 -0.00121
Ta8 0.00377 -0.00003 0.00039

Ga11 moved by 0.00096 0.00000 -0.01497
Ga1 -0.01147 -0.00025 -0.00033
Ga2 0.00015 0.00016 -0.00039
Ga3 0.00088 -0.00010 -0.00069
Ga4 0.00417 0.00010 -0.01628
Ga5 0.00039 -0.00007 0.00053
Ga6 0.00194 0.00028 -0.00125
Ga7 0.00176 -0.00060 -0.00080
Ga8 -0.00748 -0.00028 -0.01309
Ga9 0.00043 0.00008 -0.00008
Ga10 -0.00019 0.00008 0.00091
Ga11 0.00004 0.00088 0.06091
Ga12 -0.00007 -0.00002 0.00078
Ga13 -0.00038 0.00012 0.00123
Ga14 0.00110 -0.00049 -0.00083
Ga15 -0.00023 -0.00022 -0.00089
Ga16 0.00158 0.00033 -0.00057
Ga17 -0.00023 0.00026 -0.00271
Ga18 0.00025 -0.00016 0.00010
Ga19 -0.00055 0.00025 0.00132
Ga20 -0.00487 -0.00003 -0.00669
Ga21 -0.00083 0.00062 -0.00103
Ga22 -0.00168 0.00031 0.00116
Ga23 -0.00049 -0.00017 -0.00163
Ga24 0.00014 0.00000 -0.00103
Ga25 -0.00068 -0.00028 0.00031
Ga26 -0.00174 -0.00034 0.00031
Ba1 0.00498 -0.00029 -0.00211
Ba2 0.00056 -0.00020 -0.00007
Ba3 0.00092 -0.00054 -0.00055
Ba4 0.00057 0.00040 -0.00129
Ba5 0.00356 -0.00012 -0.01648
Ba6 -0.00095 0.00004 0.00028
Ta1 -0.00162 0.00022 0.00084
Ta2 -0.00115 -0.00025 0.00405
Ta3 0.00174 0.00054 -0.00520
Ta4 -0.00116 -0.00037 -0.00020
Ta5 0.00120 -0.00020 -0.00178
Ta6 0.00331 -0.00041 0.00135
Ta7 0.00458 0.00073 0.00340
Ta8 0.00152 -0.00001 -0.00150

Ga12 moved by 0.01494 -0.00137 0.00001
Ga1 -0.00071 -0.00024 0.00137
Ga2 -0.00138 -0.00016 -0.00381
Ga3 -0.00063 -0.00012 -0.00049
Ga4 0.00060 0.00013 0.00166
Ga5 0.00042 -0.00005 0.00089
Ga6 0.00132 0.00034 0.00036
Ga7 0.00058 -0.00060 0.00027
Ga8 -0.00062 -0.00029 -0.00019
Ga9 0.00064 0.00008 -0.00057
Ga10 -0.00037 0.00008 0.00066
Ga11 -0.00082 0.00085 -0.00144
Ga12 -0.03572 0.00745 0.01749
Ga13 -0.00053 0.00007 0.00124
Ga14 -0.00107 -0.00048 -0.00140
Ga15 0.00054 -0.00028 0.00128
Ga16 0.00050 0.00033 -0.00033
Ga17 0.00153 0.00024 0.00018
Ga18 -0.00652 -0.00402 -0.00628
Ga19 -0.00036 0.00025 0.00040
Ga20 -0.00161 -0.00003 -0.00070
Ga21 0.00032 0.00062 -0.00104
Ga22 0.01959 -0.00224 0.00242
Ga23 0.00107 -0.00017 -0.00082
Ga24 0.00010 0.00001 -0.00003
Ga25 0.00364 -0.00015 -0.00038
Ga26 -0.00016 -0.00035 0.00064
Ba1 -0.00065 -0.00029 0.00008
Ba2 0.00324 -0.00031 0.00113
Ba3 0.00056 -0.00056 -0.00143
Ba4 0.01039 -0.00037 -0.00463
Ba5 -0.00148 -0.00012 -0.00019
Ba6 0.00576 0.00013 -0.00750
Ta1 -0.00037 0.00017 0.00069
Ta2 -0.00119 -0.00024 0.00118
Ta3 0.00029 0.00054 -0.00005
Ta4 -0.00166 -0.00039 -0.00045
Ta5 -0.00012 -0.00016 -0.00146
Ta6 0.00114 -0.00039 0.00051
Ta7 0.00110 0.00073 0.00118
Ta8 0.00262 -0.00001 -0.00043

Ga12 moved by -0.01494 0.00137 -0.00001
Ga1 -0.00064 -0.00027 0.00139
Ga2 0.00153 0.00049 0.00320
Ga3 0.00037 -0.00008 -0.00018
Ga4 0.00083 0.00012 0.00165
Ga5 -0.00006 -0.00007 0.00063
Ga6 0.00289 0.00017 -0.00256
Ga7 0.00106 -0.00062 -0.00115
Ga8 -0.00085 -0.00027 -0.00017
Ga9 0.00071 0.00007 -0.00024
Ga10 0.00007 0.00006 0.00096
Ga11 -0.00107 0.00087 -0.00168
Ga12 0.03529 -0.00741 -0.01612
Ga13 -0.00019 0.00020 0.00113
Ga14 -0.00106 -0.00047 -0.00135
Ga15 -0.00057 -0.00014 -0.00261
Ga16 0.00062 0.00031 -0.00057
Ga17 0.00151 0.00027 0.00045
Ga18 0.00818 0.00377 0.00732
Ga19 0.00005 0.00024 0.00042
Ga20 -0.00139 -0.00003 -0.00061
Ga21 -0.00003 0.00063 -0.00077
Ga22 -0.02253 0.00267 -0.00040
Ga23 0.00098 -0.00017 -0.00132
Ga24 -0.00030 0.00001 0.00004
Ga25 -0.00355 -0.00043 0.00033
Ga26 -0.00017 -0.00033 0.00017
Ba1 -0.00095 -0.00028 0.00016
Ba2 -0.00292 -0.00008 -0.00179
Ba3 0.00141 -0.00052 0.00055
Ba4 -0.01113 0.00123 0.00442
Ba5 -0.00126 -0.00012 -0.00017
Ba6 -0.00710 -0.00005 0.00760
Ta1 -0.00257 0.00031 0.00081
Ta2 -0.00326 -0.00024 0.00215
Ta3 0.00063 0.00056 0.00046
Ta4 -0.00149 -0.00038 -0.00128
Ta5 0.00214 -0.00024 -0.00181
Ta6 0.00099 -0.00044 0.00067
Ta7 0.00120 0.00070 0.00097
Ta8 0.00264 -0.00003 -0.00068

Ga12 moved by -0.00096 0.00000 0.01497
Ga1 -0.00057 -0.00026 0.00135
Ga2 -0.00092 0.00016 0.05115
Ga3 -0.00016 -0.00010 -0.00004
Ga4 0.00074 0.00012 0.00175
Ga5 0.00011 -0.00006 0.00089
Ga6 0.00205 0.00027 -0.00106
Ga7 0.00062 -0.00061 -0.00105
Ga8 -0.00079 -0.00028 -0.00032
Ga9 0.00063 0.00008 -0.00029
Ga10 -0.00006 0.00007 0.00094
Ga11 -0.00089 0.00086 -0.00173
Ga12 0.01939 -0.00002 -0.09646
Ga13 -0.00014 0.00013 0.00240
Ga14 -0.00097 -0.00047 -0.00133
Ga15 0.00343 -0.00021 -0.00041
Ga16 0.00057 0.00031 -0.00045
Ga17 0.00131 0.00026 0.00058
Ga18 0.00517 -0.00016 0.02998
Ga19 -0.00032 0.00024 0.00039
Ga20 -0.00157 -0.00003 -0.00062
Ga21 0.00006 0.00062 -0.00111
Ga22 -0.00927 0.00030 -0.00173
Ga23 0.00096 -0.00018 -0.00112
Ga24 -0.00034 0.00002 0.00000
Ga25 -0.00179 -0.00028 -0.00009
Ga26 0.00051 -0.00034 -0.00006
Ba1 -0.00087 -0.00028 0.00001
Ba2 0.00061 -0.00020 0.00152
Ba3 0.00095 -0.00053 -0.00025
Ba4 -0.00730 0.00040 0.00059
Ba5 -0.00122 -0.00012 -0.00014
Ba6 -0.01218 0.00003 0.01520
Ta1 -0.00141 0.00024 0.00081
Ta2 -0.00276 -0.00025 0.00225
Ta3 0.00069 0.00055 0.00027
Ta4 -0.00170 -0.00036 -0.00112
Ta5 0.00253 -0.00021 -0.00168
Ta6 0.00104 -0.00042 0.00070
Ta7 0.00099 0.00071 0.00095
Ta8 0.00287 -0.00002 -0.00070

Ga12 moved by 0.00096 0.00000 -0.01497
Ga1 -0.00079 -0.00024 0.00140
Ga2 0.00080 0.00016 -0.04855
Ga3 -0.00014 -0.00011 -0.00066
Ga4 0.00069 0.00012 0.00156
Ga5 0.00024 -0.00006 0.00063
Ga6 0.00212 0.00025 -0.00115
Ga7 0.00101 -0.00061 0.00015
Ga8 -0.00068 -0.00028 -0.00004
Ga9 0.00074 0.00008 -0.00053
Ga10 -0.00023 0.00007 0.00069
Ga11 -0.00100 0.00086 -0.00139
Ga12 -0.01898 -0.00002 0.09548
Ga13 -0.00057 0.00013 -0.00001
Ga14 -0.00115 -0.00048 -0.00142
Ga15 -0.00349 -0.00021 -0.00097
Ga16 0.00054 0.00033 -0.00046
Ga17 0.00174 0.00025 0.00005
Ga18 -0.00364 -0.00017 -0.02944
Ga19 0.00002 0.00025 0.00043
Ga20 -0.00142 -0.00004 -0.00069
Ga21 0.00023 0.00063 -0.00071
Ga22 0.00578 0.00032 0.00376
Ga23 0.00110 -0.00017 -0.00100
Ga24 0.00012 0.00001 0.00000
Ga25 0.00183 -0.00029 0.00004
Ga26 -0.00085 -0.00034 0.00089
Ba1 -0.00072 -0.00029 0.00023
Ba2 -0.00034 -0.00019 -0.00222
Ba3 0.00093 -0.00054 -0.00069
Ba4 0.00669 0.00040 -0.00096
Ba5 -0.00153 -0.00012 -0.00023
Ba6 0.01111 0.00004 -0.01518
Ta1 -0.00153 0.00023 0.00068
Ta2 -0.00172 -0.00023 0.00112
Ta3 0.00027 0.00055 0.00015
Ta4 -0.00145 -0.00040 -0.00063
Ta5 -0.00049 -0.00019 -0.00159
Ta6 0.00108 -0.00041 0.00047
Ta7 0.00130 0.00072 0.00121
Ta8 0.00239 -0.00002 -0.00041

Ga13 moved by 0.01494 -0.00137 0.00001
Ga1 -0.00094 -0.00028 0.00113
Ga2 -0.00027 0.00024 -0.00088
Ga3 -0.00019 -0.00011 -0.00049
Ga4 0.00084 0.00013 0.00177
Ga5 0.00201 -0.00016 0.00542
Ga6 0.00655 0.00020 0.00102
Ga7 0.02595 -0.00433 -0.00072
Ga8 -0.00092 -0.00028 -0.00008
Ga9 0.00059 0.00009 -0.00042
Ga10 -0.00050 0.00006 0.00076
Ga11 -0.00093 0.00087 -0.00154
Ga12 -0.00012 -0.00010 0.00082
Ga13 -0.13340 0.00635 -0.02843
Ga14 -0.00206 -0.00046 -0.00143
Ga15 0.02675 -0.00065 0.01560
Ga16 0.00064 0.00032 -0.00061
Ga17 0.00159 0.00026 0.00033
Ga18 0.00057 -0.00006 0.00057
Ga19 -0.00011 0.00024 0.00053
Ga20 -0.00194 -0.00006 -0.00068
Ga21 0.00471 0.00093 -0.00649
Ga22 -0.00214 0.00028 0.00078
Ga23 0.00105 -0.00017 -0.00106
Ga24 0.00130 0.00007 -0.00036
Ga25 0.00225 -0.00039 0.00027
Ga26 -0.00006 -0.00033 0.00049
Ba1 -0.00075 -0.00028 0.00017
Ba2 0.00001 -0.00021 -0.00044
Ba3 -0.00083 -0.00119 -0.00027
Ba4 0.00002 0.00043 -0.00006
Ba5 -0.00143 -0.00013 -0.00023
Ba6 0.01767 -0.00238 -0.01416
Ta1 -0.00226 0.00004 0.00474
Ta2 -0.00045 -0.00021 0.00202
Ta3 0.00095 0.00053 0.00116
Ta4 -0.00163 -0.00040 -0.00100
Ta5 0.04890 0.00089 0.02181
Ta6 0.00170 -0.00037 0.00105
Ta7 0.00267 0.00063 0.00095
Ta8 0.00423 -0.00002 -0.00205

Ga13 moved by -0.01494 0.00137 -0.00001
Ga1 -0.00042 -0.00023 0.00162
Ga2 0.00034 0.00007 0.00050
Ga3 -0.00011 -0.00009 -0.00020
Ga4 0.00059 0.00012 0.00155
Ga5 -0.00166 0.00004 -0.00392
Ga6 -0.00233 0.00032 -0.00320
Ga7 -0.02387 0.00280 -0.00009
Ga8 -0.00055 -0.00028 -0.00027
Ga9 0.00078 0.00007 -0.00040
Ga10 0.00022 0.00008 0.00085
Ga11 -0.00096 0.00085 -0.00158
Ga12 0.00022 0.00006 0.00041
Ga13 0.13110 -0.00594 0.03024
Ga14 -0.00006 -0.00049 -0.00132
Ga15 -0.02795 0.00019 -0.01813
Ga16 0.00048 0.00033 -0.00029
Ga17 0.00146 0.00025 0.00029
Ga18 0.00110 -0.00027 0.00029
Ga19 -0.00018 0.00025 0.00029
Ga20 -0.00105 -0.00001 -0.00063
Ga21 -0.00424 0.00034 0.00454
Ga22 -0.00123 0.00035 0.00115
Ga23 0.00101 -0.00017 -0.00107
Ga24 -0.00148 -0.00004 0.00035
Ga25 -0.00223 -0.00018 -0.00029
Ga26 -0.00027 -0.00034 0.00033
Ba1 -0.00084 -0.00029 0.00007
Ba2 0.00032 -0.00017 -0.00018
Ba3 0.00265 0.00011 -0.00052
Ba4 -0.00051 0.00036 -0.00031
Ba5 -0.00132 -0.00012 -0.00014
Ba6 -0.01941 0.00259 0.01486
Ta1 -0.00066 0.00043 -0.00323
Ta2 -0.00384 -0.00028 0.00131
Ta3 -0.00008 0.00056 -0.00077
Ta4 -0.00147 -0.00036 -0.00072
Ta5 -0.04452 -0.00122 -0.02371
Ta6 0.00039 -0.00046 0.00012
Ta7 -0.00036 0.00079 0.00123
Ta8 0.00095 -0.00001 0.00098

Ga13 moved by -0.00096 0.00000 0.01497
Ga1 -0.00077 -0.00027 0.00175
Ga2 -0.00002 0.00016 0.00065
Ga3 -0.00023 -0.00010 -0.00013
Ga4 0.00073 0.00012 0.00158
Ga5 0.00239 -0.00006 0.00370
Ga6 -0.00073 0.00027 0.01815
Ga7 0.00114 -0.00060 -0.00067
Ga8 -0.00060 -0.00026 -0.00023
Ga9 0.00084 0.00008 -0.00046
Ga10 -0.00035 0.00007 0.00120
Ga11 -0.00095 0.00086 -0.00160
Ga12 0.00009 -0.00002 0.00182
Ga13 -0.02082 0.00013 -0.06425
Ga14 -0.00071 -0.00048 -0.00157
Ga15 0.01206 -0.00021 0.01365
Ga16 0.00058 0.00032 -0.00044
Ga17 0.00153 0.00028 0.00030
Ga18 0.00048 -0.00017 0.00055
Ga19 -0.00015 0.00025 0.00045
Ga20 -0.00136 -0.00003 -0.00059
Ga21 0.00594 0.00063 0.00005
Ga22 -0.00003 0.00032 0.00193
Ga23 0.00111 -0.00017 -0.00115
Ga24 -0.00030 0.00001 0.00001
Ga25 -0.00133 -0.00028 -0.00185
Ga26 -0.00027 -0.00034 0.00029
Ba1 -0.00088 -0.00029 0.00013
Ba2 0.00042 -0.00020 0.00016
Ba3 -0.00045 -0.00054 0.01472
Ba4 -0.00010 0.00039 0.00034
Ba5 -0.00132 -0.00013 -0.00014
Ba6 -0.01578 0.00003 0.00404
Ta1 -0.00242 0.00024 0.00704
Ta2 -0.00659 -0.00025 0.00136
Ta3 -0.00052 0.00055 -0.00048
Ta4 -0.00034 -0.00038 -0.00060
Ta5 0.02487 -0.00021 0.00042
Ta6 0.00056 -0.00042 0.00053
Ta7 0.00033 0.00074 0.00037
Ta8 0.00393 -0.00002 -0.00099

Ga13 moved by 0.00096 0.00000 -0.01497
Ga1 -0.00060 -0.00023 0.00101
Ga2 0.00009 0.00016 -0.00105
Ga3 -0.00006 -0.00011 -0.00056
Ga4 0.00070 0.00013 0.00173
Ga5 -0.00207 -0.00005 -0.00216
Ga6 0.00510 0.00025 -0.01881
Ga7 0.00031 -0.00061 -0.00014
Ga8 -0.00087 -0.00030 -0.00014
Ga9 0.00052 0.00008 -0.00035
Ga10 0.00005 0.00007 0.00041
Ga11 -0.00094 0.00086 -0.00153
Ga12 -0.00003 -0.00002 -0.00058
Ga13 0.02085 0.00013 0.06546
Ga14 -0.00141 -0.00047 -0.00118
Ga15 -0.01265 -0.00021 -0.01518
Ga16 0.00054 0.00032 -0.00048
Ga17 0.00152 0.00023 0.00033
Ga18 0.00122 -0.00016 0.00032
Ga19 -0.00015 0.00024 0.00038
Ga20 -0.00165 -0.00003 -0.00073
Ga21 -0.00579 0.00062 -0.00185
Ga22 -0.00332 0.00030 0.00008
Ga23 0.00095 -0.00017 -0.00098
Ga24 0.00008 0.00001 -0.00001
Ga25 0.00135 -0.00029 0.00183
Ga26 -0.00007 -0.00033 0.00053
Ba1 -0.00070 -0.00027 0.00011
Ba2 -0.00010 -0.00018 -0.00079
Ba3 0.00232 -0.00053 -0.01598
Ba4 -0.00039 0.00040 -0.00070
Ba5 -0.00142 -0.00011 -0.00021
Ba6 0.01407 0.00004 -0.00372
Ta1 -0.00037 0.00024 -0.00549
Ta2 0.00212 -0.00023 0.00207
Ta3 0.00148 0.00054 0.00087
Ta4 -0.00282 -0.00038 -0.00107
Ta5 -0.02261 -0.00019 -0.00375
Ta6 0.00157 -0.00041 0.00063
Ta7 0.00194 0.00069 0.00177
Ta8 0.00125 -0.00002 -0.00011

Ga14 moved by 0.01494 -0.00137 0.00001
Ga1 -0.00667 0.00012 0.00256
Ga2 0.00007 0.00015 -0.00022
Ga3 0.00062 -0.00011 0.00016
Ga4 0.02061 -0.00005 0.00657
Ga5 0.00042 -0.00003 0.00075
Ga6 0.00174 0.00028 -0.00165
Ga7 0.00053 -0.00056 -0.00037
Ga8 0.00003 -0.00061 0.00336
Ga9 0.00036 0.00006 -0.00016
Ga10 0.00104 0.00005 0.00124
Ga11 -0.00147 0.00088 -0.00374
Ga12 0.00003 -0.00002 0.00070
Ga13 -0.00136 0.00014 0.00147
Ga14 -0.07091 0.00537 0.00474
Ga15 0.00016 -0.00020 -0.00076
Ga16 0.00745 -0.00300 -0.01266
Ga17 0.00221 0.00022 0.00035
Ga18 0.00105 -0.00017 0.00044
Ga19 -0.00014 0.00025 0.00038
Ga20 -0.00368 0.00017 -0.00017
Ga21 -0.00007 0.00056 -0.00112
Ga22 -0.00176 0.00031 0.00105
Ga23 0.00010 -0.00022 -0.00083
Ga24 0.00486 -0.00009 0.00381
Ga25 0.00000 -0.00028 0.00001
Ga26 -0.00019 -0.00035 0.00021
Ba1 -0.00224 -0.00037 -0.00068
Ba2 0.00036 -0.00019 -0.00008
Ba3 0.00092 -0.00051 -0.00036
Ba4 -0.00047 0.00040 -0.00061
Ba5 0.01279 -0.00110 -0.00823
Ba6 -0.00058 0.00003 0.00018
Ta1 -0.00323 0.00010 0.00034
Ta2 -0.00113 -0.00020 0.00125
Ta3 0.01219 -0.00131 0.00473
Ta4 0.00346 -0.00054 -0.00117
Ta5 0.00223 -0.00014 -0.00180
Ta6 -0.00079 -0.00030 0.00145
Ta7 0.01702 0.00127 -0.00179
Ta8 0.00441 -0.00002 0.00067

Ga14 moved by -0.01494 0.00137 -0.00001
Ga1 0.00539 -0.00063 0.00000
Ga2 0.00003 0.00017 -0.00015
Ga3 -0.00090 -0.00010 -0.00085
Ga4 -0.01823 0.00031 -0.00244
Ga5 -0.00007 -0.00009 0.00078
Ga6 0.00244 0.00024 -0.00054
Ga7 0.00111 -0.00066 -0.00054
Ga8 -0.00154 0.00005 -0.00376
Ga9 0.00101 0.00009 -0.00068
Ga10 -0.00131 0.00009 0.00038
Ga11 -0.00037 0.00083 0.00063
Ga12 0.00004 -0.00002 0.00053
Ga13 0.00064 0.00012 0.00090
Ga14 0.06831 -0.00662 -0.00888
Ga15 -0.00015 -0.00022 -0.00061
Ga16 -0.00607 0.00384 0.01192
Ga17 0.00083 0.00029 0.00030
Ga18 0.00063 -0.00016 0.00044
Ga19 -0.00015 0.00024 0.00046
Ga20 0.00070 -0.00023 -0.00081
Ga21 0.00035 0.00069 -0.00070
Ga22 -0.00155 0.00032 0.00095
Ga23 0.00200 -0.00012 -0.00124
Ga24 -0.00516 0.00012 -0.00390
Ga25 0.00005 -0.00029 -0.00006
Ga26 -0.00015 -0.00032 0.00062
Ba1 0.00071 -0.00020 0.00094
Ba2 -0.00005 -0.00019 -0.00053
Ba3 0.00094 -0.00056 -0.00057
Ba4 -0.00003 0.00040 0.00024
Ba5 -0.01517 0.00079 0.00768
Ba6 -0.00090 0.00005 0.00018
Ta1 0.00035 0.00037 0.00116
Ta2 -0.00322 -0.00029 0.00219
Ta3 -0.01146 0.00257 -0.00463
Ta4 -0.00670 -0.00021 -0.00055
Ta5 -0.00023 -0.00026 -0.00146
Ta6 0.00289 -0.00052 -0.00019
Ta7 -0.01590 0.00015 0.00455
Ta8 0.00088 -0.00003 -0.00175

Ga14 moved by -0.00096 0.00000 0.01497
Ga1 -0.00369 -0.00025 0.02673
Ga2 0.00004 0.00016 -0.00014
Ga3 -0.00141 -0.00011 0.00012
Ga4 0.01192 0.00013 0.01311
Ga5 0.00017 -0.00006 0.00076
Ga6 0.00208 0.00026 -0.00086
Ga7 0.00144 -0.00061 -0.00075
Ga8 -0.00084 -0.00028 0.00252
Ga9 0.00012 0.00008 -0.00051
Ga10 -0.00120 0.00007 0.00090
Ga11 -0.00094 0.00085 -0.00194
Ga12 0.00001 -0.00002 0.00065
Ga13 -0.00035 0.00014 0.00097
Ga14 0.01045 -0.00047 -0.11064
Ga15 0.00002 -0.00022 -0.00073
Ga16 -0.01081 0.00032 0.00729
Ga17 0.00107 0.00025 -0.00039
Ga18 0.00050 -0.00016 0.00029
Ga19 -0.00063 0.00024 0.00034
Ga20 -0.00524 -0.00003 0.04205
Ga21 -0.00057 0.00063 -0.00078
Ga22 -0.00156 0.00031 0.00111
Ga23 0.00111 -0.00017 -0.00257
Ga24 0.00233 0.00001 -0.00048
Ga25 -0.00022 -0.00028 0.00004
Ga26 0.00065 -0.00033 0.00032
Ba1 -0.00248 -0.00028 0.00004
Ba2 0.00072 -0.00019 -0.00062
Ba3 0.00093 -0.00053 -0.00045
Ba4 -0.00032 0.00040 0.00016
Ba5 -0.00624 -0.00011 -0.00038
Ba6 -0.00079 0.00003 0.00016
Ta1 -0.00148 0.00024 0.00049
Ta2 0.00086 -0.00024 0.00238
Ta3 0.00612 0.00055 0.00792
Ta4 -0.00193 -0.00037 0.00040
Ta5 0.00170 -0.00021 -0.00137
Ta6 -0.00137 -0.00042 0.01065
Ta7 -0.00306 0.00072 0.00292
Ta8 0.00289 -0.00003 0.00029

Ga14 moved by 0.00096 0.00000 -0.01497
Ga1 0.00218 -0.00026 -0.02251
Ga2 0.00006 0.00016 -0.00023
Ga3 0.00112 -0.00010 -0.00081
Ga4 -0.01013 0.00012 -0.00966
Ga5 0.00017 -0.00006 0.00077
Ga6 0.00210 0.00026 -0.00134
Ga7 0.00020 -0.00061 -0.00015
Ga8 -0.00063 -0.00028 -0.00287
Ga9 0.00124 0.00008 -0.00030
Ga10 0.00093 0.00007 0.00071
Ga11 -0.00089 0.00087 -0.00117
Ga12 0.00006 -0.00002 0.00058
Ga13 -0.00038 0.00013 0.00141
Ga14 -0.01230 -0.00048 0.10948
Ga15 -0.00001 -0.00020 -0.00064
Ga16 0.01164 0.00032 -0.00829
Ga17 0.00197 0.00026 0.00103
Ga18 0.00118 -0.00017 0.00059
Ga19 0.00033 0.00025 0.00047
Ga20 0.00244 -0.00004 -0.04652
Ga21 0.00084 0.00062 -0.00104
Ga22 -0.00176 0.00032 0.00090
Ga23 0.00098 -0.00018 0.00044
Ga24 -0.00257 0.00002 0.00049
Ga25 0.00027 -0.00029 -0.00009
Ga26 -0.00098 -0.00034 0.00050
Ba1 0.00089 -0.00029 0.00021
Ba2 -0.00040 -0.00019 0.00000
Ba3 0.00093 -0.00054 -0.00048
Ba4 -0.00018 0.00040 -0.00053
Ba5 0.00351 -0.00013 0.00009
Ba6 -0.00069 0.00004 0.00019
Ta1 -0.00143 0.00023 0.00101
Ta2 -0.00524 -0.00024 0.00103
Ta3 -0.00533 0.00055 -0.00775
Ta4 -0.00120 -0.00039 -0.00213
Ta5 0.00032 -0.00019 -0.00187
Ta6 0.00332 -0.00041 -0.00952
Ta7 0.00507 0.00071 -0.00057
Ta8 0.00236 -0.00001 -0.00142

Ga15 moved by 0.01494 -0.00137 0.00001
Ga1 -0.00047 -0.00024 0.00144
Ga2 0.02077 -0.00220 0.00862
Ga3 -0.00012 -0.00010 -0.00043
Ga4 0.00053 0.00012 0.00162
Ga5 0.00106 -0.00008 0.00064
Ga6 0.00081 0.00019 -0.00134
Ga7 0.00165 -0.00062 -0.00088
Ga8 -0.00055 -0.00029 -0.00026
Ga9 0.00078 0.00006 -0.00047
Ga10 0.00002 0.00007 0.00067
Ga11 -0.00122 0.00086 -0.00135
Ga12 0.00061 -0.00008 0.00410
Ga13 0.02761 -0.00028 0.01580
Ga14 -0.00090 -0.00046 -0.00135
Ga15 -0.10262 0.00400 0.00704
Ga16 0.00053 0.00032 -0.00054
Ga17 0.00163 0.00025 0.00018
Ga18 0.00157 -0.00026 -0.00049
Ga19 -0.00018 0.00024 0.00036
Ga20 -0.00109 -0.00004 -0.00057
Ga21 0.00040 0.00069 -0.00056
Ga22 0.00138 0.00046 0.00128
Ga23 0.00102 -0.00016 -0.00093
Ga24 -0.00024 0.00001 -0.00019
Ga25 0.03550 0.00034 -0.02233
Ga26 0.00011 -0.00034 0.00053
Ba1 -0.00081 -0.00028 0.00016
Ba2 0.00217 -0.00012 0.00013
Ba3 0.01721 -0.00187 -0.01137
Ba4 0.00067 0.00046 -0.00016
Ba5 -0.00153 -0.00011 -0.00029
Ba6 -0.00345 -0.00065 0.00198
Ta1 -0.00172 0.00023 -0.00060
Ta2 -0.00093 -0.00032 0.00135
Ta3 -0.00048 0.00055 -0.00002
Ta4 -0.00196 -0.00031 -0.00063
Ta5 -0.00176 -0.00028 -0.00285
Ta6 0.00077 -0.00041 0.00079
Ta7 0.00061 0.00067 0.00115
Ta8 0.00264 -0.00002 -0.00021

Ga15 moved by -0.01494 0.00137 -0.00001
Ga1 -0.00089 -0.00026 0.00132
Ga2 -0.02113 0.00277 -0.00917
Ga3 -0.00016 -0.00011 -0.00026
Ga4 0.00090 0.00012 0.00169
Ga5 -0.00073 -0.00004 0.00084
Ga6 0.00341 0.00033 -0.00089
Ga7 0.00003 -0.00060 0.00003
Ga8 -0.00091 -0.00027 -0.00010
Ga9 0.00059 0.00009 -0.00034
Ga10 -0.00031 0.00007 0.00095
Ga11 -0.00067 0.00086 -0.00177
Ga12 -0.00050 0.00005 -0.00288
Ga13 -0.02710 0.00057 -0.01239
Ga14 -0.00121 -0.00049 -0.00140
Ga15 0.10312 -0.00456 -0.01046
Ga16 0.00058 0.00032 -0.00037
Ga17 0.00143 0.00026 0.00045
Ga18 -0.00001 -0.00007 0.00133
Ga19 -0.00012 0.00025 0.00046
Ga20 -0.00190 -0.00003 -0.00074
Ga21 -0.00012 0.00057 -0.00123
Ga22 -0.00473 0.00016 0.00096
Ga23 0.00105 -0.00018 -0.00119
Ga24 0.00002 0.00002 0.00019
Ga25 -0.03703 -0.00096 0.02348
Ga26 -0.00042 -0.00034 0.00029
Ba1 -0.00078 -0.00028 0.00008
Ba2 -0.00191 -0.00027 -0.00073
Ba3 -0.01504 0.00071 0.01023
Ba4 -0.00125 0.00034 -0.00023
Ba5 -0.00121 -0.00013 -0.00007
Ba6 0.00201 0.00073 -0.00168
Ta1 -0.00123 0.00024 0.00209
Ta2 -0.00354 -0.00016 0.00201
Ta3 0.00142 0.00054 0.00044
Ta4 -0.00117 -0.00045 -0.00109
Ta5 0.00390 -0.00011 -0.00036
Ta6 0.00135 -0.00042 0.00038
Ta7 0.00168 0.00075 0.00101
Ta8 0.00261 -0.00003 -0.00089

Ga15 moved by -0.00096 0.00000 0.01497
Ga1 -0.00073 -0.00025 0.00131
Ga2 0.00059 0.00016 -0.00224
Ga3 0.00014 -0.00010 -0.00022
Ga4 0.00084 0.00012 0.00165
Ga5 0.00021 -0.00006 0.00162
Ga6 0.00473 0.00026 -0.00149
Ga7 -0.00009 -0.00060 -0.00090
Ga8 -0.00085 -0.00028 -0.00013
Ga9 0.00063 0.00008 -0.00029
Ga10 -0.00045 0.00008 0.00055
Ga11 -0.00098 0.00087 -0.00137
Ga12 0.00195 -0.00001 0.00082
Ga13 0.01501 0.00013 0.01583
Ga14 -0.00115 -0.00048 -0.00143
Ga15 0.01512 -0.00021 -0.08243
Ga16 0.00068 0.00033 -0.00037
Ga17 0.00147 0.00025 0.00045
Ga18 -0.00026 -0.00017 0.00296
Ga19 -0.00050 0.00025 0.00029
Ga20 -0.00131 -0.00003 -0.00067
Ga21 0.00110 0.00062 -0.00118
Ga22 -0.00617 0.00032 0.03752
Ga23 0.00094 -0.00017 -0.00123
Ga24 -0.00019 0.00001 -0.00020
Ga25 -0.01106 -0.00028 0.01199
Ga26 0.00051 -0.00033 0.00034
Ba1 -0.00094 -0.00029 0.00001
Ba2 -0.00178 -0.00019 0.00005
Ba3 -0.00977 -0.00053 0.00326
Ba4 -0.00202 0.00040 -0.00029
Ba5 -0.00121 -0.00011 -0.00025
Ba6 -0.00235 0.00004 0.01581
Ta1 -0.00075 0.00024 0.00063
Ta2 -0.00418 -0.00024 0.00131
Ta3 0.00036 0.00055 0.00056
Ta4 -0.00149 -0.00039 -0.00047
Ta5 -0.00123 -0.00019 -0.00261
Ta6 0.00116 -0.00041 0.00047
Ta7 0.00117 0.00070 0.00098
Ta8 0.00282 -0.00002 -0.00065

Ga15 moved by 0.00096 0.00000 -0.01497
Ga1 -0.00064 -0.00026 0.00145
Ga2 -0.00035 0.00016 0.00184
Ga3 -0.00044 -0.00011 -0.00047
Ga4 0.00059 0.00013 0.00165
Ga5 0.00010 -0.00006 -0.00010
Ga6 -0.00055 0.00026 -0.00071
Ga7 0.00171 -0.00061 0.00000
Ga8 -0.00062 -0.00027 -0.00023
Ga9 0.00073 0.00008 -0.00053
Ga10 0.00015 0.00006 0.00108
Ga11 -0.00091 0.00085 -0.00176
Ga12 -0.00188 -0.00002 0.00046
Ga13 -0.01524 0.00013 -0.01335
Ga14 -0.00098 -0.00047 -0.00133
Ga15 -0.01575 -0.00020 0.08308
Ga16 0.00044 0.00031 -0.00053
Ga17 0.00158 0.00026 0.00018
Ga18 0.00189 -0.00016 -0.00211
Ga19 0.00019 0.00024 0.00053
Ga20 -0.00168 -0.00003 -0.00065
Ga21 -0.00082 0.00064 -0.00063
Ga22 0.00306 0.00031 -0.03811
Ga23 0.00112 -0.00017 -0.00089
Ga24 -0.00002 0.00001 0.00020
Ga25 0.01065 -0.00029 -0.01196
Ga26 -0.00083 -0.00034 0.00049
Ba1 -0.00066 -0.00027 0.00023
Ba2 0.00212 -0.00020 -0.00066
Ba3 0.01183 -0.00054 -0.00414
Ba4 0.00156 0.00040 -0.00008
Ba5 -0.00153 -0.00013 -0.00011
Ba6 0.00093 0.00004 -0.01510
Ta1 -0.00217 0.00024 0.00085
Ta2 -0.00028 -0.00024 0.00206
Ta3 0.00058 0.00055 -0.00015
Ta4 -0.00168 -0.00037 -0.00127
Ta5 0.00328 -0.00021 -0.00068
Ta6 0.00097 -0.00041 0.00070
Ta7 0.00113 0.00073 0.00118
Ta8 0.00242 -0.00002 -0.00045

Ga16 moved by 0.01494 -0.00137 0.00001
Ga1 -0.00648 -0.00233 0.01007
Ga2 -0.00002 0.00016 -0.00020
Ga3 -0.00016 -0.00009 -0.00040
Ga4 0.00414 0.00008 0.00029
Ga5 -0.00048 -0.00005 0.00158
Ga6 0.00190 0.00022 -0.00132
Ga7 -0.00050 -0.00060 -0.00201
Ga8 0.00592 -0.00017 -0.00027
Ga9 0.00077 0.00008 -0.00023
Ga10 0.00591 -0.00001 -0.00312
Ga11 -0.00433 0.00071 -0.00283
Ga12 -0.00002 -0.00002 0.00063
Ga13 -0.00028 0.00013 0.00121
Ga14 0.00563 -0.00400 -0.01225
Ga15 -0.00002 -0.00021 -0.00057
Ga16 -0.05068 0.01276 0.00130
Ga17 0.00225 0.00019 -0.00046
Ga18 0.00093 -0.00017 0.00037
Ga19 -0.00036 0.00024 0.00013
Ga20 -0.00100 0.00000 -0.00129
Ga21 0.00065 0.00069 -0.00073
Ga22 -0.00176 0.00033 0.00097
Ga23 0.00064 -0.00014 -0.00072
Ga24 0.00192 -0.00018 0.00249
Ga25 -0.00001 -0.00029 -0.00001
Ga26 0.00019 -0.00033 0.00023
Ba1 -0.00040 -0.00029 0.00062
Ba2 0.00052 -0.00020 -0.00042
Ba3 0.00106 -0.00055 -0.00038
Ba4 -0.00009 0.00041 0.00004
Ba5 -0.00313 -0.00012 0.00012
Ba6 -0.00066 0.00002 0.00025
Ta1 0.00069 0.00052 0.00093
Ta2 -0.00268 -0.00010 -0.00059
Ta3 0.00091 0.00101 0.01297
Ta4 0.00813 -0.00079 0.00103
Ta5 -0.00061 -0.00014 -0.00196
Ta6 0.00030 0.00012 -0.00658
Ta7 0.02509 -0.00650 0.00410
Ta8 0.00614 -0.00040 -0.00299

Ga16 moved by -0.01494 0.00137 -0.00001
Ga1 0.00495 0.00175 -0.00726
Ga2 0.00013 0.00016 -0.00017
Ga3 -0.00013 -0.00011 -0.00029
Ga4 -0.00266 0.00016 0.00299
Ga5 0.00075 -0.00007 -0.00006
Ga6 0.00228 0.00030 -0.00089
Ga7 0.00211 -0.00061 0.00110
Ga8 -0.00729 -0.00037 -0.00005
Ga9 0.00060 0.00008 -0.00058
Ga10 -0.00626 0.00015 0.00490
Ga11 0.00238 0.00100 -0.00037
Ga12 0.00010 -0.00002 0.00060
Ga13 -0.00044 0.00013 0.00116
Ga14 -0.00789 0.00286 0.00928
Ga15 0.00003 -0.00021 -0.00080
Ga16 0.05338 -0.01243 -0.00202
Ga17 0.00085 0.00032 0.00109
Ga18 0.00075 -0.00016 0.00050
Ga19 0.00005 0.00025 0.00069
Ga20 -0.00199 -0.00007 -0.00001
Ga21 -0.00032 0.00056 -0.00110
Ga22 -0.00156 0.00030 0.00102
Ga23 0.00144 -0.00020 -0.00142
Ga24 -0.00216 0.00021 -0.00254
Ga25 0.00005 -0.00028 -0.00003
Ga26 -0.00051 -0.00034 0.00059
Ba1 -0.00112 -0.00028 -0.00036
Ba2 -0.00018 -0.00019 -0.00020
Ba3 0.00080 -0.00052 -0.00055
Ba4 -0.00043 0.00039 -0.00041
Ba5 0.00038 -0.00012 -0.00047
Ba6 -0.00083 0.00005 0.00009
Ta1 -0.00380 -0.00005 0.00065
Ta2 -0.00170 -0.00038 0.00395
Ta3 0.00012 0.00008 -0.01248
Ta4 -0.01239 0.00004 -0.00329
Ta5 0.00271 -0.00027 -0.00133
Ta6 0.00167 -0.00095 0.00786
Ta7 -0.02298 0.00850 -0.00185
Ta8 -0.00087 0.00036 0.00203

Ga16 moved by -0.00096 0.00000 0.01497
Ga1 0.00532 -0.00025 0.00981
Ga2 0.00018 0.00016 -0.00026
Ga3 -0.00042 -0.00011 -0.00022
Ga4 -0.00086 0.00013 0.00243
Ga5 0.00023 -0.00006 0.00079
Ga6 0.00201 0.00026 -0.00162
Ga7 0.00099 -0.00061 0.00044
Ga8 0.00644 -0.00029 0.00215
Ga9 0.00053 0.00008 -0.00047
Ga10 -0.00425 0.00007 0.00129
Ga11 -0.00045 0.00086 -0.00138
Ga12 0.00016 -0.00002 0.00062
Ga13 -0.00053 0.00013 0.00120
Ga14 -0.01370 -0.00048 0.00630
Ga15 -0.00008 -0.00021 -0.00061
Ga16 0.00573 0.00032 -0.15644
Ga17 0.00067 0.00025 0.00009
Ga18 0.00070 -0.00017 0.00013
Ga19 -0.00030 0.00025 0.00047
Ga20 -0.00113 -0.00003 0.00138
Ga21 -0.00036 0.00063 -0.00123
Ga22 -0.00182 0.00031 0.00105
Ga23 0.00125 -0.00017 -0.00141
Ga24 0.00166 0.00001 0.00328
Ga25 -0.00004 -0.00029 0.00026
Ga26 0.00039 -0.00034 0.00047
Ba1 -0.00078 -0.00029 0.00092
Ba2 0.00052 -0.00019 -0.00039
Ba3 0.00058 -0.00053 -0.00040
Ba4 -0.00034 0.00040 0.00007
Ba5 -0.00122 -0.00011 -0.00057
Ba6 -0.00081 0.00004 0.00016
Ta1 -0.00249 0.00024 0.00280
Ta2 0.00249 -0.00024 0.00228
Ta3 0.00237 0.00054 0.07316
Ta4 0.00028 -0.00038 -0.00179
Ta5 0.00075 -0.00020 -0.00262
Ta6 -0.00404 -0.00041 0.05727
Ta7 0.00078 0.00072 -0.00737
Ta8 -0.00040 -0.00003 0.00800

Ga16 moved by 0.00096 0.00000 -0.01497
Ga1 -0.00651 -0.00025 -0.00701
Ga2 -0.00008 0.00016 -0.00011
Ga3 0.00013 -0.00010 -0.00048
Ga4 0.00228 0.00012 0.00088
Ga5 0.00009 -0.00006 0.00075
Ga6 0.00217 0.00026 -0.00059
Ga7 0.00064 -0.00061 -0.00136
Ga8 -0.00775 -0.00027 -0.00244
Ga9 0.00085 0.00008 -0.00035
Ga10 0.00394 0.00007 0.00032
Ga11 -0.00148 0.00086 -0.00178
Ga12 -0.00008 -0.00002 0.00060
Ga13 -0.00020 0.00013 0.00118
Ga14 0.01180 -0.00047 -0.00909
Ga15 0.00008 -0.00021 -0.00075
Ga16 -0.00450 0.00032 0.15625
Ga17 0.00239 0.00025 0.00054
Ga18 0.00097 -0.00016 0.00075
Ga19 -0.00001 0.00024 0.00035
Ga20 -0.00185 -0.00004 -0.00266
Ga21 0.00065 0.00062 -0.00058
Ga22 -0.00150 0.00032 0.00096
Ga23 0.00081 -0.00017 -0.00070
Ga24 -0.00188 0.00001 -0.00336
Ga25 0.00008 -0.00028 -0.00030
Ga26 -0.00073 -0.00033 0.00036
Ba1 -0.00083 -0.00028 -0.00068
Ba2 -0.00019 -0.00020 -0.00023
Ba3 0.00128 -0.00054 -0.00052
Ba4 -0.00015 0.00040 -0.00044
Ba5 -0.00151 -0.00013 0.00020
Ba6 -0.00067 0.00004 0.00020
Ta1 -0.00042 0.00024 -0.00130
Ta2 -0.00703 -0.00024 0.00102
Ta3 -0.00189 0.00056 -0.07724
Ta4 -0.00344 -0.00038 0.00009
Ta5 0.00127 -0.00020 -0.00066
Ta6 0.00588 -0.00042 -0.05221
Ta7 0.00181 0.00070 0.00947
Ta8 0.00557 -0.00001 -0.00906

Ga17 moved by 0.01494 -0.00137 0.00001
Ga1 -0.00104 -0.00008 0.00191
Ga2 0.00007 0.00016 0.00003
Ga3 0.00254 -0.00025 -0.00115
Ga4 -0.00118 0.00014 -0.00115
Ga5 0.00022 -0.00006 0.00087
Ga6 0.00205 0.00027 -0.00106
Ga7 0.00076 -0.00059 -0.00066
Ga8 0.00053 -0.00047 -0.00080
Ga9 0.00047 0.00006 0.00239
Ga10 -0.00006 0.00008 0.00094
Ga11 0.00721 0.00057 0.00060
Ga12 0.00005 -0.00003 0.00040
Ga13 -0.00030 0.00012 0.00119
Ga14 -0.00039 -0.00053 -0.00179
Ga15 0.00011 -0.00021 -0.00073
Ga16 0.00125 0.00027 -0.00128
Ga17 -0.07665 0.00312 0.02343
Ga18 0.00076 -0.00016 0.00061
Ga19 0.01750 -0.00204 0.00992
Ga20 -0.00387 -0.00001 0.00057
Ga21 0.00022 0.00059 -0.00078
Ga22 -0.00155 0.00033 0.00097
Ga23 0.00343 0.00000 -0.00344
Ga24 0.00034 0.00002 -0.00022
Ga25 0.00009 -0.00029 -0.00019
Ga26 0.03352 0.00051 -0.02361
Ba1 -0.00350 -0.00079 -0.00041
Ba2 0.00116 -0.00018 0.00010
Ba3 0.00097 -0.00054 -0.00034
Ba4 0.00186 0.00047 -0.00072
Ba5 0.01042 -0.00076 -0.00663
Ba6 -0.00088 0.00003 0.00012
Ta1 -0.00165 0.00021 0.00069
Ta2 -0.00250 -0.00024 0.00127
Ta3 0.00114 0.00056 -0.00075
Ta4 -0.00171 -0.00042 -0.00082
Ta5 0.00077 -0.00017 -0.00170
Ta6 0.00298 -0.00043 0.00197
Ta7 0.00247 0.00071 0.00093
Ta8 0.00243 0.00001 -0.00069

Ga17 moved by -0.01494 0.00137 -0.00001
Ga1 -0.00034 -0.00043 0.00090
Ga2 0.00003 0.00016 -0.00040
Ga3 -0.00269 0.00005 0.00047
Ga4 0.00263 0.00010 0.00448
Ga5 0.00013 -0.00006 0.00066
Ga6 0.00213 0.00025 -0.00113
Ga7 0.00087 -0.00062 -0.00025
Ga8 -0.00199 -0.00009 0.00042
Ga9 0.00086 0.00009 -0.00315
Ga10 -0.00023 0.00006 0.00068
Ga11 -0.00974 0.00114 -0.00417
Ga12 0.00003 -0.00001 0.00083
Ga13 -0.00042 0.00014 0.00118
Ga14 -0.00177 -0.00042 -0.00098
Ga15 -0.00010 -0.00020 -0.00064
Ga16 -0.00016 0.00037 0.00035
Ga17 0.07860 -0.00252 -0.02127
Ga18 0.00090 -0.00017 0.00027
Ga19 -0.01734 0.00235 -0.00900
Ga20 0.00077 -0.00006 -0.00188
Ga21 0.00006 0.00066 -0.00104
Ga22 -0.00176 0.00030 0.00104
Ga23 -0.00136 -0.00034 0.00103
Ga24 -0.00055 0.00000 0.00021
Ga25 -0.00007 -0.00029 0.00015
Ga26 -0.03236 -0.00113 0.02320
Ba1 0.00189 0.00021 0.00064
Ba2 -0.00074 -0.00021 -0.00070
Ba3 0.00090 -0.00053 -0.00058
Ba4 -0.00232 0.00032 0.00031
Ba5 -0.01351 0.00057 0.00650
Ba6 -0.00060 0.00004 0.00023
Ta1 -0.00126 0.00027 0.00078
Ta2 -0.00193 -0.00025 0.00212
Ta3 -0.00018 0.00053 0.00113
Ta4 -0.00147 -0.00034 -0.00089
Ta5 0.00122 -0.00023 -0.00156
Ta6 -0.00077 -0.00040 -0.00074
Ta7 -0.00019 0.00072 0.00122
Ta8 0.00284 -0.00006 -0.00042

Ga17 moved by -0.00096 0.00000 0.01497
Ga1 -0.00089 -0.00027 0.00211
Ga2 -0.00009 0.00015 -0.00038
Ga3 -0.00124 -0.00010 0.00243
Ga4 0.00255 0.00012 0.00197
Ga5 0.00030 -0.00006 0.00074
Ga6 0.00215 0.00028 -0.00110
Ga7 0.00103 -0.00061 -0.00063
Ga8 0.00090 -0.00026 0.00056
Ga9 0.00211 0.00007 -0.00089
Ga10 -0.00036 0.00006 0.00053
Ga11 0.00130 0.00084 0.00150
Ga12 -0.00009 -0.00002 0.00088
Ga13 -0.00035 0.00013 0.00117
Ga14 -0.00108 -0.00047 -0.00206
Ga15 -0.00014 -0.00021 -0.00055
Ga16 -0.00027 0.00032 -0.00068
Ga17 0.02901 0.00026 -0.07833
Ga18 0.00061 -0.00015 0.00024
Ga19 -0.00096 0.00024 -0.00190
Ga20 -0.00536 -0.00005 -0.00055
Ga21 -0.00013 0.00063 -0.00087
Ga22 -0.00180 0.00031 0.00105
Ga23 -0.00528 -0.00017 0.04347
Ga24 -0.00007 0.00002 -0.00021
Ga25 0.00003 -0.00028 0.00005
Ga26 -0.01460 -0.00033 0.01421
Ba1 -0.00192 -0.00027 0.01288
Ba2 -0.00075 -0.00020 0.00062
Ba3 0.00111 -0.00054 -0.00040
Ba4 -0.00103 0.00041 -0.00001
Ba5 -0.00931 -0.00013 0.00122
Ba6 -0.00080 0.00003 0.00007
Ta1 -0.00143 0.00023 0.00066
Ta2 -0.00197 -0.00026 0.00206
Ta3 0.00134 0.00055 -0.00080
Ta4 -0.00185 -0.00037 -0.00003
Ta5 0.00123 -0.00019 -0.00184
Ta6 0.00406 -0.00041 0.00235
Ta7 0.00199 0.00072 0.00121
Ta8 0.00203 -0.00001 -0.00075

Ga17 moved by 0.00096 0.00000 -0.01497
Ga1 -0.00048 -0.00024 0.00066
Ga2 0.00020 0.00017 0.00001
Ga3 0.00101 -0.00011 -0.00301
Ga4 -0.00113 0.00013 0.00134
Ga5 0.00004 -0.00006 0.00079
Ga6 0.00202 0.00024 -0.00110
Ga7 0.00060 -0.00061 -0.00028
Ga8 -0.00236 -0.00030 -0.00091
Ga9 -0.00076 0.00009 0.00004
Ga10 0.00006 0.00008 0.00110
Ga11 -0.00337 0.00088 -0.00464
Ga12 0.00018 -0.00002 0.00035
Ga13 -0.00038 0.00013 0.00120
Ga14 -0.00104 -0.00048 -0.00069
Ga15 0.00015 -0.00021 -0.00081
Ga16 0.00137 0.00033 -0.00024
Ga17 -0.02587 0.00025 0.07681
Ga18 0.00107 -0.00017 0.00064
Ga19 0.00052 0.00025 0.00272
Ga20 0.00238 -0.00002 -0.00076
Ga21 0.00041 0.00062 -0.00094
Ga22 -0.00152 0.00032 0.00095
Ga23 0.00701 -0.00017 -0.04282
Ga24 -0.00014 0.00001 0.00021
Ga25 0.00002 -0.00029 -0.00010
Ga26 0.01491 -0.00034 -0.01362
Ba1 0.00029 -0.00030 -0.01301
Ba2 0.00107 -0.00019 -0.00124
Ba3 0.00077 -0.00053 -0.00053
Ba4 0.00049 0.00039 -0.00038
Ba5 0.00647 -0.00012 -0.00163
Ba6 -0.00068 0.00004 0.00029
Ta1 -0.00148 0.00025 0.00081
Ta2 -0.00247 -0.00023 0.00131
Ta3 -0.00037 0.00055 0.00119
Ta4 -0.00132 -0.00039 -0.00171
Ta5 0.00076 -0.00020 -0.00143
Ta6 -0.00197 -0.00042 -0.00117
Ta7 0.00029 0.00071 0.00095
Ta8 0.00324 -0.00003 -0.00036

Ga18 moved by 0.01494 -0.00137 0.00001
Ga1 -0.00114 -0.00025 0.00154
Ga2 0.00395 0.00028 0.00223
Ga3 0.00186 -0.00010 0.00048
Ga4 0.00093 0.00012 0.00171
Ga5 0.00008 -0.00004 0.00111
Ga6 0.00238 0.00019 -0.00059
Ga7 0.00140 -0.00062 -0.00109
Ga8 -0.00059 -0.00028 -0.00001
Ga9 0.00008 0.00007 -0.00033
Ga10 -0.00006 0.00006 0.00098
Ga11 -0.00083 0.00088 -0.00097
Ga12 -0.00736 -0.00393 0.00450
Ga13 -0.00063 0.00023 0.00080
Ga14 -0.00085 -0.00049 -0.00170
Ga15 0.00082 -0.00030 -0.00172
Ga16 0.00066 0.00031 -0.00058
Ga17 0.00145 0.00026 0.00008
Ga18 -0.05796 0.00575 -0.01636
Ga19 0.00027 0.00025 -0.00013
Ga20 -0.00087 -0.00003 -0.00063
Ga21 -0.00058 0.00061 -0.00120
Ga22 0.03160 0.00110 0.01565
Ga23 0.00134 -0.00018 -0.00141
Ga24 -0.00051 0.00002 0.00007
Ga25 -0.00348 -0.00100 -0.00039
Ga26 0.00202 -0.00033 0.00035
Ba1 -0.00133 -0.00028 0.00048
Ba2 0.00864 -0.00108 0.00473
Ba3 0.00272 -0.00060 -0.00097
Ba4 0.00341 0.00040 -0.00402
Ba5 -0.00126 -0.00011 -0.00046
Ba6 0.01086 -0.00108 -0.00304
Ta1 -0.00036 0.00025 0.00044
Ta2 -0.00272 -0.00025 0.00255
Ta3 0.00077 0.00056 0.00036
Ta4 -0.00137 -0.00039 -0.00137
Ta5 0.00254 -0.00023 -0.00202
Ta6 0.00069 -0.00043 0.00014
Ta7 0.00105 0.00070 0.00120
Ta8 0.00242 0.00000 -0.00043

Ga18 moved by -0.01494 0.00137 -0.00001
Ga1 -0.00022 -0.00025 0.00122
Ga2 -0.00383 0.00004 -0.00257
Ga3 -0.00214 -0.00011 -0.00117
Ga4 0.00050 0.00013 0.00160
Ga5 0.00027 -0.00007 0.00040
Ga6 0.00183 0.00034 -0.00161
Ga7 0.00022 -0.00060 0.00019
Ga8 -0.00088 -0.00028 -0.00034
Ga9 0.00130 0.00009 -0.00048
Ga10 -0.00023 0.00008 0.00065
Ga11 -0.00105 0.00085 -0.00214
Ga12 0.00736 0.00384 -0.00338
Ga13 -0.00010 0.00003 0.00157
Ga14 -0.00127 -0.00046 -0.00105
Ga15 -0.00076 -0.00012 0.00032
Ga16 0.00047 0.00033 -0.00032
Ga17 0.00159 0.00025 0.00055
Ga18 0.05869 -0.00606 0.01614
Ga19 -0.00058 0.00024 0.00096
Ga20 -0.00212 -0.00004 -0.00068
Ga21 0.00087 0.00064 -0.00060
Ga22 -0.03383 -0.00044 -0.01245
Ga23 0.00071 -0.00016 -0.00071
Ga24 0.00030 0.00001 -0.00007
Ga25 0.00341 0.00043 0.00055
Ga26 -0.00233 -0.00034 0.00047
Ba1 -0.00026 -0.00028 -0.00025
Ba2 -0.00853 0.00076 -0.00561
Ba3 -0.00090 -0.00047 0.00001
Ba4 -0.00403 0.00038 0.00386
Ba5 -0.00148 -0.00013 0.00009
Ba6 -0.01208 0.00108 0.00326
Ta1 -0.00258 0.00023 0.00105
Ta2 -0.00173 -0.00023 0.00080
Ta3 0.00016 0.00053 0.00005
Ta4 -0.00177 -0.00037 -0.00037
Ta5 -0.00048 -0.00017 -0.00124
Ta6 0.00142 -0.00039 0.00102
Ta7 0.00124 0.00073 0.00096
Ta8 0.00283 -0.00004 -0.00068

Ga18 moved by -0.00096 0.00000 0.01497
Ga1 -0.00090 -0.00026 0.00148
Ga2 0.00061 0.00017 -0.00020
Ga3 0.00035 -0.00011 -0.00043
Ga4 0.00070 0.00013 0.00146
Ga5 0.00005 -0.00005 0.00059
Ga6 0.00147 0.00026 -0.00197
Ga7 0.00092 -0.00061 -0.00079
Ga8 -0.00068 -0.00028 0.00006
Ga9 0.00067 0.00008 -0.00016
Ga10 -0.00016 0.00006 0.00097
Ga11 -0.00114 0.00086 -0.00127
Ga12 -0.00623 -0.00002 0.02984
Ga13 -0.00021 0.00011 0.00135
Ga14 -0.00107 -0.00047 -0.00151
Ga15 -0.00096 -0.00023 0.00181
Ga16 0.00049 0.00032 -0.00076
Ga17 0.00170 0.00026 0.00014
Ga18 -0.01198 -0.00017 -0.09861
Ga19 0.00008 0.00025 0.00003
Ga20 -0.00147 -0.00005 -0.00069
Ga21 0.00046 0.00063 -0.00091
Ga22 0.02432 0.00033 0.01829
Ga23 0.00114 -0.00017 -0.00097
Ga24 -0.00003 0.00001 0.00000
Ga25 -0.00231 -0.00029 0.03331
Ga26 -0.00036 -0.00034 0.00088
Ba1 -0.00069 -0.00029 0.00027
Ba2 0.00927 -0.00018 0.00389
Ba3 0.00377 -0.00054 0.00131
Ba4 -0.00975 0.00040 0.01144
Ba5 -0.00148 -0.00012 -0.00025
Ba6 -0.00653 0.00004 0.00070
Ta1 -0.00192 0.00023 0.00081
Ta2 -0.00340 -0.00026 0.00245
Ta3 0.00131 0.00057 0.00023
Ta4 -0.00194 -0.00041 -0.00106
Ta5 0.00111 -0.00018 -0.00256
Ta6 0.00105 -0.00043 0.00033
Ta7 0.00089 0.00073 0.00110
Ta8 0.00283 0.00001 -0.00059

Ga18 moved by 0.00096 0.00000 -0.01497
Ga1 -0.00046 -0.00024 0.00128
Ga2 -0.00049 0.00015 -0.00017
Ga3 -0.00062 -0.00010 -0.00026
Ga4 0.00073 0.00012 0.00185
Ga5 0.00029 -0.00007 0.00093
Ga6 0.00271 0.00026 -0.00022
Ga7 0.00070 -0.00061 -0.00010
Ga8 -0.00079 -0.00028 -0.00041
Ga9 0.00069 0.00007 -0.00066
Ga10 -0.00013 0.00008 0.00066
Ga11 -0.00075 0.00086 -0.00185
Ga12 0.00651 -0.00001 -0.02820
Ga13 -0.00053 0.00015 0.00105
Ga14 -0.00105 -0.00048 -0.00125
Ga15 0.00097 -0.00019 -0.00327
Ga16 0.00063 0.00032 -0.00015
Ga17 0.00134 0.00024 0.00048
Ga18 0.01293 -0.00016 0.10098
Ga19 -0.00040 0.00024 0.00079
Ga20 -0.00152 -0.00002 -0.00062
Ga21 -0.00017 0.00063 -0.00090
Ga22 -0.02690 0.00030 -0.01595
Ga23 0.00093 -0.00017 -0.00115
Ga24 -0.00018 0.00001 0.00000
Ga25 0.00256 -0.00029 -0.03588
Ga26 0.00005 -0.00034 -0.00005
Ba1 -0.00092 -0.00028 -0.00003
Ba2 -0.00903 -0.00020 -0.00452
Ba3 -0.00195 -0.00053 -0.00224
Ba4 0.00889 0.00040 -0.01150
Ba5 -0.00126 -0.00012 -0.00012
Ba6 0.00507 0.00004 -0.00033
Ta1 -0.00102 0.00024 0.00068
Ta2 -0.00106 -0.00022 0.00093
Ta3 -0.00036 0.00052 0.00018
Ta4 -0.00123 -0.00035 -0.00067
Ta5 0.00091 -0.00021 -0.00070
Ta6 0.00107 -0.00040 0.00084
Ta7 0.00141 0.00069 0.00105
Ta8 0.00243 -0.00005 -0.00052

Ga19 moved by 0.01494 -0.00137 0.00001
Ga1 -0.00099 -0.00024 0.00190
Ga2 0.00009 0.00017 0.00011
Ga3 0.00267 0.00000 0.00022
Ga4 0.00072 0.00006 0.00134
Ga5 0.00017 -0.00006 0.00079
Ga6 0.00206 0.00026 -0.00125
Ga7 0.00083 -0.00062 -0.00038
Ga8 -0.00046 -0.00025 0.00051
Ga9 -0.00065 -0.00018 -0.00567
Ga10 0.00009 0.00006 0.00107
Ga11 -0.00146 0.00086 -0.00120
Ga12 -0.00016 -0.00001 0.00043
Ga13 -0.00032 0.00014 0.00119
Ga14 -0.00106 -0.00047 -0.00185
Ga15 -0.00002 -0.00021 -0.00104
Ga16 0.00035 0.00032 -0.00062
Ga17 0.01877 -0.00187 0.00068
Ga18 0.00126 -0.00016 0.00071
Ga19 -0.02750 0.00774 -0.00885
Ga20 -0.00102 -0.00005 -0.00046
Ga21 0.00029 0.00062 -0.00086
Ga22 -0.00152 0.00031 0.00091
Ga23 0.00232 -0.00016 -0.00251
Ga24 -0.00004 0.00002 -0.00012
Ga25 -0.00036 -0.00031 -0.00023
Ga26 -0.00704 -0.00477 0.00336
Ba1 0.00340 -0.00013 0.00666
Ba2 0.00999 -0.00121 0.00618
Ba3 0.00055 -0.00054 -0.00042
Ba4 0.00266 0.00033 -0.00147
Ba5 -0.00399 0.00007 0.00023
Ba6 -0.00074 0.00004 0.00019
Ta1 -0.00113 0.00023 0.00044
Ta2 -0.00253 -0.00023 0.00181
Ta3 0.00123 0.00058 0.00002
Ta4 -0.00141 -0.00038 -0.00113
Ta5 0.00084 -0.00019 -0.00145
Ta6 0.00015 -0.00047 -0.00028
Ta7 0.00099 0.00071 0.00142
Ta8 0.00297 -0.00001 -0.00039

Ga19 moved by -0.01494 0.00137 -0.00001
Ga1 -0.00036 -0.00027 0.00086
Ga2 0.00002 0.00015 -0.00047
Ga3 -0.00295 -0.00020 -0.00094
Ga4 0.00070 0.00018 0.00196
Ga5 0.00018 -0.00006 0.00074
Ga6 0.00212 0.00026 -0.00095
Ga7 0.00080 -0.00060 -0.00053
Ga8 -0.00098 -0.00031 -0.00088
Ga9 0.00208 0.00033 0.00463
Ga10 -0.00038 0.00008 0.00055
Ga11 -0.00047 0.00086 -0.00192
Ga12 0.00025 -0.00002 0.00080
Ga13 -0.00039 0.00012 0.00118
Ga14 -0.00107 -0.00048 -0.00090
Ga15 0.00004 -0.00021 -0.00034
Ga16 0.00076 0.00032 -0.00030
Ga17 -0.01608 0.00254 -0.00007
Ga18 0.00042 -0.00017 0.00018
Ga19 0.02750 -0.00725 0.00987
Ga20 -0.00199 -0.00002 -0.00083
Ga21 -0.00002 0.00063 -0.00096
Ga22 -0.00179 0.00032 0.00108
Ga23 -0.00026 -0.00018 0.00040
Ga24 -0.00017 0.00001 0.00013
Ga25 0.00037 -0.00026 0.00019
Ga26 0.00665 0.00399 -0.00245
Ba1 -0.00505 -0.00043 -0.00658
Ba2 -0.00951 0.00076 -0.00662
Ba3 0.00132 -0.00053 -0.00050
Ba4 -0.00314 0.00047 0.00103
Ba5 0.00119 -0.00030 -0.00058
Ba6 -0.00076 0.00003 0.00016
Ta1 -0.00181 0.00025 0.00104
Ta2 -0.00190 -0.00025 0.00156
Ta3 -0.00027 0.00052 0.00038
Ta4 -0.00177 -0.00038 -0.00060
Ta5 0.00116 -0.00020 -0.00182
Ta6 0.00197 -0.00036 0.00150
Ta7 0.00130 0.00072 0.00074
Ta8 0.00228 -0.00003 -0.00073

Ga19 moved by -0.00096 0.00000 0.01497
Ga1 -0.00132 -0.00026 0.00161
Ga2 0.00005 0.00015 -0.00005
Ga3 0.00147 -0.00010 -0.00115
Ga4 -0.00037 0.00012 0.00212
Ga5 0.00028 -0.00006 0.00075
Ga6 0.00214 0.00027 -0.00113
Ga7 0.00094 -0.00061 -0.00045
Ga8 -0.00071 -0.00027 0.00067
Ga9 -0.00666 0.00008 0.05816
Ga10 -0.00033 0.00007 0.00088
Ga11 -0.00088 0.00086 -0.00247
Ga12 0.00004 -0.00002 0.00060
Ga13 -0.00024 0.00013 0.00123
Ga14 -0.00111 -0.00047 -0.00142
Ga15 -0.00005 -0.00020 -0.00078
Ga16 0.00029 0.00031 -0.00040
Ga17 0.00997 0.00025 -0.00139
Ga18 0.00027 -0.00016 0.00001
Ga19 -0.00762 0.00024 -0.10743
Ga20 -0.00266 -0.00004 -0.00088
Ga21 0.00033 0.00062 -0.00076
Ga22 -0.00160 0.00031 0.00122
Ga23 -0.00108 -0.00017 -0.00139
Ga24 0.00014 0.00002 -0.00038
Ga25 -0.00019 -0.00028 0.00024
Ga26 -0.00847 -0.00033 0.03104
Ba1 0.01008 -0.00028 0.01783
Ba2 0.00752 -0.00020 0.00148
Ba3 0.00073 -0.00053 -0.00045
Ba4 -0.00097 0.00040 0.00193
Ba5 -0.00060 -0.00012 0.00006
Ba6 -0.00081 0.00003 0.00015
Ta1 -0.00126 0.00024 0.00057
Ta2 -0.00252 -0.00024 0.00179
Ta3 0.00037 0.00054 -0.00023
Ta4 -0.00157 -0.00035 -0.00085
Ta5 0.00079 -0.00021 -0.00172
Ta6 0.00182 -0.00041 0.00011
Ta7 0.00079 0.00071 0.00112
Ta8 0.00302 -0.00003 -0.00020

Ga19 moved by 0.00096 0.00000 -0.01497
Ga1 -0.00007 -0.00025 0.00116
Ga2 0.00004 0.00017 -0.00032
Ga3 -0.00180 -0.00011 0.00047
Ga4 0.00179 0.00013 0.00121
Ga5 0.00007 -0.00006 0.00078
Ga6 0.00204 0.00025 -0.00106
Ga7 0.00069 -0.00061 -0.00045
Ga8 -0.00073 -0.00029 -0.00103
Ga9 0.00774 0.00008 -0.05565
Ga10 0.00004 0.00008 0.00075
Ga11 -0.00100 0.00086 -0.00063
Ga12 0.00003 -0.00002 0.00062
Ga13 -0.00048 0.00013 0.00115
Ga14 -0.00103 -0.00048 -0.00134
Ga15 0.00005 -0.00022 -0.00058
Ga16 0.00082 0.00033 -0.00051
Ga17 -0.00676 0.00025 0.00206
Ga18 0.00141 -0.00016 0.00087
Ga19 0.00744 0.00025 0.10565
Ga20 -0.00035 -0.00003 -0.00042
Ga21 -0.00004 0.00063 -0.00106
Ga22 -0.00171 0.00031 0.00079
Ga23 0.00321 -0.00017 -0.00073
Ga24 -0.00034 0.00001 0.00038
Ga25 0.00024 -0.00029 -0.00029
Ga26 0.00835 -0.00034 -0.03053
Ba1 -0.01207 -0.00029 -0.01799
Ba2 -0.00708 -0.00019 -0.00211
Ba3 0.00115 -0.00054 -0.00047
Ba4 0.00053 0.00040 -0.00237
Ba5 -0.00215 -0.00012 -0.00043
Ba6 -0.00067 0.00004 0.00020
Ta1 -0.00166 0.00024 0.00092
Ta2 -0.00194 -0.00025 0.00158
Ta3 0.00057 0.00056 0.00064
Ta4 -0.00160 -0.00041 -0.00088
Ta5 0.00120 -0.00019 -0.00154
Ta6 0.00032 -0.00041 0.00106
Ta7 0.00149 0.00072 0.00104
Ta8 0.00224 -0.00001 -0.00090

Ga20 moved by 0.01494 -0.00137 0.00001
Ga1 -0.00355 -0.00032 -0.00242
Ga2 -0.00013 0.00015 -0.00006
Ga3 -0.00043 -0.00012 -0.00018
Ga4 0.00040 0.00000 0.00268
Ga5 0.00043 -0.00004 0.00059
Ga6 0.00197 0.00023 -0.00126
Ga7 -0.00006 -0.00063 -0.00005
Ga8 -0.00179 -0.00044 -0.00086
Ga9 0.00081 0.00009 -0.00038
Ga10 0.00132 0.00009 0.00156
Ga11 0.01803 0.00105 0.00215
Ga12 -0.00007 -0.00002 0.00053
Ga13 -0.00080 0.00011 0.00131
Ga14 -0.00320 -0.00027 -0.00546
Ga15 0.00040 -0.00021 -0.00047
Ga16 0.00106 0.00035 -0.00007
Ga17 -0.00077 0.00028 -0.00369
Ga18 0.00146 -0.00016 0.00050
Ga19 0.00033 0.00022 -0.00068
Ga20 -0.08757 0.00760 -0.01210
Ga21 0.00055 0.00060 -0.00090
Ga22 -0.00171 0.00032 0.00079
Ga23 0.00189 -0.00024 -0.00136
Ga24 0.00358 0.00005 0.00035
Ga25 0.00077 -0.00029 -0.00009
Ga26 0.00231 -0.00032 0.00141
Ba1 -0.00212 -0.00024 0.00165
Ba2 -0.00049 -0.00019 -0.00092
Ba3 0.00104 -0.00052 -0.00013
Ba4 -0.00105 0.00040 0.00085
Ba5 0.00632 -0.00101 0.00364
Ba6 -0.00043 0.00004 0.00012
Ta1 -0.00313 0.00029 0.00105
Ta2 0.00066 -0.00030 0.00007
Ta3 0.01552 -0.00271 -0.01162
Ta4 -0.00307 -0.00043 -0.00056
Ta5 0.00243 -0.00015 -0.00293
Ta6 0.00451 -0.00394 0.00572
Ta7 0.00060 0.00070 -0.00066
Ta8 0.04397 -0.00003 0.02189

Ga20 moved by -0.01494 0.00137 -0.00001
Ga1 0.00206 -0.00017 0.00533
Ga2 0.00023 0.00017 -0.00031
Ga3 0.00012 -0.00009 -0.00052
Ga4 0.00109 0.00024 0.00066
Ga5 -0.00009 -0.00007 0.00095
Ga6 0.00221 0.00029 -0.00094
Ga7 0.00168 -0.00059 -0.00086
Ga8 0.00028 -0.00012 0.00059
Ga9 0.00057 0.00006 -0.00045
Ga10 -0.00162 0.00005 0.00000
Ga11 -0.01833 0.00069 -0.00622
Ga12 0.00014 -0.00002 0.00069
Ga13 0.00009 0.00015 0.00107
Ga14 0.00117 -0.00068 0.00241
Ga15 -0.00041 -0.00021 -0.00089
Ga16 0.00007 0.00030 -0.00085
Ga17 0.00386 0.00022 0.00433
Ga18 0.00022 -0.00016 0.00038
Ga19 -0.00064 0.00027 0.00156
Ga20 0.08475 -0.00803 0.01243
Ga21 -0.00026 0.00065 -0.00090
Ga22 -0.00161 0.00031 0.00120
Ga23 0.00020 -0.00010 -0.00079
Ga24 -0.00382 -0.00002 -0.00037
Ga25 -0.00072 -0.00028 0.00006
Ga26 -0.00269 -0.00035 -0.00058
Ba1 0.00050 -0.00033 -0.00138
Ba2 0.00082 -0.00020 0.00030
Ba3 0.00083 -0.00055 -0.00080
Ba4 0.00057 0.00040 -0.00124
Ba5 -0.00874 0.00070 -0.00370
Ba6 -0.00105 0.00004 0.00023
Ta1 0.00025 0.00019 0.00044
Ta2 -0.00510 -0.00017 0.00334
Ta3 -0.01473 0.00408 0.01233
Ta4 -0.00008 -0.00033 -0.00120
Ta5 -0.00046 -0.00025 -0.00030
Ta6 -0.00233 0.00327 -0.00464
Ta7 0.00173 0.00073 0.00284
Ta8 -0.04075 -0.00004 -0.02423

Ga20 moved by -0.00096 0.00000 0.01497
Ga1 -0.00180 -0.00026 0.02366
Ga2 -0.00004 0.00016 -0.00019
Ga3 0.00014 -0.00010 -0.00050
Ga4 0.00167 0.00012 0.00118
Ga5 0.00023 -0.00006 0.00079
Ga6 0.00245 0.00026 -0.00094
Ga7 0.00070 -0.00061 -0.00047
Ga8 -0.00408 -0.00028 0.00149
Ga9 0.00098 0.00008 -0.00029
Ga10 0.00216 0.00007 0.00121
Ga11 -0.01480 0.00086 0.00340
Ga12 0.00000 -0.00001 0.00065
Ga13 -0.00036 0.00013 0.00125
Ga14 -0.00070 -0.00047 0.04477
Ga15 0.00006 -0.00020 -0.00070
Ga16 -0.00014 0.00032 0.00154
Ga17 0.00291 0.00026 0.00076
Ga18 0.00082 -0.00017 0.00040
Ga19 0.00000 0.00025 0.00027
Ga20 -0.00789 -0.00004 -0.11901
Ga21 0.00004 0.00063 -0.00107
Ga22 -0.00172 0.00031 0.00101
Ga23 0.00068 -0.00018 -0.00138
Ga24 -0.00319 0.00002 -0.00048
Ga25 -0.00008 -0.00029 0.00002
Ga26 -0.00061 -0.00034 0.00044
Ba1 -0.00004 -0.00028 -0.00047
Ba2 0.00024 -0.00020 -0.00026
Ba3 0.00096 -0.00053 -0.00068
Ba4 0.00006 0.00040 -0.00039
Ba5 0.00403 -0.00012 0.00239
Ba6 -0.00065 0.00004 0.00018
Ta1 -0.00347 0.00023 -0.00007
Ta2 -0.00402 -0.00025 0.00012
Ta3 -0.01269 0.00055 0.01596
Ta4 -0.00194 -0.00038 -0.00094
Ta5 0.00097 -0.00019 -0.00059
Ta6 0.01892 -0.00042 0.01964
Ta7 0.00006 0.00070 0.00158
Ta8 0.02015 -0.00001 0.00572

Ga20 moved by 0.00096 0.00000 -0.01497
Ga1 0.00047 -0.00025 -0.02236
Ga2 0.00015 0.00016 -0.00018
Ga3 -0.00044 -0.00011 -0.00021
Ga4 -0.00019 0.00012 0.00215
Ga5 0.00011 -0.00006 0.00075
Ga6 0.00173 0.00026 -0.00127
Ga7 0.00093 -0.00061 -0.00045
Ga8 0.00268 -0.00028 -0.00187
Ga9 0.00038 0.00008 -0.00052
Ga10 -0.00244 0.00007 0.00042
Ga11 0.01324 0.00086 -0.00658
Ga12 0.00008 -0.00002 0.00057
Ga13 -0.00036 0.00014 0.00113
Ga14 -0.00155 -0.00048 -0.04435
Ga15 -0.00005 -0.00021 -0.00067
Ga16 0.00120 0.00032 -0.00236
Ga17 0.00015 0.00025 -0.00012
Ga18 0.00086 -0.00016 0.00048
Ga19 -0.00031 0.00025 0.00056
Ga20 0.00544 -0.00003 0.11603
Ga21 0.00024 0.00062 -0.00074
Ga22 -0.00159 0.00031 0.00100
Ga23 0.00136 -0.00017 -0.00073
Ga24 0.00295 0.00001 0.00045
Ga25 0.00012 -0.00029 -0.00007
Ga26 0.00026 -0.00034 0.00040
Ba1 -0.00154 -0.00028 0.00070
Ba2 0.00009 -0.00019 -0.00036
Ba3 0.00090 -0.00053 -0.00025
Ba4 -0.00055 0.00039 0.00001
Ba5 -0.00672 -0.00012 -0.00275
Ba6 -0.00083 0.00004 0.00017
Ta1 0.00056 0.00024 0.00153
Ta2 -0.00037 -0.00023 0.00329
Ta3 0.01335 0.00054 -0.01545
Ta4 -0.00115 -0.00038 -0.00080
Ta5 0.00097 -0.00020 -0.00265
Ta6 -0.01720 -0.00041 -0.01873
Ta7 0.00209 0.00072 0.00062
Ta8 -0.01505 -0.00003 -0.00681

Ga21 moved by 0.01494 -0.00137 0.00001
Ga1 -0.00065 -0.00018 0.00179
Ga2 -0.00023 0.00013 -0.00072
Ga3 -0.00080 -0.00010 -0.00051
Ga4 0.00062 0.00015 0.00117
Ga5 0.00056 -0.00001 0.00047
Ga6 0.00148 0.00031 0.00113
Ga7 -0.00372 -0.00135 -0.00184
Ga8 -0.00060 -0.00034 -0.00006
Ga9 0.00104 0.00008 -0.00075
Ga10 0.00307 -0.00013 -0.00323
Ga11 -0.00139 0.00082 -0.00062
Ga12 0.00022 -0.00002 0.00054
Ga13 0.00405 0.00040 0.00726
Ga14 -0.00127 -0.00053 -0.00211
Ga15 0.00025 -0.00015 0.00030
Ga16 0.00105 0.00037 -0.00094
Ga17 0.00161 0.00023 0.00005
Ga18 0.00011 -0.00018 0.00071
Ga19 0.00000 0.00024 0.00061
Ga20 -0.00109 -0.00005 -0.00073
Ga21 -0.06203 0.00853 0.00783
Ga22 -0.00134 0.00034 0.00044
Ga23 0.00127 -0.00017 -0.00091
Ga24 0.00478 -0.00016 0.00336
Ga25 0.00104 -0.00028 -0.00021
Ga26 0.00012 -0.00033 0.00063
Ba1 -0.00063 -0.00030 0.00035
Ba2 0.00021 -0.00018 -0.00016
Ba3 0.01424 -0.00162 0.00579
Ba4 -0.00049 0.00040 -0.00018
Ba5 -0.00147 -0.00011 -0.00031
Ba6 -0.00090 -0.00002 -0.00024
Ta1 0.00602 -0.00011 -0.02256
Ta2 0.01941 -0.00589 0.00551
Ta3 -0.00156 0.00056 0.00277
Ta4 0.00237 -0.00070 0.00062
Ta5 -0.00373 0.00037 -0.00760
Ta6 -0.00091 -0.00015 -0.00074
Ta7 -0.00055 0.00086 0.00313
Ta8 0.01980 -0.00073 -0.00003

Ga21 moved by -0.01494 0.00137 -0.00001
Ga1 -0.00070 -0.00032 0.00101
Ga2 0.00033 0.00019 0.00037
Ga3 0.00049 -0.00010 -0.00017
Ga4 0.00080 0.00010 0.00214
Ga5 -0.00026 -0.00011 0.00105
Ga6 0.00277 0.00021 -0.00331
Ga7 0.00545 0.00018 0.00096
Ga8 -0.00086 -0.00022 -0.00029
Ga9 0.00032 0.00007 -0.00008
Ga10 -0.00332 0.00026 0.00479
Ga11 -0.00051 0.00090 -0.00250
Ga12 -0.00013 -0.00001 0.00068
Ga13 -0.00488 -0.00016 -0.00501
Ga14 -0.00085 -0.00042 -0.00067
Ga15 -0.00027 -0.00027 -0.00165
Ga16 0.00008 0.00027 0.00000
Ga17 0.00145 0.00028 0.00058
Ga18 0.00157 -0.00015 0.00017
Ga19 -0.00030 0.00025 0.00022
Ga20 -0.00190 -0.00002 -0.00058
Ga21 0.06142 -0.00691 -0.00936
Ga22 -0.00199 0.00029 0.00156
Ga23 0.00080 -0.00017 -0.00121
Ga24 -0.00488 0.00018 -0.00338
Ga25 -0.00101 -0.00029 0.00016
Ga26 -0.00045 -0.00034 0.00019
Ba1 -0.00096 -0.00026 -0.00011
Ba2 0.00012 -0.00021 -0.00048
Ba3 -0.01276 0.00063 -0.00683
Ba4 -0.00002 0.00040 -0.00018
Ba5 -0.00127 -0.00013 -0.00004
Ba6 -0.00068 0.00009 0.00064
Ta1 -0.00906 0.00061 0.02351
Ta2 -0.02344 0.00494 -0.00182
Ta3 0.00247 0.00054 -0.00238
Ta4 -0.00553 -0.00006 -0.00237
Ta5 0.00577 -0.00078 0.00457
Ta6 0.00306 -0.00065 0.00188
Ta7 0.00272 0.00057 -0.00089
Ta8 -0.01357 0.00065 -0.00117

Ga21 moved by -0.00096 0.00000 0.01497
Ga1 -0.00137 -0.00024 0.00139
Ga2 0.00003 0.00015 -0.00010
Ga3 -0.00016 -0.00011 -0.00026
Ga4 0.00071 0.00013 0.00170
Ga5 0.00024 -0.00005 0.00178
Ga6 0.00349 0.00025 0.00168
Ga7 -0.00329 -0.00061 0.00665
Ga8 -0.00078 -0.00029 -0.00033
Ga9 0.00074 0.00008 -0.00063
Ga10 -0.00273 0.00007 0.00343
Ga11 -0.00113 0.00086 -0.00150
Ga12 -0.00010 -0.00002 0.00041
Ga13 -0.00625 0.00013 0.00142
Ga14 -0.00126 -0.00048 -0.00121
Ga15 0.00032 -0.00021 -0.00100
Ga16 0.00071 0.00032 -0.00074
Ga17 0.00165 0.00025 0.00037
Ga18 0.00058 -0.00017 0.00040
Ga19 -0.00011 0.00024 0.00055
Ga20 -0.00152 -0.00003 -0.00082
Ga21 0.01244 0.00062 -0.14583
Ga22 -0.00212 0.00031 0.00062
Ga23 0.00119 -0.00017 -0.00119
Ga24 0.00416 0.00001 0.00103
Ga25 0.00054 -0.00028 0.00021
Ga26 -0.00013 -0.00034 0.00033
Ba1 -0.00092 -0.00028 0.00014
Ba2 -0.00013 -0.00020 -0.00026
Ba3 0.00321 -0.00052 -0.00039
Ba4 -0.00033 0.00041 -0.00040
Ba5 -0.00130 -0.00012 -0.00026
Ba6 -0.00109 0.00004 0.00068
Ta1 -0.00866 0.00024 0.07303
Ta2 0.00395 -0.00025 0.00084
Ta3 -0.00019 0.00055 0.00322
Ta4 0.00192 -0.00039 0.00337
Ta5 0.00010 -0.00021 0.05283
Ta6 0.00283 -0.00042 0.00017
Ta7 -0.00437 0.00072 0.00206
Ta8 -0.00089 -0.00001 -0.00340

Ga21 moved by 0.00096 0.00000 -0.01497
Ga1 0.00002 -0.00026 0.00137
Ga2 0.00007 0.00017 -0.00027
Ga3 -0.00014 -0.00010 -0.00042
Ga4 0.00071 0.00012 0.00161
Ga5 0.00007 -0.00006 -0.00029
Ga6 0.00069 0.00027 -0.00392
Ga7 0.00481 -0.00060 -0.00745
Ga8 -0.00070 -0.00027 -0.00002
Ga9 0.00062 0.00007 -0.00019
Ga10 0.00247 0.00007 -0.00185
Ga11 -0.00076 0.00086 -0.00161
Ga12 0.00019 -0.00002 0.00082
Ga13 0.00538 0.00013 0.00102
Ga14 -0.00087 -0.00048 -0.00153
Ga15 -0.00031 -0.00021 -0.00037
Ga16 0.00040 0.00032 -0.00017
Ga17 0.00140 0.00026 0.00026
Ga18 0.00110 -0.00016 0.00048
Ga19 -0.00019 0.00025 0.00027
Ga20 -0.00146 -0.00004 -0.00050
Ga21 -0.01297 0.00063 0.14592
Ga22 -0.00119 0.00031 0.00139
Ga23 0.00088 -0.00017 -0.00094
Ga24 -0.00429 0.00002 -0.00107
Ga25 -0.00049 -0.00029 -0.00026
Ga26 -0.00020 -0.00034 0.00049
Ba1 -0.00067 -0.00028 0.00010
Ba2 0.00045 -0.00019 -0.00036
Ba3 -0.00146 -0.00055 -0.00055
Ba4 -0.00018 0.00039 0.00004
Ba5 -0.00144 -0.00012 -0.00011
Ba6 -0.00040 0.00003 -0.00030
Ta1 0.00717 0.00024 -0.07636
Ta2 -0.00855 -0.00024 0.00236
Ta3 0.00106 0.00054 -0.00281
Ta4 -0.00499 -0.00037 -0.00506
Ta5 0.00178 -0.00019 -0.05308
Ta6 -0.00069 -0.00041 0.00101
Ta7 0.00673 0.00071 0.00004
Ta8 0.00592 -0.00003 0.00231

Ga22 moved by 0.01494 -0.00137 0.00001
Ga1 -0.00075 -0.00025 0.00158
Ga2 0.00061 0.00008 -0.00396
Ga3 -0.00017 -0.00010 -0.00054
Ga4 0.00059 0.00013 0.00169
Ga5 -0.00036 -0.00003 0.00175
Ga6 0.01279 -0.00019 -0.00353
Ga7 0.00099 -0.00070 -0.00072
Ga8 -0.00047 -0.00027 -0.00025
Ga9 0.00064 0.00008 -0.00034
Ga10 -0.00035 0.00008 0.00073
Ga11 -0.00099 0.00084 -0.00154
Ga12 0.02089 -0.00238 -0.00552
Ga13 -0.00081 0.00010 0.00280
Ga14 -0.00117 -0.00048 -0.00128
Ga15 0.00308 -0.00007 -0.00518
Ga16 0.00046 0.00033 -0.00062
Ga17 0.00163 0.00027 0.00019
Ga18 0.03296 0.00059 0.02747
Ga19 -0.00002 0.00023 0.00047
Ga20 -0.00154 -0.00004 -0.00073
Ga21 0.00046 0.00064 -0.00136
Ga22 -0.08487 0.00457 -0.02601
Ga23 0.00104 -0.00017 -0.00099
Ga24 0.00044 0.00000 -0.00013
Ga25 0.00108 -0.00039 0.00064
Ga26 -0.00054 -0.00033 0.00063
Ba1 -0.00070 -0.00029 0.00007
Ba2 0.00248 -0.00013 -0.00012
Ba3 0.01682 -0.00193 0.01498
Ba4 0.00095 0.00042 -0.00049
Ba5 -0.00146 -0.00013 -0.00017
Ba6 -0.00300 -0.00058 -0.00420
Ta1 0.00083 0.00018 0.00262
Ta2 -0.00213 -0.00026 0.00201
Ta3 0.00080 0.00053 0.00019
Ta4 -0.00219 -0.00037 -0.00037
Ta5 -0.00263 -0.00029 -0.00044
Ta6 0.00110 -0.00041 0.00056
Ta7 0.00089 0.00074 0.00071
Ta8 0.00261 0.00000 -0.00063

Ga22 moved by -0.01494 0.00137 -0.00001
Ga1 -0.00061 -0.00025 0.00118
Ga2 -0.00047 0.00025 0.00364
Ga3 -0.00011 -0.00011 -0.00014
Ga4 0.00084 0.00012 0.00162
Ga5 0.00072 -0.00009 -0.00023
Ga6 -0.00786 0.00072 0.00097
Ga7 0.00062 -0.00052 -0.00017
Ga8 -0.00100 -0.00029 -0.00010
Ga9 0.00073 0.00008 -0.00047
Ga10 0.00005 0.00006 0.00089
Ga11 -0.00090 0.00088 -0.00158
Ga12 -0.02123 0.00257 0.00679
Ga13 0.00010 0.00016 -0.00042
Ga14 -0.00095 -0.00047 -0.00147
Ga15 -0.00303 -0.00036 0.00358
Ga16 0.00066 0.00031 -0.00029
Ga17 0.00142 0.00023 0.00044
Ga18 -0.03245 -0.00097 -0.02787
Ga19 -0.00029 0.00026 0.00035
Ga20 -0.00145 -0.00003 -0.00059
Ga21 -0.00019 0.00061 -0.00047
Ga22 0.08212 -0.00402 0.02948
Ga23 0.00102 -0.00017 -0.00114
Ga24 -0.00066 0.00003 0.00013
Ga25 -0.00115 -0.00019 -0.00068
Ga26 0.00022 -0.00034 0.00019
Ba1 -0.00090 -0.00028 0.00017
Ba2 -0.00218 -0.00025 -0.00055
Ba3 -0.01468 0.00077 -0.01562
Ba4 -0.00156 0.00038 0.00014
Ba5 -0.00128 -0.00011 -0.00019
Ba6 0.00154 0.00065 0.00455
Ta1 -0.00369 0.00030 -0.00111
Ta2 -0.00232 -0.00023 0.00135
Ta3 0.00014 0.00056 0.00023
Ta4 -0.00096 -0.00039 -0.00137
Ta5 0.00466 -0.00011 -0.00280
Ta6 0.00102 -0.00041 0.00061
Ta7 0.00140 0.00069 0.00144
Ta8 0.00265 -0.00004 -0.00049

Ga22 moved by -0.00096 0.00000 0.01497
Ga1 -0.00066 -0.00025 0.00126
Ga2 -0.00203 0.00016 -0.00059
Ga3 -0.00084 -0.00010 -0.00072
Ga4 0.00059 0.00013 0.00156
Ga5 0.00091 -0.00006 0.00106
Ga6 -0.00285 0.00026 0.00303
Ga7 0.00109 -0.00062 -0.00048
Ga8 -0.00076 -0.00028 -0.00029
Ga9 0.00087 0.00008 -0.00046
Ga10 -0.00037 0.00007 0.00081
Ga11 -0.00097 0.00086 -0.00172
Ga12 0.00018 -0.00002 -0.00161
Ga13 -0.00054 0.00014 0.00201
Ga14 -0.00101 -0.00047 -0.00128
Ga15 -0.00010 -0.00020 0.03871
Ga16 0.00054 0.00032 -0.00040
Ga17 0.00148 0.00026 0.00037
Ga18 0.01248 -0.00016 0.01656
Ga19 -0.00025 0.00024 0.00062
Ga20 -0.00170 -0.00003 -0.00066
Ga21 -0.00043 0.00064 -0.00130
Ga22 -0.02394 0.00030 -0.08152
Ga23 0.00111 -0.00018 -0.00092
Ga24 -0.00070 0.00001 0.00029
Ga25 -0.00024 -0.00029 0.00289
Ga26 -0.00039 -0.00034 0.00053
Ba1 -0.00063 -0.00028 0.00012
Ba2 0.00206 -0.00019 0.00048
Ba3 0.01280 -0.00054 0.00271
Ba4 0.00097 0.00041 0.00045
Ba5 -0.00146 -0.00012 -0.00011
Ba6 -0.00170 0.00004 0.01710
Ta1 0.00090 0.00025 0.00051
Ta2 -0.00300 -0.00023 0.00181
Ta3 0.00091 0.00053 0.00005
Ta4 -0.00117 -0.00036 -0.00113
Ta5 0.00340 -0.00021 -0.00132
Ta6 0.00132 -0.00042 0.00143
Ta7 0.00114 0.00070 0.00099
Ta8 0.00296 -0.00003 -0.00086

Ga22 moved by 0.00096 0.00000 -0.01497
Ga1 -0.00070 -0.00026 0.00150
Ga2 0.00213 0.00016 0.00018
Ga3 0.00056 -0.00010 0.00003
Ga4 0.00083 0.00012 0.00174
Ga5 -0.00058 -0.00005 0.00047
Ga6 0.00721 0.00026 -0.00524
Ga7 0.00053 -0.00060 -0.00041
Ga8 -0.00071 -0.00028 -0.00007
Ga9 0.00049 0.00008 -0.00037
Ga10 0.00008 0.00007 0.00082
Ga11 -0.00093 0.00086 -0.00139
Ga12 0.00006 -0.00002 0.00291
Ga13 -0.00023 0.00012 0.00039
Ga14 -0.00111 -0.00048 -0.00148
Ga15 0.00003 -0.00021 -0.03750
Ga16 0.00058 0.00032 -0.00051
Ga17 0.00157 0.00025 0.00026
Ga18 -0.01144 -0.00017 -0.01592
Ga19 -0.00006 0.00025 0.00021
Ga20 -0.00129 -0.00004 -0.00065
Ga21 0.00072 0.00062 -0.00052
Ga22 0.02082 0.00032 0.08162
Ga23 0.00096 -0.00016 -0.00121
Ga24 0.00048 0.00002 -0.00029
Ga25 0.00025 -0.00028 -0.00292
Ga26 0.00008 -0.00034 0.00030
Ba1 -0.00096 -0.00029 0.00012
Ba2 -0.00174 -0.00019 -0.00111
Ba3 -0.01076 -0.00053 -0.00370
Ba4 -0.00147 0.00039 -0.00082
Ba5 -0.00128 -0.00012 -0.00025
Ba6 0.00035 0.00004 -0.01713
Ta1 -0.00386 0.00022 0.00096
Ta2 -0.00146 -0.00026 0.00155
Ta3 0.00003 0.00056 0.00036
Ta4 -0.00201 -0.00040 -0.00060
Ta5 -0.00139 -0.00019 -0.00197
Ta6 0.00080 -0.00041 -0.00027
Ta7 0.00115 0.00073 0.00116
Ta8 0.00228 -0.00001 -0.00024

Ga23 moved by 0.01494 -0.00137 0.00001
Ga1 0.00012 -0.00033 0.00079
Ga2 0.00012 0.00015 -0.00009
Ga3 0.03042 0.00065 0.02474
Ga4 0.01838 -0.00020 -0.00193
Ga5 0.00014 -0.00006 0.00085
Ga6 0.00200 0.00025 -0.00115
Ga7 0.00086 -0.00061 -0.00038
Ga8 -0.00116 -0.00032 -0.00006
Ga9 0.02068 -0.00224 -0.00810
Ga10 -0.00003 0.00008 0.00104
Ga11 -0.00177 0.00087 -0.00010
Ga12 0.00009 -0.00002 0.00055
Ga13 -0.00034 0.00013 0.00127
Ga14 -0.00204 -0.00053 -0.00136
Ga15 -0.00001 -0.00020 -0.00078
Ga16 0.00015 0.00036 -0.00026
Ga17 0.00387 0.00042 -0.00547
Ga18 0.00115 -0.00017 0.00057
Ga19 0.00114 0.00026 -0.00165
Ga20 -0.00066 -0.00008 -0.00095
Ga21 0.00039 0.00064 -0.00074
Ga22 -0.00165 0.00031 0.00108
Ga23 -0.07825 0.00335 -0.01616
Ga24 -0.00020 0.00002 0.00006
Ga25 0.00026 -0.00028 -0.00008
Ga26 0.00184 -0.00048 0.00099
Ba1 -0.00340 -0.00105 -0.00209
Ba2 0.00027 -0.00013 -0.00065
Ba3 0.00095 -0.00054 -0.00060
Ba4 0.00155 0.00045 0.00009
Ba5 0.00834 -0.00081 0.00827
Ba6 -0.00088 0.00003 0.00017
Ta1 -0.00105 0.00025 0.00025
Ta2 -0.00259 -0.00028 0.00148
Ta3 0.00020 0.00052 0.00130
Ta4 -0.00163 -0.00036 -0.00114
Ta5 0.00047 -0.00021 -0.00164
Ta6 -0.00182 -0.00048 0.00188
Ta7 -0.00060 0.00065 0.00080
Ta8 0.00469 -0.00002 -0.00078

Ga23 moved by -0.01494 0.00137 -0.00001
Ga1 -0.00142 -0.00017 0.00191
Ga2 -0.00002 0.00017 -0.00029
Ga3 -0.02953 -0.00081 -0.02425
Ga4 -0.01804 0.00043 0.00578
Ga5 0.00021 -0.00006 0.00068
Ga6 0.00218 0.00027 -0.00104
Ga7 0.00076 -0.00061 -0.00052
Ga8 -0.00034 -0.00025 -0.00024
Ga9 -0.01881 0.00220 0.00721
Ga10 -0.00026 0.00006 0.00058
Ga11 -0.00015 0.00085 -0.00305
Ga12 -0.00001 -0.00002 0.00068
Ga13 -0.00038 0.00013 0.00111
Ga14 -0.00014 -0.00042 -0.00136
Ga15 0.00002 -0.00022 -0.00059
Ga16 0.00095 0.00028 -0.00065
Ga17 -0.00092 0.00010 0.00641
Ga18 0.00052 -0.00016 0.00032
Ga19 -0.00145 0.00022 0.00246
Ga20 -0.00236 0.00002 -0.00038
Ga21 -0.00009 0.00061 -0.00107
Ga22 -0.00167 0.00031 0.00092
Ga23 0.08004 -0.00358 0.01234
Ga24 0.00000 0.00000 -0.00007
Ga25 -0.00021 -0.00029 0.00003
Ga26 -0.00204 -0.00019 -0.00019
Ba1 0.00177 0.00048 0.00228
Ba2 0.00009 -0.00025 0.00002
Ba3 0.00091 -0.00053 -0.00033
Ba4 -0.00202 0.00034 -0.00042
Ba5 -0.01129 0.00062 -0.00884
Ba6 -0.00060 0.00004 0.00019
Ta1 -0.00186 0.00022 0.00122
Ta2 -0.00189 -0.00021 0.00188
Ta3 0.00073 0.00058 -0.00088
Ta4 -0.00154 -0.00039 -0.00060
Ta5 0.00151 -0.00019 -0.00163
Ta6 0.00391 -0.00035 -0.00071
Ta7 0.00283 0.00077 0.00138
Ta8 0.00060 -0.00002 -0.00031

Ga23 moved by -0.00096 0.00000 0.01497
Ga1 -0.00158 -0.00025 0.00336
Ga2 0.00005 0.00016 -0.00005
Ga3 0.00907 -0.00011 0.01276
Ga4 -0.00548 0.00013 0.00858
Ga5 0.00018 -0.00006 0.00078
Ga6 0.00207 0.00026 -0.00105
Ga7 0.00076 -0.00060 -0.00055
Ga8 -0.00098 -0.00029 0.00047
Ga9 -0.00024 0.00008 -0.00353
Ga10 -0.00015 0.00007 0.00108
Ga11 -0.00398 0.00087 -0.00128
Ga12 0.00029 -0.00002 0.00058
Ga13 -0.00036 0.00013 0.00110
Ga14 -0.00080 -0.00048 -0.00287
Ga15 0.00013 -0.00021 -0.00083
Ga16 0.00093 0.00033 -0.00080
Ga17 -0.00078 0.00025 0.04229
Ga18 0.00047 -0.00017 0.00050
Ga19 -0.00170 0.00025 0.00013
Ga20 -0.00184 -0.00003 -0.00098
Ga21 0.00028 0.00062 -0.00103
Ga22 -0.00159 0.00031 0.00114
Ga23 -0.00819 -0.00015 -0.08219
Ga24 0.00008 0.00001 -0.00011
Ga25 -0.00002 -0.00029 -0.00030
Ga26 0.00135 -0.00034 0.00283
Ba1 -0.00109 -0.00029 0.01610
Ba2 0.00231 -0.00019 0.00039
Ba3 0.00078 -0.00053 -0.00047
Ba4 0.00061 0.00040 0.00015
Ba5 0.00715 -0.00013 0.00187
Ba6 -0.00071 0.00004 0.00015
Ta1 -0.00179 0.00024 0.00031
Ta2 -0.00271 -0.00025 0.00201
Ta3 0.00074 0.00054 -0.00054
Ta4 -0.00134 -0.00038 -0.00092
Ta5 0.00097 -0.00020 -0.00105
Ta6 0.00244 -0.00041 0.00066
Ta7 0.00241 0.00071 0.00169
Ta8 0.00228 -0.00002 -0.00038

Ga23 moved by 0.00096 0.00000 -0.01497
Ga1 0.00021 -0.00026 -0.00059
Ga2 0.00006 0.00016 -0.00032
Ga3 -0.00891 -0.00010 -0.01329
Ga4 0.00667 0.00012 -0.00526
Ga5 0.00018 -0.00006 0.00074
Ga6 0.00211 0.00026 -0.00115
Ga7 0.00087 -0.00061 -0.00035
Ga8 -0.00048 -0.00027 -0.00085
Ga9 0.00147 0.00008 0.00269
Ga10 -0.00015 0.00007 0.00055
Ga11 0.00208 0.00085 -0.00182
Ga12 -0.00021 -0.00002 0.00065
Ga13 -0.00037 0.00013 0.00128
Ga14 -0.00134 -0.00047 0.00011
Ga15 -0.00013 -0.00020 -0.00053
Ga16 0.00018 0.00032 -0.00011
Ga17 0.00407 0.00026 -0.04448
Ga18 0.00120 -0.00016 0.00038
Ga19 0.00138 0.00024 0.00071
Ga20 -0.00116 -0.00004 -0.00034
Ga21 0.00001 0.00064 -0.00078
Ga22 -0.00173 0.00032 0.00086
Ga23 0.01008 -0.00019 0.08232
Ga24 -0.00029 0.00001 0.00011
Ga25 0.00007 -0.00029 0.00025
Ga26 -0.00158 -0.00033 -0.00205
Ba1 -0.00055 -0.00027 -0.01546
Ba2 -0.00200 -0.00019 -0.00102
Ba3 0.00110 -0.00054 -0.00046
Ba4 -0.00116 0.00040 -0.00049
Ba5 -0.01001 -0.00011 -0.00221
Ba6 -0.00077 0.00003 0.00021
Ta1 -0.00113 0.00024 0.00117
Ta2 -0.00173 -0.00024 0.00134
Ta3 0.00022 0.00055 0.00095
Ta4 -0.00183 -0.00038 -0.00081
Ta5 0.00103 -0.00020 -0.00222
Ta6 -0.00031 -0.00042 0.00052
Ta7 -0.00012 0.00072 0.00046
Ta8 0.00296 -0.00002 -0.00072

Ga24 moved by 0.01494 -0.00137 0.00001
Ga1 0.00024 -0.00018 0.00103
Ga2 -0.00018 0.00016 0.00005
Ga3 -0.00017 -0.00011 -0.00065
Ga4 0.00130 0.00010 0.00241
Ga5 0.00241 -0.00007 0.00002
Ga6 0.00238 0.00024 -0.00032
Ga7 0.00384 -0.00063 -0.00050
Ga8 -0.00074 -0.00028 -0.00065
Ga9 0.00086 0.00008 -0.00084
Ga10 -0.00168 0.00015 0.00122
Ga11 -0.00105 0.00085 -0.00182
Ga12 0.00024 -0.00002 0.00040
Ga13 0.00103 0.00019 0.00109
Ga14 0.00401 -0.00058 0.00141
Ga15 -0.00013 -0.00022 -0.00077
Ga16 0.00262 0.00012 0.00145
Ga17 0.00198 0.00026 0.00037
Ga18 0.00043 -0.00017 0.00048
Ga19 -0.00009 0.00025 0.00065
Ga20 0.00223 0.00000 -0.00351
Ga21 0.00496 0.00046 0.00360
Ga22 -0.00111 0.00030 0.00045
Ga23 0.00093 -0.00016 -0.00088
Ga24 -0.14364 0.01567 0.03515
Ga25 0.00039 -0.00028 -0.00012
Ga26 -0.00033 -0.00034 0.00068
Ba1 -0.00030 -0.00028 0.00004
Ba2 0.00005 -0.00019 -0.00013
Ba3 0.00089 -0.00052 -0.00122
Ba4 -0.00040 0.00041 -0.00026
Ba5 -0.00295 -0.00008 -0.00013
Ba6 -0.00080 0.00003 0.00012
Ta1 -0.00156 0.00027 -0.00066
Ta2 0.00748 -0.00466 0.01646
Ta3 0.03696 -0.00540 -0.00291
Ta4 0.00967 -0.00534 -0.01896
Ta5 0.06876 -0.00016 -0.02211
Ta6 0.00333 -0.00028 0.00016
Ta7 0.00035 0.00057 0.00754
Ta8 -0.00221 -0.00014 -0.01834

Ga24 moved by -0.01494 0.00137 -0.00001
Ga1 -0.00161 -0.00033 0.00174
Ga2 0.00029 0.00016 -0.00042
Ga3 -0.00012 -0.00010 -0.00004
Ga4 0.00014 0.00014 0.00092
Ga5 -0.00209 -0.00005 0.00154
Ga6 0.00183 0.00029 -0.00189
Ga7 -0.00230 -0.00058 -0.00039
Ga8 -0.00074 -0.00028 0.00028
Ga9 0.00050 0.00008 0.00003
Ga10 0.00136 -0.00001 0.00038
Ga11 -0.00084 0.00087 -0.00131
Ga12 -0.00016 -0.00002 0.00083
Ga13 -0.00175 0.00008 0.00128
Ga14 -0.00600 -0.00037 -0.00411
Ga15 0.00013 -0.00020 -0.00058
Ga16 -0.00146 0.00052 -0.00236
Ga17 0.00109 0.00025 0.00025
Ga18 0.00125 -0.00016 0.00039
Ga19 -0.00021 0.00024 0.00017
Ga20 -0.00517 -0.00007 0.00215
Ga21 -0.00470 0.00080 -0.00545
Ga22 -0.00222 0.00032 0.00155
Ga23 0.00114 -0.00019 -0.00124
Ga24 0.14667 -0.01558 -0.03632
Ga25 -0.00035 -0.00029 0.00007
Ga26 -0.00001 -0.00033 0.00014
Ba1 -0.00128 -0.00028 0.00019
Ba2 0.00027 -0.00019 -0.00049
Ba3 0.00097 -0.00055 0.00028
Ba4 -0.00011 0.00039 -0.00011
Ba5 0.00021 -0.00016 -0.00023
Ba6 -0.00068 0.00005 0.00022
Ta1 -0.00123 0.00021 0.00214
Ta2 -0.01155 0.00438 -0.01332
Ta3 -0.03550 0.00601 0.00314
Ta4 -0.01258 0.00483 0.01742
Ta5 -0.07087 -0.00031 0.02025
Ta6 -0.00124 -0.00055 0.00105
Ta7 0.00174 0.00085 -0.00545
Ta8 0.00717 0.00013 0.01730

Ga24 moved by -0.00096 0.00000 0.01497
Ga1 0.00042 -0.00027 0.00184
Ga2 0.00022 0.00016 -0.00024
Ga3 0.00005 -0.00011 -0.00022
Ga4 0.00046 0.00013 0.00180
Ga5 -0.00064 -0.00006 0.00060
Ga6 0.00299 0.00028 -0.00102
Ga7 0.00027 -0.00060 0.00036
Ga8 -0.00075 -0.00027 -0.00004
Ga9 0.00056 0.00008 -0.00006
Ga10 -0.00171 0.00007 0.00336
Ga11 -0.00110 0.00085 -0.00053
Ga12 -0.00001 -0.00002 0.00062
Ga13 -0.00079 0.00012 0.00119
Ga14 0.00246 -0.00048 -0.00180
Ga15 -0.00018 -0.00021 -0.00089
Ga16 0.00298 0.00032 0.00292
Ga17 0.00129 0.00027 0.00008
Ga18 0.00094 -0.00015 0.00044
Ga19 -0.00028 0.00024 0.00001
Ga20 -0.00139 -0.00004 -0.00091
Ga21 0.00319 0.00062 0.00005
Ga22 -0.00182 0.00031 0.00131
Ga23 0.00111 -0.00017 -0.00118
Ga24 0.04490 0.00001 -0.21702
Ga25 -0.00003 -0.00029 0.00002
Ga26 0.00002 -0.00033 0.00028
Ba1 -0.00132 -0.00028 0.00000
Ba2 0.00031 -0.00020 -0.00036
Ba3 0.00063 -0.00054 -0.00128
Ba4 -0.00032 0.00040 -0.00001
Ba5 -0.00143 -0.00012 -0.00055
Ba6 -0.00067 0.00003 -0.00002
Ta1 -0.00500 0.00023 0.00154
Ta2 0.01244 -0.00024 0.01943
Ta3 -0.00641 0.00055 -0.00261
Ta4 -0.02382 -0.00039 0.02240
Ta5 -0.02065 -0.00019 0.00223
Ta6 -0.00290 -0.00041 0.00374
Ta7 0.01398 0.00074 0.07955
Ta8 -0.01801 -0.00002 0.08494

Ga24 moved by 0.00096 0.00000 -0.01497
Ga1 -0.00178 -0.00024 0.00095
Ga2 -0.00012 0.00016 -0.00013
Ga3 -0.00035 -0.00010 -0.00047
Ga4 0.00098 0.00012 0.00150
Ga5 0.00098 -0.00006 0.00094
Ga6 0.00120 0.00024 -0.00117
Ga7 0.00135 -0.00062 -0.00127
Ga8 -0.00073 -0.00029 -0.00032
Ga9 0.00080 0.00008 -0.00077
Ga10 0.00138 0.00007 -0.00176
Ga11 -0.00080 0.00087 -0.00259
Ga12 0.00009 -0.00001 0.00060
Ga13 0.00010 0.00014 0.00120
Ga14 -0.00461 -0.00048 -0.00097
Ga15 0.00018 -0.00021 -0.00047
Ga16 -0.00179 0.00032 -0.00379
Ga17 0.00178 0.00024 0.00054
Ga18 0.00074 -0.00017 0.00044
Ga19 -0.00002 0.00025 0.00082
Ga20 -0.00164 -0.00002 -0.00039
Ga21 -0.00295 0.00064 -0.00190
Ga22 -0.00149 0.00032 0.00068
Ga23 0.00096 -0.00017 -0.00094
Ga24 -0.04565 0.00001 0.21726
Ga25 0.00008 -0.00029 -0.00007
Ga26 -0.00035 -0.00034 0.00054
Ba1 -0.00027 -0.00028 0.00024
Ba2 0.00002 -0.00019 -0.00027
Ba3 0.00123 -0.00053 0.00034
Ba4 -0.00018 0.00040 -0.00036
Ba5 -0.00131 -0.00012 0.00018
Ba6 -0.00082 0.00004 0.00037
Ta1 0.00200 0.00025 -0.00004
Ta2 -0.01719 -0.00024 -0.01624
Ta3 0.00704 0.00054 0.00306
Ta4 0.02010 -0.00037 -0.02386
Ta5 0.02243 -0.00021 -0.00567
Ta6 0.00511 -0.00041 -0.00248
Ta7 -0.01101 0.00069 -0.07276
Ta8 0.02453 -0.00002 -0.09098

Ga25 moved by 0.01494 -0.00137 0.00001
Ga1 -0.00102 -0.00026 0.00144
Ga2 -0.00827 -0.00374 -0.00863
Ga3 0.00105 -0.00009 0.00006
Ga4 0.00080 0.00012 0.00144
Ga5 0.00101 -0.00007 0.00061
Ga6 0.00129 0.00027 -0.00103
Ga7 0.00043 -0.00060 0.00010
Ga8 -0.00072 -0.00026 -0.00001
Ga9 0.00101 0.00008 -0.00005
Ga10 0.00020 0.00007 0.00087
Ga11 -0.00094 0.00085 -0.00085
Ga12 0.00365 0.00013 -0.00095
Ga13 0.00191 0.00001 -0.00005
Ga14 -0.00109 -0.00047 -0.00163
Ga15 0.03702 0.00047 -0.00970
Ga16 0.00053 0.00031 -0.00052
Ga17 0.00161 0.00027 0.00032
Ga18 -0.00265 -0.00088 -0.00230
Ga19 -0.00051 0.00022 0.00017
Ga20 -0.00075 -0.00004 -0.00071
Ga21 0.00117 0.00062 -0.00032
Ga22 -0.00051 0.00022 0.00086
Ga23 0.00126 -0.00018 -0.00109
Ga24 0.00026 0.00002 -0.00002
Ga25 -0.05963 0.00560 0.01878
Ga26 0.00271 -0.00033 0.00038
Ba1 -0.00138 -0.00029 0.00017
Ba2 0.01109 -0.00118 -0.00555
Ba3 0.00246 -0.00058 -0.00005
Ba4 0.00125 0.00039 0.00268
Ba5 -0.00116 -0.00011 -0.00048
Ba6 0.00871 -0.00082 0.00467
Ta1 -0.00262 0.00024 0.00077
Ta2 -0.00299 -0.00021 0.00097
Ta3 0.00044 0.00053 0.00069
Ta4 -0.00165 -0.00041 -0.00087
Ta5 0.00150 -0.00018 -0.00090
Ta6 0.00061 -0.00041 -0.00017
Ta7 0.00129 0.00073 0.00122
Ta8 0.00263 -0.00003 -0.00033

Ga25 moved by -0.01494 0.00137 -0.00001
Ga1 -0.00034 -0.00024 0.00132
Ga2 0.00816 0.00395 0.00825
Ga3 -0.00134 -0.00012 -0.00075
Ga4 0.00064 0.00013 0.00187
Ga5 -0.00067 -0.00005 0.00091
Ga6 0.00291 0.00025 -0.00118
Ga7 0.00121 -0.00062 -0.00099
Ga8 -0.00074 -0.00030 -0.00034
Ga9 0.00037 0.00008 -0.00077
Ga10 -0.00049 0.00008 0.00075
Ga11 -0.00094 0.00087 -0.00227
Ga12 -0.00355 -0.00016 0.00220
Ga13 -0.00257 0.00025 0.00234
Ga14 -0.00103 -0.00048 -0.00113
Ga15 -0.03550 -0.00085 0.00732
Ga16 0.00059 0.00033 -0.00039
Ga17 0.00144 0.00023 0.00030
Ga18 0.00424 0.00056 0.00295
Ga19 0.00022 0.00027 0.00065
Ga20 -0.00224 -0.00002 -0.00060
Ga21 -0.00089 0.00063 -0.00148
Ga22 -0.00274 0.00041 0.00120
Ga23 0.00080 -0.00016 -0.00103
Ga24 -0.00048 0.00001 0.00003
Ga25 0.05854 -0.00612 -0.01777
Ga26 -0.00301 -0.00035 0.00043
Ba1 -0.00023 -0.00028 0.00007
Ba2 -0.01111 0.00088 0.00518
Ba3 -0.00066 -0.00049 -0.00086
Ba4 -0.00180 0.00039 -0.00317
Ba5 -0.00159 -0.00013 0.00011
Ba6 -0.01007 0.00084 -0.00428
Ta1 -0.00035 0.00024 0.00072
Ta2 -0.00146 -0.00027 0.00238
Ta3 0.00050 0.00056 -0.00027
Ta4 -0.00151 -0.00035 -0.00086
Ta5 0.00058 -0.00022 -0.00234
Ta6 0.00150 -0.00041 0.00134
Ta7 0.00102 0.00070 0.00093
Ta8 0.00261 0.00000 -0.00078

Ga25 moved by -0.00096 0.00000 0.01497
Ga1 -0.00059 -0.00025 0.00142
Ga2 0.00175 0.00015 0.02636
Ga3 -0.00026 -0.00009 0.00014
Ga4 0.00074 0.00012 0.00189
Ga5 0.00011 -0.00006 0.00076
Ga6 0.00354 0.00027 -0.00115
Ga7 0.00103 -0.00061 0.00032
Ga8 -0.00079 -0.00027 -0.00039
Ga9 0.00069 0.00007 -0.00085
Ga10 -0.00005 0.00007 0.00064
Ga11 -0.00071 0.00085 -0.00191
Ga12 -0.00053 -0.00001 0.00063
Ga13 -0.00024 0.00014 -0.00057
Ga14 -0.00103 -0.00047 -0.00129
Ga15 -0.02492 -0.00019 0.01027
Ga16 0.00056 0.00032 -0.00017
Ga17 0.00135 0.00025 0.00037
Ga18 0.00053 -0.00016 0.03644
Ga19 -0.00035 0.00024 0.00068
Ga20 -0.00162 -0.00003 -0.00061
Ga21 -0.00011 0.00063 -0.00072
Ga22 -0.00108 0.00030 0.00402
Ga23 0.00096 -0.00017 -0.00134
Ga24 -0.00022 0.00001 0.00003
Ga25 0.02196 -0.00028 -0.09498
Ga26 -0.00061 -0.00033 0.00028
Ba1 -0.00074 -0.00028 0.00019
Ba2 -0.01002 -0.00020 0.00296
Ba3 -0.00219 -0.00054 0.00002
Ba4 0.00818 0.00039 0.01374
Ba5 -0.00128 -0.00012 -0.00012
Ba6 0.00426 0.00003 0.00123
Ta1 -0.00229 0.00024 0.00089
Ta2 -0.00100 -0.00022 0.00096
Ta3 -0.00046 0.00052 0.00015
Ta4 -0.00126 -0.00035 -0.00065
Ta5 0.00157 -0.00022 -0.00071
Ta6 0.00118 -0.00040 0.00070
Ta7 0.00160 0.00071 0.00105
Ta8 0.00233 -0.00005 -0.00067

Ga25 moved by 0.00096 0.00000 -0.01497
Ga1 -0.00078 -0.00025 0.00134
Ga2 -0.00137 0.00017 -0.02708
Ga3 -0.00002 -0.00011 -0.00083
Ga4 0.00070 0.00013 0.00142
Ga5 0.00024 -0.00005 0.00076
Ga6 0.00065 0.00025 -0.00106
Ga7 0.00060 -0.00061 -0.00121
Ga8 -0.00069 -0.00028 0.00003
Ga9 0.00068 0.00008 0.00002
Ga10 -0.00024 0.00007 0.00099
Ga11 -0.00118 0.00087 -0.00120
Ga12 0.00064 -0.00002 0.00061
Ga13 -0.00052 0.00012 0.00291
Ga14 -0.00110 -0.00048 -0.00146
Ga15 0.02563 -0.00023 -0.01183
Ga16 0.00055 0.00033 -0.00074
Ga17 0.00170 0.00025 0.00025
Ga18 0.00108 -0.00017 -0.03303
Ga19 0.00003 0.00025 0.00014
Ga20 -0.00137 -0.00004 -0.00070
Ga21 0.00040 0.00062 -0.00108
Ga22 -0.00226 0.00032 -0.00190
Ga23 0.00110 -0.00017 -0.00079
Ga24 0.00001 0.00001 -0.00004
Ga25 -0.02238 -0.00029 0.09330
Ga26 0.00033 -0.00034 0.00055
Ba1 -0.00087 -0.00029 0.00005
Ba2 0.01024 -0.00018 -0.00357
Ba3 0.00403 -0.00053 -0.00097
Ba4 -0.00903 0.00040 -0.01450
Ba5 -0.00147 -0.00012 -0.00024
Ba6 -0.00573 0.00004 -0.00088
Ta1 -0.00066 0.00024 0.00059
Ta2 -0.00345 -0.00027 0.00240
Ta3 0.00139 0.00057 0.00027
Ta4 -0.00191 -0.00040 -0.00109
Ta5 0.00044 -0.00018 -0.00254
Ta6 0.00093 -0.00042 0.00047
Ta7 0.00070 0.00072 0.00110
Ta8 0.00293 0.00000 -0.00044

Ga26 moved by 0.01494 -0.00137 0.00001
Ga1 0.00017 -0.00023 0.00008
Ga2 -0.00085 0.00015 -0.00061
Ga3 -0.00419 -0.00080 -0.00169
Ga4 0.00076 0.00013 0.00281
Ga5 0.00015 -0.00005 0.00068
Ga6 0.00232 0.00025 -0.00125
Ga7 0.00069 -0.00060 0.00000
Ga8 -0.00101 -0.00034 -0.00137
Ga9 0.00561 0.00019 -0.00293
Ga10 0.00004 0.00008 0.00079
Ga11 -0.00013 0.00091 0.00003
Ga12 0.00004 -0.00002 0.00129
Ga13 -0.00025 0.00013 0.00110
Ga14 -0.00109 -0.00049 -0.00057
Ga15 0.00027 -0.00021 0.00001
Ga16 0.00091 0.00031 0.00013
Ga17 0.03376 0.00105 -0.01172
Ga18 0.00301 -0.00016 0.00038
Ga19 -0.00693 -0.00409 -0.00842
Ga20 0.00097 -0.00004 -0.00093
Ga21 0.00043 0.00063 -0.00085
Ga22 -0.00203 0.00032 0.00074
Ga23 0.00293 -0.00032 0.00048
Ga24 -0.00026 0.00003 0.00017
Ga25 0.00288 -0.00028 -0.00031
Ga26 -0.05479 0.00634 0.01536
Ba1 0.00933 -0.00183 0.00811
Ba2 0.00155 -0.00008 0.00282
Ba3 0.00145 -0.00054 -0.00053
Ba4 0.00824 -0.00051 -0.00349
Ba5 0.00017 -0.00022 -0.00132
Ba6 -0.00056 0.00004 0.00012
Ta1 -0.00164 0.00025 0.00055
Ta2 -0.00245 -0.00026 0.00117
Ta3 -0.00051 0.00053 0.00124
Ta4 -0.00154 -0.00039 -0.00112
Ta5 0.00113 -0.00021 -0.00129
Ta6 -0.00167 -0.00035 0.00013
Ta7 0.00003 0.00072 0.00102
Ta8 0.00307 -0.00001 -0.00080

Ga26 moved by -0.01494 0.00137 -0.00001
Ga1 -0.00156 -0.00027 0.00270
Ga2 0.00093 0.00017 0.00024
Ga3 0.00398 0.00059 0.00113
Ga4 0.00069 0.00011 0.00051
Ga5 0.00020 -0.00007 0.00085
Ga6 0.00186 0.00027 -0.00095
Ga7 0.00093 -0.00062 -0.00090
Ga8 -0.00046 -0.00022 0.00101
Ga9 -0.00427 -0.00004 0.00213
Ga10 -0.00034 0.00006 0.00084
Ga11 -0.00176 0.00081 -0.00318
Ga12 0.00003 -0.00001 -0.00006
Ga13 -0.00047 0.00013 0.00128
Ga14 -0.00105 -0.00046 -0.00219
Ga15 -0.00026 -0.00021 -0.00137
Ga16 0.00021 0.00033 -0.00103
Ga17 -0.03210 -0.00058 0.01350
Ga18 -0.00134 -0.00017 0.00050
Ga19 0.00675 0.00468 0.00920
Ga20 -0.00403 -0.00003 -0.00038
Ga21 -0.00015 0.00062 -0.00095
Ga22 -0.00127 0.00031 0.00126
Ga23 -0.00095 -0.00003 -0.00269
Ga24 0.00005 0.00000 -0.00017
Ga25 -0.00284 -0.00029 0.00026
Ga26 0.05563 -0.00708 -0.01545
Ba1 -0.01108 0.00136 -0.00804
Ba2 -0.00119 -0.00029 -0.00333
Ba3 0.00042 -0.00052 -0.00040
Ba4 -0.00849 0.00123 0.00291
Ba5 -0.00286 -0.00001 0.00097
Ba6 -0.00091 0.00004 0.00023
Ta1 -0.00127 0.00023 0.00093
Ta2 -0.00199 -0.00022 0.00219
Ta3 0.00149 0.00056 -0.00084
Ta4 -0.00165 -0.00037 -0.00061
Ta5 0.00086 -0.00019 -0.00196
Ta6 0.00379 -0.00048 0.00105
Ta7 0.00226 0.00071 0.00114
Ta8 0.00217 -0.00003 -0.00030

Ga26 moved by -0.00096 0.00000 0.01497
Ga1 -0.00060 -0.00025 0.00093
Ga2 0.00019 0.00016 0.00020
Ga3 -0.00188 -0.00011 0.02381
Ga4 0.00107 0.00013 0.00100
Ga5 0.00023 -0.00006 0.00080
Ga6 0.00208 0.00025 -0.00105
Ga7 0.00076 -0.00060 -0.00046
Ga8 -0.00114 -0.00029 -0.00008
Ga9 0.00055 0.00008 -0.00125
Ga10 0.00002 0.00007 0.00099
Ga11 -0.00075 0.00087 -0.00155
Ga12 0.00027 -0.00002 0.00011
Ga13 -0.00029 0.00013 0.00108
Ga14 -0.00126 -0.00047 -0.00153
Ga15 0.00010 -0.00021 -0.00079
Ga16 0.00035 0.00032 -0.00045
Ga17 -0.02443 0.00025 0.01368
Ga18 0.00063 -0.00016 0.00091
Ga19 0.00305 0.00025 0.03213
Ga20 -0.00067 -0.00003 -0.00056
Ga21 0.00034 0.00061 -0.00098
Ga22 -0.00142 0.00032 0.00115
Ga23 0.00149 -0.00017 0.00125
Ga24 0.00018 0.00001 -0.00013
Ga25 -0.00019 -0.00029 -0.00014
Ga26 0.01917 -0.00034 -0.08872
Ba1 0.00775 -0.00029 0.00328
Ba2 0.00770 -0.00020 0.01254
Ba3 0.00091 -0.00053 -0.00050
Ba4 -0.01038 0.00040 0.00272
Ba5 -0.00314 -0.00012 0.00015
Ba6 -0.00083 0.00004 0.00027
Ta1 -0.00189 0.00024 0.00062
Ta2 -0.00261 -0.00023 0.00136
Ta3 0.00112 0.00054 0.00077
Ta4 -0.00147 -0.00039 -0.00100
Ta5 0.00090 -0.00020 -0.00152
Ta6 -0.00006 -0.00042 0.00007
Ta7 0.00098 0.00072 0.00131
Ta8 0.00312 -0.00002 -0.00044

Ga26 moved by 0.00096 0.00000 -0.01497
Ga1 -0.00077 -0.00026 0.00183
Ga2 -0.00008 0.00016 -0.00057
Ga3 0.00167 -0.00010 -0.02647
Ga4 0.00038 0.00012 0.00233
Ga5 0.00012 -0.00006 0.00073
Ga6 0.00209 0.00027 -0.00115
Ga7 0.00087 -0.00061 -0.00045
Ga8 -0.00032 -0.00027 -0.00028
Ga9 0.00079 0.00007 0.00046
Ga10 -0.00032 0.00007 0.00063
Ga11 -0.00111 0.00085 -0.00158
Ga12 -0.00019 -0.00002 0.00112
Ga13 -0.00044 0.00013 0.00130
Ga14 -0.00086 -0.00048 -0.00122
Ga15 -0.00010 -0.00021 -0.00057
Ga16 0.00076 0.00032 -0.00046
Ga17 0.02672 0.00025 -0.01276
Ga18 0.00103 -0.00017 -0.00002
Ga19 -0.00361 0.00024 -0.03094
Ga20 -0.00235 -0.00004 -0.00076
Ga21 -0.00006 0.00064 -0.00084
Ga22 -0.00190 0.00031 0.00085
Ga23 0.00056 -0.00017 -0.00351
Ga24 -0.00038 0.00002 0.00013
Ga25 0.00023 -0.00028 0.00009
Ga26 -0.01891 -0.00033 0.09050
Ba1 -0.00939 -0.00028 -0.00301
Ba2 -0.00707 -0.00019 -0.01281
Ba3 0.00097 -0.00054 -0.00043
Ba4 0.00993 0.00040 -0.00308
Ba5 0.00044 -0.00012 -0.00049
Ba6 -0.00065 0.00004 0.00008
Ta1 -0.00103 0.00023 0.00086
Ta2 -0.00183 -0.00025 0.00201
Ta3 -0.00017 0.00055 -0.00037
Ta4 -0.00171 -0.00037 -0.00073
Ta5 0.00110 -0.00020 -0.00174
Ta6 0.00216 -0.00041 0.00112
Ta7 0.00130 0.00070 0.00084
Ta8 0.00213 -0.00002 -0.00066

Ba1 moved by 0.01494 -0.00137 0.00001
Ga1 0.00112 -0.00016 0.00285
Ga2 0.00024 0.00016 -0.00015
Ga3 0.01229 -0.00156 -0.00830
Ga4 0.01204 -0.00035 0.00662
Ga5 0.00031 -0.00005 0.00084
Ga6 0.00205 0.00025 -0.00095
Ga7 0.00063 -0.00059 -0.00069
Ga8 0.03639 -0.00046 0.00080
Ga9 0.00807 0.00019 -0.01391
Ga10 -0.00055 0.00007 0.00028
Ga11 0.01148 0.00039 -0.00635
Ga12 0.00019 -0.00003 0.00054
Ga13 -0.00032 0.00013 0.00110
Ga14 -0.00255 -0.00056 -0.00314
Ga15 -0.00001 -0.00021 -0.00083
Ga16 0.00092 0.00031 -0.00040
Ga17 -0.00116 -0.00025 -0.00101
Ga18 0.00029 -0.00016 0.00051
Ga19 0.00406 0.00041 0.01182
Ga20 -0.00282 0.00002 0.00000
Ga21 0.00031 0.00060 -0.00102
Ga22 -0.00155 0.00031 0.00118
Ga23 -0.00156 -0.00093 -0.00144
Ga24 0.00038 0.00000 -0.00049
Ga25 -0.00056 -0.00028 0.00002
Ga26 0.01011 -0.00199 0.00975
Ba1 -0.11083 0.00544 0.00028
Ba2 0.00259 -0.00033 -0.00002
Ba3 0.00095 -0.00052 -0.00030
Ba4 0.00764 0.00031 -0.00026
Ba5 0.00150 -0.00033 -0.00022
Ba6 -0.00088 0.00003 0.00005
Ta1 -0.00150 0.00023 0.00105
Ta2 -0.00308 -0.00025 0.00234
Ta3 0.00032 0.00052 -0.00076
Ta4 -0.00147 -0.00038 -0.00070
Ta5 0.00081 -0.00019 -0.00153
Ta6 0.00795 -0.00051 0.00144
Ta7 0.00298 0.00067 0.00053
Ta8 0.00323 0.00004 0.00046

Ba1 moved by -0.01494 0.00137 -0.00001
Ga1 -0.00267 -0.00034 -0.00013
Ga2 -0.00014 0.00016 -0.00022
Ga3 -0.01232 0.00126 0.00735
Ga4 -0.01089 0.00064 -0.00349
Ga5 0.00004 -0.00007 0.00069
Ga6 0.00213 0.00027 -0.00125
Ga7 0.00099 -0.00063 -0.00022
Ga8 -0.03959 -0.00011 -0.00132
Ga9 -0.00666 -0.00002 0.01285
Ga10 0.00027 0.00007 0.00136
Ga11 -0.01369 0.00139 0.00342
Ga12 -0.00011 -0.00001 0.00068
Ga13 -0.00041 0.00013 0.00127
Ga14 0.00040 -0.00039 0.00041
Ga15 0.00002 -0.00020 -0.00055
Ga16 0.00020 0.00033 -0.00050
Ga17 0.00423 0.00076 0.00153
Ga18 0.00136 -0.00017 0.00035
Ga19 -0.00438 0.00009 -0.01084
Ga20 -0.00020 -0.00009 -0.00132
Ga21 -0.00002 0.00066 -0.00079
Ga22 -0.00176 0.00031 0.00084
Ga23 0.00361 0.00059 -0.00060
Ga24 -0.00059 0.00002 0.00049
Ga25 0.00059 -0.00029 -0.00004
Ga26 -0.01030 0.00122 -0.00867
Ba1 0.11137 -0.00593 0.00020
Ba2 -0.00225 -0.00006 -0.00058
Ba3 0.00092 -0.00055 -0.00063
Ba4 -0.00797 0.00049 -0.00012
Ba5 -0.00425 0.00009 -0.00014
Ba6 -0.00060 0.00004 0.00030
Ta1 -0.00144 0.00025 0.00043
Ta2 -0.00136 -0.00023 0.00102
Ta3 0.00067 0.00058 0.00119
Ta4 -0.00170 -0.00038 -0.00104
Ta5 0.00116 -0.00021 -0.00172
Ta6 -0.00593 -0.00033 -0.00025
Ta7 -0.00074 0.00076 0.00163
Ta8 0.00198 -0.00008 -0.00158

Ba1 moved by -0.00096 0.00000 0.01497
Ga1 -0.00014 -0.00024 0.00088
Ga2 -0.00010 0.00016 -0.00021
Ga3 -0.00711 -0.00011 0.00122
Ga4 0.00925 0.00012 0.00411
Ga5 0.00014 -0.00006 0.00080
Ga6 0.00210 0.00026 -0.00120
Ga7 0.00077 -0.00061 -0.00029
Ga8 -0.00217 -0.00029 -0.00006
Ga9 -0.00669 0.00008 0.01707
Ga10 0.00002 0.00007 0.00104
Ga11 -0.00911 0.00086 0.00052
Ga12 -0.00001 -0.00001 0.00051
Ga13 -0.00032 0.00013 0.00121
Ga14 -0.00179 -0.00047 -0.00141
Ga15 0.00004 -0.00021 -0.00078
Ga16 0.00102 0.00032 0.00037
Ga17 0.00120 0.00024 0.01351
Ga18 0.00123 -0.00017 0.00061
Ga19 0.00637 0.00024 0.01824
Ga20 0.00007 -0.00003 -0.00118
Ga21 0.00037 0.00063 -0.00087
Ga22 -0.00171 0.00032 0.00099
Ga23 -0.00095 -0.00017 0.01437
Ga24 -0.00021 0.00001 -0.00010
Ga25 0.00011 -0.00029 0.00004
Ga26 0.00728 -0.00033 0.00348
Ba1 0.00602 -0.00028 -0.08142
Ba2 -0.00071 -0.00019 0.00108
Ba3 0.00100 -0.00054 -0.00047
Ba4 -0.00027 0.00040 0.00025
Ba5 -0.00186 -0.00011 0.00696
Ba6 -0.00077 0.00003 0.00029
Ta1 -0.00172 0.00023 0.00089
Ta2 -0.00269 -0.00023 0.00128
Ta3 0.00036 0.00056 0.00053
Ta4 -0.00151 -0.00037 -0.00128
Ta5 0.00088 -0.00019 -0.00180
Ta6 -0.00216 -0.00042 -0.00043
Ta7 0.00148 0.00071 0.00121
Ta8 0.00227 -0.00002 0.00008

Ba1 moved by 0.00096 0.00000 -0.01497
Ga1 -0.00126 -0.00026 0.00190
Ga2 0.00021 0.00015 -0.00016
Ga3 0.00680 -0.00010 -0.00189
Ga4 -0.00794 0.00013 -0.00080
Ga5 0.00022 -0.00006 0.00073
Ga6 0.00208 0.00026 -0.00100
Ga7 0.00086 -0.00061 -0.00061
Ga8 0.00091 -0.00027 -0.00032
Ga9 0.00848 0.00007 -0.01839
Ga10 -0.00031 0.00007 0.00058
Ga11 0.00711 0.00086 -0.00372
Ga12 0.00009 -0.00002 0.00072
Ga13 -0.00040 0.00013 0.00117
Ga14 -0.00035 -0.00048 -0.00136
Ga15 -0.00004 -0.00021 -0.00059
Ga16 0.00009 0.00033 -0.00129
Ga17 0.00193 0.00027 -0.01247
Ga18 0.00044 -0.00016 0.00028
Ga19 -0.00633 0.00025 -0.01698
Ga20 -0.00313 -0.00004 -0.00012
Ga21 -0.00008 0.00062 -0.00095
Ga22 -0.00160 0.00031 0.00102
Ga23 0.00313 -0.00017 -0.01697
Ga24 0.00000 0.00001 0.00009
Ga25 -0.00007 -0.00028 -0.00010
Ga26 -0.00759 -0.00034 -0.00268
Ba1 -0.00845 -0.00029 0.08189
Ba2 0.00106 -0.00019 -0.00171
Ba3 0.00087 -0.00053 -0.00046
Ba4 -0.00025 0.00040 -0.00061
Ba5 -0.00094 -0.00013 -0.00731
Ba6 -0.00072 0.00004 0.00007
Ta1 -0.00120 0.00025 0.00060
Ta2 -0.00175 -0.00025 0.00210
Ta3 0.00059 0.00054 -0.00013
Ta4 -0.00166 -0.00039 -0.00046
Ta5 0.00110 -0.00021 -0.00146
Ta6 0.00430 -0.00041 0.00161
Ta7 0.00080 0.00072 0.00096
Ta8 0.00298 -0.00002 -0.00118

Ba2 moved by 0.01494 -0.00137 0.00001
Ga1 0.00035 -0.00027 0.00109
Ga2 0.00364 0.00002 -0.00054
Ga3 0.00393 -0.00007 -0.00995
Ga4 0.00133 0.00015 0.00133
Ga5 -0.00017 -0.00007 0.00084
Ga6 0.00208 0.00025 -0.00065
Ga7 0.00038 -0.00062 -0.00032
Ga8 -0.00172 -0.00027 -0.00088
Ga9 0.01141 -0.00064 -0.00650
Ga10 -0.00033 0.00007 0.00083
Ga11 -0.00073 0.00087 -0.00193
Ga12 0.00315 -0.00014 0.00131
Ga13 -0.00052 0.00012 0.00144
Ga14 -0.00086 -0.00047 -0.00080
Ga15 0.00208 -0.00014 -0.00252
Ga16 0.00091 0.00032 -0.00008
Ga17 0.00245 0.00026 -0.00052
Ga18 0.00953 -0.00111 0.01027
Ga19 0.00947 -0.00072 0.00824
Ga20 -0.00215 -0.00004 -0.00063
Ga21 0.00019 0.00064 -0.00119
Ga22 0.00070 0.00037 0.00307
Ga23 0.00110 -0.00011 0.00106
Ga24 -0.00021 0.00001 0.00014
Ga25 0.01129 -0.00135 -0.00957
Ga26 0.00118 -0.00023 0.00781
Ba1 0.00160 -0.00041 -0.00061
Ba2 -0.06261 0.00404 -0.00103
Ba3 -0.00057 -0.00065 -0.00033
Ba4 -0.00131 0.00014 -0.00109
Ba5 -0.00092 -0.00013 0.00025
Ba6 0.00453 -0.00007 0.00002
Ta1 -0.00127 0.00024 0.00077
Ta2 -0.00131 -0.00024 0.00131
Ta3 -0.00033 0.00054 0.00004
Ta4 -0.00158 -0.00036 -0.00094
Ta5 0.00057 -0.00022 -0.00148
Ta6 0.00160 -0.00041 0.00127
Ta7 0.00077 0.00071 0.00113
Ta8 0.00234 -0.00003 -0.00068

Ba2 moved by -0.01494 0.00137 -0.00001
Ga1 -0.00172 -0.00024 0.00167
Ga2 -0.00345 0.00030 0.00011
Ga3 -0.00431 -0.00015 0.00952
Ga4 0.00011 0.00010 0.00198
Ga5 0.00051 -0.00005 0.00069
Ga6 0.00211 0.00027 -0.00155
Ga7 0.00125 -0.00060 -0.00058
Ga8 0.00026 -0.00029 0.00052
Ga9 -0.01034 0.00086 0.00580
Ga10 0.00003 0.00007 0.00079
Ga11 -0.00114 0.00085 -0.00118
Ga12 -0.00301 0.00010 -0.00003
Ga13 -0.00021 0.00014 0.00094
Ga14 -0.00127 -0.00048 -0.00196
Ga15 -0.00201 -0.00028 0.00111
Ga16 0.00020 0.00032 -0.00083
Ga17 0.00054 0.00025 0.00118
Ga18 -0.00763 0.00072 -0.00910
Ga19 -0.01003 0.00127 -0.00759
Ga20 -0.00083 -0.00003 -0.00069
Ga21 0.00009 0.00061 -0.00062
Ga22 -0.00396 0.00025 -0.00103
Ga23 0.00092 -0.00024 -0.00325
Ga24 0.00001 0.00001 -0.00013
Ga25 -0.01091 0.00071 0.00922
Ga26 -0.00156 -0.00045 -0.00712
Ba1 -0.00324 -0.00015 0.00085
Ba2 0.06279 -0.00439 0.00038
Ba3 0.00243 -0.00042 -0.00059
Ba4 0.00080 0.00065 0.00072
Ba5 -0.00184 -0.00011 -0.00062
Ba6 -0.00589 0.00014 0.00034
Ta1 -0.00165 0.00024 0.00073
Ta2 -0.00311 -0.00024 0.00206
Ta3 0.00126 0.00055 0.00037
Ta4 -0.00160 -0.00040 -0.00079
Ta5 0.00144 -0.00018 -0.00178
Ta6 0.00052 -0.00041 -0.00010
Ta7 0.00152 0.00071 0.00100
Ta8 0.00291 -0.00001 -0.00042

Ba2 moved by -0.00096 0.00000 0.01497
Ga1 -0.00078 -0.00026 0.00185
Ga2 -0.00119 0.00015 0.00092
Ga3 -0.00549 -0.00010 0.01251
Ga4 0.00073 0.00012 0.00174
Ga5 0.00019 -0.00006 0.00063
Ga6 0.00152 0.00026 -0.00056
Ga7 0.00079 -0.00061 -0.00050
Ga8 -0.00038 -0.00026 0.00001
Ga9 -0.00465 0.00008 0.00031
Ga10 -0.00017 0.00007 0.00081
Ga11 -0.00121 0.00085 -0.00179
Ga12 0.00134 -0.00002 0.00257
Ga13 -0.00048 0.00012 0.00163
Ga14 -0.00085 -0.00047 -0.00170
Ga15 0.00032 -0.00020 -0.00019
Ga16 0.00043 0.00032 -0.00056
Ga17 0.00186 0.00027 0.00133
Ga18 0.00550 -0.00016 0.00436
Ga19 0.00559 0.00025 0.00214
Ga20 -0.00207 -0.00004 -0.00065
Ga21 0.00030 0.00063 -0.00083
Ga22 -0.00158 0.00031 0.00168
Ga23 0.00068 -0.00017 -0.00052
Ga24 0.00008 0.00001 -0.00004
Ga25 -0.00603 -0.00028 0.00350
Ga26 0.00266 -0.00034 0.01260
Ba1 -0.00066 -0.00029 0.00158
Ba2 0.00375 -0.00019 -0.05488
Ba3 0.00103 -0.00054 -0.00029
Ba4 -0.00084 0.00039 0.00993
Ba5 -0.00141 -0.00013 0.00025
Ba6 -0.00058 0.00004 0.00034
Ta1 -0.00120 0.00024 0.00090
Ta2 -0.00209 -0.00025 0.00175
Ta3 0.00064 0.00055 -0.00018
Ta4 -0.00171 -0.00039 -0.00067
Ta5 0.00066 -0.00021 -0.00141
Ta6 0.00150 -0.00040 0.00084
Ta7 0.00142 0.00073 0.00113
Ta8 0.00238 -0.00004 -0.00054

Ba2 moved by 0.00096 0.00000 -0.01497
Ga1 -0.00057 -0.00024 0.00090
Ga2 0.00137 0.00017 -0.00134
Ga3 0.00481 -0.00010 -0.01282
Ga4 0.00070 0.00013 0.00157
Ga5 0.00016 -0.00006 0.00089
Ga6 0.00267 0.00026 -0.00163
Ga7 0.00084 -0.00061 -0.00040
Ga8 -0.00109 -0.00029 -0.00038
Ga9 0.00597 0.00008 -0.00119
Ga10 -0.00012 0.00007 0.00082
Ga11 -0.00069 0.00087 -0.00134
Ga12 -0.00119 -0.00002 -0.00128
Ga13 -0.00024 0.00014 0.00073
Ga14 -0.00127 -0.00048 -0.00104
Ga15 -0.00028 -0.00022 -0.00118
Ga16 0.00069 0.00032 -0.00034
Ga17 0.00119 0.00023 -0.00069
Ga18 -0.00376 -0.00017 -0.00347
Ga19 -0.00598 0.00024 -0.00125
Ga20 -0.00092 -0.00003 -0.00066
Ga21 -0.00002 0.00062 -0.00099
Ga22 -0.00171 0.00032 0.00033
Ga23 0.00136 -0.00018 -0.00161
Ga24 -0.00029 0.00001 0.00004
Ga25 0.00615 -0.00029 -0.00355
Ga26 -0.00331 -0.00033 -0.01218
Ba1 -0.00090 -0.00028 -0.00134
Ba2 -0.00297 -0.00019 0.05424
Ba3 0.00082 -0.00053 -0.00064
Ba4 0.00035 0.00040 -0.01030
Ba5 -0.00131 -0.00011 -0.00061
Ba6 -0.00092 0.00003 0.00001
Ta1 -0.00172 0.00024 0.00059
Ta2 -0.00234 -0.00023 0.00161
Ta3 0.00029 0.00054 0.00059
Ta4 -0.00145 -0.00037 -0.00107
Ta5 0.00136 -0.00019 -0.00183
Ta6 0.00062 -0.00043 0.00035
Ta7 0.00086 0.00069 0.00102
Ta8 0.00286 -0.00001 -0.00056

Ba3 moved by 0.01494 -0.00137 0.00001
Ga1 -0.00082 -0.00026 0.00116
Ga2 -0.00091 0.00017 -0.00028
Ga3 0.00027 -0.00009 -0.00021
Ga4 0.00075 0.00012 0.00158
Ga5 0.00965 -0.00018 -0.01492
Ga6 0.00094 -0.00053 -0.00500
Ga7 0.00784 -0.00033 0.01539
Ga8 -0.00096 -0.00027 -0.00014
Ga9 0.00042 0.00008 -0.00028
Ga10 0.00050 0.00005 0.00171
Ga11 -0.00110 0.00086 -0.00155
Ga12 -0.00044 -0.00003 0.00059
Ga13 -0.00206 -0.00052 -0.00035
Ga14 -0.00107 -0.00047 -0.00138
Ga15 0.01594 -0.00145 -0.01030
Ga16 0.00069 0.00032 -0.00080
Ga17 0.00156 0.00025 0.00049
Ga18 0.00265 -0.00024 0.00339
Ga19 -0.00054 0.00024 0.00018
Ga20 -0.00139 -0.00002 -0.00062
Ga21 0.01385 -0.00056 0.00241
Ga22 0.01394 -0.00098 0.01363
Ga23 0.00105 -0.00018 -0.00122
Ga24 -0.00015 0.00003 -0.00031
Ga25 0.00158 -0.00032 -0.00300
Ga26 0.00035 -0.00032 0.00041
Ba1 -0.00078 -0.00029 0.00018
Ba2 -0.00135 -0.00031 -0.00031
Ba3 -0.06776 0.00557 0.00138
Ba4 0.00028 0.00036 -0.00020
Ba5 -0.00120 -0.00012 -0.00015
Ba6 0.00091 -0.00012 -0.00038
Ta1 0.00249 0.00002 0.00038
Ta2 -0.00239 -0.00020 0.00387
Ta3 0.00135 0.00052 -0.00051
Ta4 0.00025 -0.00050 -0.00147
Ta5 -0.00101 -0.00044 -0.00536
Ta6 0.00121 -0.00039 0.00091
Ta7 0.00158 0.00068 0.00102
Ta8 0.00390 -0.00017 0.00005

Ba3 moved by -0.01494 0.00137 -0.00001
Ga1 -0.00054 -0.00024 0.00159
Ga2 0.00092 0.00016 -0.00007
Ga3 -0.00057 -0.00011 -0.00048
Ga4 0.00068 0.00012 0.00172
Ga5 -0.00918 0.00007 0.01608
Ga6 0.00319 0.00104 0.00291
Ga7 -0.00626 -0.00088 -0.01614
Ga8 -0.00050 -0.00029 -0.00021
Ga9 0.00095 0.00008 -0.00054
Ga10 -0.00082 0.00009 -0.00007
Ga11 -0.00080 0.00086 -0.00156
Ga12 0.00042 0.00000 0.00062
Ga13 0.00141 0.00078 0.00261
Ga14 -0.00105 -0.00048 -0.00138
Ga15 -0.01631 0.00112 0.00918
Ga16 0.00043 0.00032 -0.00012
Ga17 0.00149 0.00026 0.00014
Ga18 -0.00097 -0.00009 -0.00255
Ga19 0.00024 0.00025 0.00065
Ga20 -0.00160 -0.00005 -0.00069
Ga21 -0.01316 0.00173 -0.00398
Ga22 -0.01755 0.00171 -0.01191
Ga23 0.00101 -0.00016 -0.00090
Ga24 -0.00007 0.00000 0.00029
Ga25 -0.00154 -0.00025 0.00300
Ga26 -0.00068 -0.00035 0.00041
Ba1 -0.00081 -0.00028 0.00006
Ba2 0.00165 -0.00007 -0.00032
Ba3 0.06966 -0.00675 -0.00225
Ba4 -0.00080 0.00044 -0.00016
Ba5 -0.00155 -0.00012 -0.00022
Ba6 -0.00237 0.00019 0.00077
Ta1 -0.00514 0.00043 0.00099
Ta2 -0.00195 -0.00029 -0.00043
Ta3 -0.00041 0.00057 0.00091
Ta4 -0.00336 -0.00026 -0.00028
Ta5 0.00296 0.00004 0.00203
Ta6 0.00089 -0.00043 0.00028
Ta7 0.00065 0.00074 0.00116
Ta8 0.00144 0.00012 -0.00115

Ba3 moved by -0.00096 0.00000 0.01497
Ga1 -0.00070 -0.00025 0.00156
Ga2 0.00097 0.00016 -0.00016
Ga3 -0.00009 -0.00011 -0.00041
Ga4 0.00078 0.00012 0.00156
Ga5 -0.01145 -0.00006 0.02172
Ga6 -0.00621 0.00025 0.01618
Ga7 0.01640 -0.00060 0.03024
Ga8 -0.00091 -0.00028 -0.00022
Ga9 0.00053 0.00008 -0.00038
Ga10 -0.00127 0.00007 -0.00060
Ga11 -0.00121 0.00086 -0.00149
Ga12 -0.00093 -0.00002 0.00077
Ga13 -0.00010 0.00012 0.01686
Ga14 -0.00096 -0.00047 -0.00135
Ga15 -0.01191 -0.00021 0.00291
Ga16 0.00064 0.00032 -0.00037
Ga17 0.00165 0.00025 0.00038
Ga18 0.00022 -0.00017 0.00199
Ga19 -0.00009 0.00025 0.00044
Ga20 -0.00117 -0.00003 -0.00085
Ga21 0.00554 0.00063 -0.00063
Ga22 0.01260 0.00032 0.00445
Ga23 0.00090 -0.00017 -0.00106
Ga24 -0.00085 0.00001 -0.00084
Ga25 0.00030 -0.00029 0.00070
Ga26 -0.00026 -0.00033 0.00037
Ba1 -0.00063 -0.00029 0.00012
Ba2 0.00038 -0.00019 -0.00014
Ba3 0.00671 -0.00053 -0.11731
Ba4 -0.00046 0.00040 -0.00032
Ba5 -0.00145 -0.00012 -0.00019
Ba6 -0.00166 0.00004 0.01340
Ta1 -0.00125 0.00023 0.00493
Ta2 -0.00500 -0.00023 0.00275
Ta3 0.00076 0.00055 0.00061
Ta4 -0.00137 -0.00039 0.00036
Ta5 -0.00316 -0.00019 0.00200
Ta6 0.00111 -0.00042 0.00076
Ta7 0.00074 0.00071 0.00090
Ta8 0.00285 -0.00003 0.00035

Ba3 moved by 0.00096 0.00000 -0.01497
Ga1 -0.00065 -0.00026 0.00119
Ga2 -0.00088 0.00016 -0.00019
Ga3 -0.00020 -0.00010 -0.00027
Ga4 0.00065 0.00012 0.00175
Ga5 0.01237 -0.00006 -0.02082
Ga6 0.01066 0.00028 -0.01891
Ga7 -0.01409 -0.00061 -0.03025
Ga8 -0.00056 -0.00028 -0.00014
Ga9 0.00083 0.00007 -0.00044
Ga10 0.00098 0.00007 0.00223
Ga11 -0.00069 0.00086 -0.00163
Ga12 0.00099 -0.00002 0.00045
Ga13 -0.00054 0.00014 -0.01404
Ga14 -0.00117 -0.00048 -0.00139
Ga15 0.01180 -0.00021 -0.00436
Ga16 0.00049 0.00032 -0.00054
Ga17 0.00141 0.00025 0.00025
Ga18 0.00144 -0.00016 -0.00111
Ga19 -0.00021 0.00025 0.00039
Ga20 -0.00183 -0.00003 -0.00046
Ga21 -0.00537 0.00062 -0.00119
Ga22 -0.01604 0.00031 -0.00229
Ga23 0.00117 -0.00017 -0.00106
Ga24 0.00064 0.00001 0.00084
Ga25 -0.00030 -0.00029 -0.00074
Ga26 -0.00007 -0.00034 0.00045
Ba1 -0.00096 -0.00028 0.00012
Ba2 -0.00008 -0.00019 -0.00050
Ba3 -0.00592 -0.00054 0.11618
Ba4 -0.00004 0.00040 -0.00004
Ba5 -0.00130 -0.00012 -0.00017
Ba6 0.00012 0.00003 -0.01303
Ta1 -0.00168 0.00024 -0.00349
Ta2 0.00047 -0.00026 0.00065
Ta3 0.00019 0.00054 -0.00019
Ta4 -0.00169 -0.00037 -0.00212
Ta5 0.00509 -0.00021 -0.00537
Ta6 0.00101 -0.00041 0.00041
Ta7 0.00152 0.00072 0.00126
Ta8 0.00243 -0.00001 -0.00144

Ba4 moved by 0.01494 -0.00137 0.00001
Ga1 -0.00082 -0.00026 0.00155
Ga2 0.00899 -0.00056 0.00698
Ga3 0.00825 -0.00096 0.00957
Ga4 0.00059 0.00010 0.00153
Ga5 0.00003 -0.00007 0.00059
Ga6 0.00217 0.00030 -0.00137
Ga7 0.00091 -0.00060 -0.00066
Ga8 -0.00208 -0.00027 0.00009
Ga9 0.00330 -0.00002 0.00019
Ga10 -0.00028 0.00008 0.00093
Ga11 -0.00105 0.00085 -0.00237
Ga12 0.01095 -0.00084 -0.00575
Ga13 -0.00010 0.00017 0.00135
Ga14 -0.00128 -0.00047 -0.00146
Ga15 0.00099 -0.00016 -0.00242
Ga16 0.00073 0.00032 -0.00054
Ga17 0.00357 0.00033 -0.00028
Ga18 0.00462 -0.00015 -0.00872
Ga19 0.00270 0.00019 -0.00012
Ga20 -0.00230 -0.00001 -0.00041
Ga21 -0.00009 0.00062 -0.00100
Ga22 -0.00037 0.00033 0.00231
Ga23 0.00278 -0.00011 -0.00010
Ga24 -0.00025 0.00001 -0.00007
Ga25 0.00157 -0.00029 0.00874
Ga26 0.00806 -0.00119 -0.00906
Ba1 0.00693 -0.00038 0.00060
Ba2 -0.00089 -0.00044 -0.00096
Ba3 0.00148 -0.00056 -0.00064
Ba4 -0.06042 0.00409 0.00001
Ba5 -0.00226 -0.00019 0.00001
Ba6 0.00150 -0.00007 0.00042
Ta1 -0.00167 0.00023 0.00077
Ta2 -0.00325 -0.00024 0.00219
Ta3 0.00094 0.00055 0.00021
Ta4 -0.00122 -0.00035 -0.00115
Ta5 0.00141 -0.00022 -0.00187
Ta6 0.00225 -0.00043 0.00062
Ta7 0.00094 0.00070 0.00068
Ta8 0.00268 -0.00002 -0.00040

Ba4 moved by -0.01494 0.00137 -0.00001
Ga1 -0.00053 -0.00024 0.00120
Ga2 -0.00867 0.00082 -0.00720
Ga3 -0.00873 0.00082 -0.01052
Ga4 0.00084 0.00015 0.00178
Ga5 0.00031 -0.00005 0.00094
Ga6 0.00200 0.00022 -0.00083
Ga7 0.00073 -0.00061 -0.00024
Ga8 0.00063 -0.00029 -0.00045
Ga9 -0.00201 0.00018 -0.00105
Ga10 -0.00002 0.00006 0.00070
Ga11 -0.00085 0.00087 -0.00075
Ga12 -0.01057 0.00074 0.00683
Ga13 -0.00064 0.00009 0.00102
Ga14 -0.00084 -0.00048 -0.00129
Ga15 -0.00093 -0.00025 0.00102
Ga16 0.00039 0.00032 -0.00037
Ga17 -0.00060 0.00018 0.00097
Ga18 -0.00282 -0.00017 0.00938
Ga19 -0.00311 0.00030 0.00101
Ga20 -0.00069 -0.00006 -0.00091
Ga21 0.00038 0.00064 -0.00082
Ga22 -0.00288 0.00030 -0.00028
Ga23 -0.00078 -0.00023 -0.00209
Ga24 0.00004 0.00002 0.00008
Ga25 -0.00148 -0.00028 -0.00864
Ga26 -0.00866 0.00059 0.01014
Ba1 -0.00867 -0.00019 -0.00038
Ba2 0.00121 0.00006 0.00035
Ba3 0.00039 -0.00051 -0.00029
Ba4 0.06001 -0.00333 -0.00030
Ba5 -0.00046 -0.00005 -0.00037
Ba6 -0.00295 0.00014 -0.00006
Ta1 -0.00127 0.00024 0.00072
Ta2 -0.00118 -0.00025 0.00118
Ta3 -0.00001 0.00055 0.00020
Ta4 -0.00196 -0.00041 -0.00059
Ta5 0.00060 -0.00018 -0.00141
Ta6 -0.00014 -0.00039 0.00057
Ta7 0.00135 0.00073 0.00148
Ta8 0.00255 -0.00002 -0.00071

Ba4 moved by -0.00096 0.00000 0.01497
Ga1 -0.00053 -0.00024 0.00088
Ga2 0.00511 0.00016 0.00115
Ga3 0.00407 -0.00011 0.00351
Ga4 0.00050 0.00012 0.00236
Ga5 0.00023 -0.00006 0.00081
Ga6 0.00208 0.00025 -0.00098
Ga7 0.00079 -0.00060 -0.00036
Ga8 -0.00115 -0.00029 -0.00072
Ga9 0.00171 0.00008 0.00079
Ga10 -0.00022 0.00007 0.00090
Ga11 -0.00027 0.00087 -0.00037
Ga12 -0.00516 -0.00002 0.00154
Ga13 -0.00026 0.00013 0.00171
Ga14 -0.00148 -0.00048 -0.00105
Ga15 -0.00002 -0.00021 -0.00069
Ga16 0.00077 0.00032 -0.00018
Ga17 0.00086 0.00024 0.00052
Ga18 -0.00317 -0.00017 0.01206
Ga19 -0.00163 0.00025 0.00255
Ga20 -0.00040 -0.00003 -0.00080
Ga21 0.00016 0.00062 -0.00112
Ga22 -0.00206 0.00031 0.00155
Ga23 0.00114 -0.00017 -0.00080
Ga24 -0.00017 0.00001 0.00018
Ga25 0.00301 -0.00029 0.01395
Ga26 -0.00395 -0.00034 0.00372
Ba1 -0.00136 -0.00028 0.00051
Ba2 -0.00067 -0.00018 0.00979
Ba3 0.00086 -0.00053 -0.00059
Ba4 0.00359 0.00041 -0.05333
Ba5 -0.00132 -0.00011 -0.00092
Ba6 -0.00096 0.00004 0.00242
Ta1 -0.00105 0.00024 0.00097
Ta2 -0.00220 -0.00023 0.00155
Ta3 0.00023 0.00054 0.00097
Ta4 -0.00152 -0.00038 -0.00118
Ta5 0.00093 -0.00019 -0.00175
Ta6 0.00005 -0.00042 0.00018
Ta7 0.00064 0.00069 0.00091
Ta8 0.00281 -0.00002 -0.00062

Ba4 moved by 0.00096 0.00000 -0.01497
Ga1 -0.00082 -0.00026 0.00187
Ga2 -0.00495 0.00016 -0.00157
Ga3 -0.00442 -0.00010 -0.00421
Ga4 0.00093 0.00012 0.00095
Ga5 0.00012 -0.00006 0.00071
Ga6 0.00211 0.00027 -0.00122
Ga7 0.00084 -0.00061 -0.00053
Ga8 -0.00032 -0.00027 0.00036
Ga9 -0.00042 0.00008 -0.00166
Ga10 -0.00007 0.00007 0.00072
Ga11 -0.00162 0.00085 -0.00276
Ga12 0.00528 -0.00002 -0.00024
Ga13 -0.00047 0.00013 0.00067
Ga14 -0.00065 -0.00047 -0.00170
Ga15 0.00004 -0.00021 -0.00070
Ga16 0.00034 0.00032 -0.00073
Ga17 0.00215 0.00027 0.00013
Ga18 0.00522 -0.00016 -0.01154
Ga19 0.00124 0.00025 -0.00167
Ga20 -0.00260 -0.00004 -0.00051
Ga21 0.00013 0.00064 -0.00069
Ga22 -0.00126 0.00031 0.00048
Ga23 0.00087 -0.00017 -0.00134
Ga24 -0.00004 0.00001 -0.00017
Ga25 -0.00263 -0.00028 -0.01356
Ga26 0.00354 -0.00034 -0.00290
Ba1 -0.00021 -0.00028 -0.00028
Ba2 0.00101 -0.00020 -0.01041
Ba3 0.00097 -0.00054 -0.00034
Ba4 -0.00453 0.00039 0.05286
Ba5 -0.00142 -0.00013 0.00057
Ba6 -0.00054 0.00003 -0.00207
Ta1 -0.00187 0.00024 0.00053
Ta2 -0.00223 -0.00025 0.00182
Ta3 0.00070 0.00056 -0.00057
Ta4 -0.00165 -0.00038 -0.00056
Ta5 0.00108 -0.00021 -0.00152
Ta6 0.00207 -0.00040 0.00100
Ta7 0.00165 0.00073 0.00125
Ta8 0.00244 -0.00002 -0.00048

Ba5 moved by 0.01494 -0.00137 0.00001
Ga1 0.00051 -0.00023 0.00104
Ga2 -0.00008 0.00016 -0.00036
Ga3 0.00066 -0.00014 0.00106
Ga4 -0.00220 -0.00059 0.00154
Ga5 0.00007 -0.00007 0.00070
Ga6 0.00209 0.00027 -0.00115
Ga7 0.00107 -0.00062 -0.00031
Ga8 0.00203 -0.00036 -0.00004
Ga9 -0.00094 0.00016 -0.00040
Ga10 -0.00027 0.00006 0.00037
Ga11 -0.00145 -0.00020 -0.00646
Ga12 -0.00008 -0.00002 0.00076
Ga13 -0.00042 0.00013 0.00124
Ga14 0.01274 -0.00137 -0.00526
Ga15 -0.00016 -0.00021 -0.00053
Ga16 -0.00120 0.00031 -0.00044
Ga17 0.01366 -0.00044 -0.00686
Ga18 0.00095 -0.00016 0.00034
Ga19 -0.00274 0.00043 0.00103
Ga20 0.00588 -0.00086 0.00509
Ga21 0.00005 0.00063 -0.00084
Ga22 -0.00175 0.00031 0.00090
Ga23 0.01096 -0.00090 0.00822
Ga24 -0.00167 0.00004 -0.00017
Ga25 0.00024 -0.00028 0.00008
Ga26 0.00135 -0.00045 -0.00130
Ba1 0.00209 -0.00048 -0.00015
Ba2 0.00063 -0.00021 -0.00033
Ba3 0.00111 -0.00054 -0.00053
Ba4 -0.00116 0.00034 -0.00020
Ba5 -0.05562 0.00552 0.00155
Ba6 -0.00093 0.00003 0.00020
Ta1 -0.00090 0.00026 0.00094
Ta2 -0.00182 -0.00020 0.00193
Ta3 0.00976 0.00027 0.00337
Ta4 -0.00104 -0.00035 -0.00131
Ta5 0.00085 -0.00024 -0.00223
Ta6 0.00243 -0.00064 -0.00047
Ta7 0.00344 0.00068 0.00080
Ta8 0.00187 -0.00002 -0.00182

Ba5 moved by -0.01494 0.00137 -0.00001
Ga1 -0.00190 -0.00027 0.00175
Ga2 0.00018 0.00016 -0.00001
Ga3 -0.00094 -0.00007 -0.00170
Ga4 0.00363 0.00085 0.00169
Ga5 0.00028 -0.00005 0.00083
Ga6 0.00209 0.00025 -0.00104
Ga7 0.00056 -0.00060 -0.00059
Ga8 -0.00353 -0.00020 -0.00031
Ga9 0.00233 -0.00001 -0.00041
Ga10 0.00000 0.00008 0.00126
Ga11 -0.00049 0.00192 0.00341
Ga12 0.00015 -0.00002 0.00047
Ga13 -0.00030 0.00013 0.00114
Ga14 -0.01522 0.00049 0.00268
Ga15 0.00016 -0.00021 -0.00083
Ga16 0.00231 0.00034 -0.00050
Ga17 -0.01027 0.00089 0.00736
Ga18 0.00073 -0.00016 0.00054
Ga19 0.00244 0.00006 -0.00018
Ga20 -0.00917 0.00086 -0.00661
Ga21 0.00025 0.00062 -0.00097
Ga22 -0.00157 0.00032 0.00109
Ga23 -0.00867 0.00051 -0.01017
Ga24 0.00149 -0.00002 0.00016
Ga25 -0.00019 -0.00029 -0.00013
Ga26 -0.00167 -0.00022 0.00207
Ba1 -0.00366 -0.00009 0.00039
Ba2 -0.00029 -0.00017 -0.00029
Ba3 0.00076 -0.00053 -0.00040
Ba4 0.00064 0.00046 -0.00018
Ba5 0.05358 -0.00580 -0.00190
Ba6 -0.00055 0.00004 0.00016
Ta1 -0.00202 0.00021 0.00054
Ta2 -0.00264 -0.00028 0.00140
Ta3 -0.00920 0.00083 -0.00297
Ta4 -0.00212 -0.00040 -0.00042
Ta5 0.00114 -0.00016 -0.00105
Ta6 -0.00038 -0.00018 0.00160
Ta7 -0.00125 0.00075 0.00143
Ta8 0.00332 -0.00002 0.00071

Ba5 moved by -0.00096 0.00000 0.01497
Ga1 -0.00248 -0.00025 0.00542
Ga2 0.00015 0.00016 -0.00015
Ga3 0.00035 -0.00010 0.00032
Ga4 -0.00092 0.00012 0.01912
Ga5 0.00034 -0.00006 0.00065
Ga6 0.00201 0.00027 -0.00101
Ga7 0.00114 -0.00061 -0.00069
Ga8 0.00020 -0.00028 -0.00228
Ga9 -0.00081 0.00008 -0.00004
Ga10 -0.00039 0.00008 0.00096
Ga11 -0.00100 0.00086 0.01505
Ga12 0.00004 -0.00002 0.00065
Ga13 -0.00040 0.00012 0.00122
Ga14 -0.00995 -0.00048 -0.00190
Ga15 -0.00010 -0.00022 -0.00077
Ga16 0.00099 0.00033 -0.00082
Ga17 -0.00580 0.00026 0.00181
Ga18 0.00056 -0.00016 0.00036
Ga19 0.00042 0.00025 0.00064
Ga20 0.00166 -0.00003 0.00177
Ga21 0.00002 0.00063 -0.00099
Ga22 -0.00164 0.00032 0.00108
Ga23 0.00900 -0.00018 0.00091
Ga24 0.00005 0.00001 -0.00035
Ga25 -0.00028 -0.00029 0.00001
Ga26 -0.00139 -0.00034 0.00077
Ba1 -0.00101 -0.00029 0.00728
Ba2 0.00057 -0.00019 0.00015
Ba3 0.00096 -0.00054 -0.00047
Ba4 0.00000 0.00040 -0.00091
Ba5 0.00389 -0.00012 -0.05669
Ba6 -0.00089 0.00004 0.00015
Ta1 -0.00145 0.00023 0.00078
Ta2 -0.00261 -0.00025 0.00204
Ta3 0.00077 0.00055 0.00108
Ta4 -0.00047 -0.00039 -0.00019
Ta5 0.00118 -0.00020 -0.00182
Ta6 0.00373 -0.00041 0.00449
Ta7 0.00081 0.00073 0.00281
Ta8 0.00276 -0.00002 -0.00041

Ba5 moved by 0.00096 0.00000 -0.01497
Ga1 0.00112 -0.00025 -0.00264
Ga2 -0.00005 0.00016 -0.00022
Ga3 -0.00064 -0.00011 -0.00100
Ga4 0.00224 0.00013 -0.01536
Ga5 0.00000 -0.00006 0.00088
Ga6 0.00218 0.00025 -0.00119
Ga7 0.00049 -0.00061 -0.00021
Ga8 -0.00163 -0.00028 0.00185
Ga9 0.00218 0.00008 -0.00076
Ga10 0.00011 0.00007 0.00066
Ga11 -0.00092 0.00086 -0.01875
Ga12 0.00004 -0.00002 0.00058
Ga13 -0.00032 0.00014 0.00116
Ga14 0.00780 -0.00047 -0.00092
Ga15 0.00010 -0.00020 -0.00059
Ga16 0.00017 0.00032 -0.00007
Ga17 0.00889 0.00025 -0.00111
Ga18 0.00113 -0.00017 0.00052
Ga19 -0.00072 0.00024 0.00018
Ga20 -0.00472 -0.00004 -0.00308
Ga21 0.00027 0.00062 -0.00082
Ga22 -0.00167 0.00031 0.00092
Ga23 -0.00688 -0.00016 -0.00309
Ga24 -0.00025 0.00002 0.00035
Ga25 0.00033 -0.00029 -0.00006
Ga26 0.00109 -0.00033 0.00006
Ba1 -0.00055 -0.00028 -0.00702
Ba2 -0.00024 -0.00019 -0.00077
Ba3 0.00091 -0.00053 -0.00046
Ba4 -0.00050 0.00040 0.00055
Ba5 -0.00666 -0.00012 0.05649
Ba6 -0.00059 0.00003 0.00021
Ta1 -0.00146 0.00024 0.00070
Ta2 -0.00184 -0.00024 0.00131
Ta3 0.00027 0.00055 -0.00068
Ta4 -0.00270 -0.00037 -0.00154
Ta5 0.00081 -0.00020 -0.00145
Ta6 -0.00167 -0.00042 -0.00331
Ta7 0.00143 0.00070 -0.00062
Ta8 0.00247 -0.00002 -0.00070

Ba6 moved by 0.01494 -0.00137 0.00001
Ga1 -0.00046 -0.00026 0.00137
Ga2 0.00480 0.00016 0.00932
Ga3 -0.00041 -0.00010 -0.00031
Ga4 0.00074 0.00011 0.00163
Ga5 0.00132 0.00006 0.00020
Ga6 0.01571 -0.00114 0.00920
Ga7 0.00364 -0.00035 -0.00186
Ga8 -0.00082 -0.00027 -0.00010
Ga9 0.00091 0.00007 -0.00042
Ga10 0.00058 0.00006 0.00112
Ga11 -0.00112 0.00087 -0.00136
Ga12 0.00641 0.00007 -0.01045
Ga13 0.01834 -0.00243 -0.01270
Ga14 -0.00090 -0.00049 -0.00141
Ga15 -0.00273 -0.00088 -0.00243
Ga16 0.00064 0.00032 -0.00052
Ga17 0.00138 0.00025 0.00024
Ga18 0.01219 -0.00120 -0.00450
Ga19 -0.00014 0.00025 0.00034
Ga20 -0.00119 -0.00003 -0.00055
Ga21 0.00003 0.00057 -0.00126
Ga22 -0.00392 -0.00031 -0.00022
Ga23 0.00089 -0.00018 -0.00104
Ga24 -0.00016 -0.00001 0.00007
Ga25 0.00934 -0.00109 0.00547
Ga26 0.00001 -0.00033 0.00033
Ba1 -0.00094 -0.00028 0.00009
Ba2 0.00530 -0.00031 0.00018
Ba3 0.00257 -0.00069 -0.00125
Ba4 0.00197 0.00030 -0.00025
Ba5 -0.00156 -0.00013 -0.00034
Ba6 -0.07400 0.00732 0.00638
Ta1 0.00104 0.00010 -0.00113
Ta2 -0.00286 -0.00022 0.00331
Ta3 -0.00003 0.00051 0.00003
Ta4 0.00045 -0.00039 -0.00161
Ta5 0.00025 -0.00026 0.00213
Ta6 0.00122 -0.00040 0.00040
Ta7 -0.00073 0.00072 0.00168
Ta8 0.00222 0.00001 0.00020

Ba6 moved by -0.01494 0.00137 -0.00001
Ga1 -0.00090 -0.00025 0.00138
Ga2 -0.00474 0.00015 -0.00988
Ga3 0.00012 -0.00011 -0.00037
Ga4 0.00069 0.00014 0.00168
Ga5 -0.00082 -0.00018 0.00136
Ga6 -0.01125 0.00157 -0.01113
Ga7 -0.00177 -0.00087 0.00088
Ga8 -0.00065 -0.00029 -0.00026
Ga9 0.00046 0.00008 -0.00040
Ga10 -0.00088 0.00009 0.00050
Ga11 -0.00077 0.00085 -0.00175
Ga12 -0.00646 -0.00011 0.01194
Ga13 -0.01874 0.00254 0.01471
Ga14 -0.00122 -0.00046 -0.00134
Ga15 0.00273 0.00047 0.00118
Ga16 0.00047 0.00033 -0.00039
Ga17 0.00167 0.00026 0.00038
Ga18 -0.01075 0.00095 0.00561
Ga19 -0.00016 0.00025 0.00048
Ga20 -0.00180 -0.00004 -0.00077
Ga21 0.00025 0.00069 -0.00056
Ga22 0.00063 0.00095 0.00208
Ga23 0.00117 -0.00017 -0.00109
Ga24 -0.00004 0.00003 -0.00007
Ga25 -0.00944 0.00058 -0.00571
Ga26 -0.00033 -0.00034 0.00049
Ba1 -0.00067 -0.00029 0.00015
Ba2 -0.00512 -0.00008 -0.00082
Ba3 -0.00071 -0.00037 0.00030
Ba4 -0.00248 0.00050 -0.00011
Ba5 -0.00119 -0.00011 -0.00002
Ba6 0.07219 -0.00713 -0.00598
Ta1 -0.00391 0.00036 0.00259
Ta2 -0.00153 -0.00027 0.00007
Ta3 0.00095 0.00058 0.00036
Ta4 -0.00359 -0.00037 -0.00013
Ta5 0.00165 -0.00014 -0.00535
Ta6 0.00090 -0.00042 0.00078
Ta7 0.00302 0.00070 0.00050
Ta8 0.00302 -0.00004 -0.00129

Ba6 moved by -0.00096 0.00000 0.01497
Ga1 -0.00082 -0.00024 0.00137
Ga2 0.00357 0.00016 0.01349
Ga3 0.00009 -0.00011 -0.00027
Ga4 0.00071 0.00012 0.00175
Ga5 0.00064 -0.00007 0.00112
Ga6 0.01406 0.00026 0.00090
Ga7 0.00095 -0.00062 0.00056
Ga8 -0.00062 -0.00029 -0.00026
Ga9 0.00071 0.00007 -0.00052
Ga10 0.00006 0.00008 0.00101
Ga11 -0.00094 0.00086 -0.00167
Ga12 -0.00816 -0.00002 0.01624
Ga13 -0.01601 0.00014 0.00505
Ga14 -0.00107 -0.00048 -0.00139
Ga15 0.00196 -0.00021 0.01477
Ga16 0.00063 0.00032 -0.00046
Ga17 0.00148 0.00023 0.00020
Ga18 -0.00304 -0.00017 0.00107
Ga19 -0.00014 0.00025 0.00039
Ga20 -0.00157 -0.00003 -0.00066
Ga21 -0.00028 0.00062 -0.00043
Ga22 -0.00601 0.00032 0.01816
Ga23 0.00103 -0.00016 -0.00109
Ga24 -0.00015 0.00001 -0.00020
Ga25 0.00394 -0.00029 0.00098
Ga26 -0.00023 -0.00034 0.00051
Ba1 -0.00092 -0.00028 0.00022
Ba2 -0.00032 -0.00019 -0.00019
Ba3 0.00026 -0.00053 0.01277
Ba4 -0.00016 0.00041 0.00208
Ba5 -0.00134 -0.00011 -0.00020
Ba6 0.01041 0.00004 -0.08690
Ta1 -0.00054 0.00025 0.00148
Ta2 -0.00195 -0.00024 0.00214
Ta3 0.00062 0.00054 0.00028
Ta4 -0.00237 -0.00038 -0.00092
Ta5 0.00059 -0.00021 -0.00257
Ta6 0.00132 -0.00040 0.00060
Ta7 0.00090 0.00070 0.00122
Ta8 0.00271 -0.00002 -0.00064

Ba6 moved by 0.00096 0.00000 -0.01497
Ga1 -0.00054 -0.00026 0.00139
Ga2 -0.00374 0.00016 -0.01431
Ga3 -0.00038 -0.00010 -0.00043
Ga4 0.00072 0.00012 0.00156
Ga5 -0.00025 -0.00005 0.00042
Ga6 -0.00973 0.00026 -0.00318
Ga7 0.00072 -0.00060 -0.00151
Ga8 -0.00086 -0.00027 -0.00009
Ga9 0.00065 0.00008 -0.00030
Ga10 -0.00037 0.00007 0.00061
Ga11 -0.00095 0.00086 -0.00144
Ga12 0.00783 -0.00002 -0.01461
Ga13 0.01545 0.00012 -0.00260
Ga14 -0.00105 -0.00047 -0.00136
Ga15 -0.00205 -0.00021 -0.01661
Ga16 0.00048 0.00032 -0.00045
Ga17 0.00157 0.00027 0.00042
Ga18 0.00473 -0.00016 -0.00021
Ga19 -0.00016 0.00024 0.00043
Ga20 -0.00142 -0.00004 -0.00065
Ga21 0.00059 0.00063 -0.00139
Ga22 0.00249 0.00031 -0.01565
Ga23 0.00104 -0.00018 -0.00103
Ga24 -0.00006 0.00001 0.00020
Ga25 -0.00381 -0.00028 -0.00099
Ga26 -0.00010 -0.00033 0.00032
Ba1 -0.00068 -0.00029 0.00002
Ba2 0.00067 -0.00020 -0.00043
Ba3 0.00165 -0.00054 -0.01368
Ba4 -0.00035 0.00039 -0.00246
Ba5 -0.00141 -0.00013 -0.00016
Ba6 -0.01149 0.00003 0.08730
Ta1 -0.00238 0.00023 0.00003
Ta2 -0.00248 -0.00025 0.00122
Ta3 0.00033 0.00056 0.00011
Ta4 -0.00084 -0.00038 -0.00081
Ta5 0.00142 -0.00019 -0.00072
Ta6 0.00081 -0.00043 0.00058
Ta7 0.00140 0.00072 0.00094
Ta8 0.00255 -0.00002 -0.00048

Ta1 moved by 0.01494 -0.00137 0.00001
Ga1 -0.00069 -0.00028 0.00511
Ga2 0.00077 0.00018 0.00091
Ga3 -0.00029 -0.00011 0.00032
Ga4 0.00071 0.00014 0.00216
Ga5 0.00701 -0.00594 0.00961
Ga6 0.02024 0.00040 -0.00237
Ga7 0.00049 -0.00025 -0.00042
Ga8 -0.00056 -0.00032 0.00022
Ga9 0.00087 0.00008 -0.00077
Ga10 0.03315 -0.00617 0.01339
Ga11 -0.00122 0.00085 -0.00143
Ga12 0.00114 -0.00008 0.00074
Ga13 -0.00118 -0.00006 0.00003
Ga14 -0.00285 -0.00060 -0.00157
Ga15 -0.00023 -0.00020 0.00000
Ga16 0.00289 0.00061 -0.00142
Ga17 0.00134 0.00022 0.00033
Ga18 0.00195 -0.00015 0.00006
Ga19 0.00019 0.00024 0.00064
Ga20 -0.00317 0.00003 -0.00275
Ga21 0.00775 0.00025 -0.00819
Ga22 0.00054 0.00026 0.00351
Ga23 0.00145 -0.00015 -0.00136
Ga24 -0.00019 0.00003 -0.00354
Ga25 -0.00112 -0.00031 -0.00092
Ga26 -0.00034 -0.00033 -0.00002
Ba1 -0.00083 -0.00030 -0.00014
Ba2 0.00034 -0.00020 -0.00005
Ba3 0.00456 -0.00074 0.00002
Ba4 -0.00045 0.00041 0.00021
Ba5 -0.00081 -0.00010 -0.00013
Ba6 0.00172 -0.00011 0.00127
Ta1 -0.15084 0.01631 -0.00027
Ta2 -0.00297 -0.00098 -0.00587
Ta3 -0.00257 0.00041 0.00414
Ta4 0.01013 -0.00276 -0.00794
Ta5 0.00876 -0.00042 -0.00024
Ta6 0.01722 -0.00074 0.00129
Ta7 0.03999 0.00088 -0.01056
Ta8 0.00710 0.00000 0.00599

Ta1 moved by -0.01494 0.00137 -0.00001
Ga1 -0.00061 -0.00023 -0.00230
Ga2 -0.00067 0.00014 -0.00129
Ga3 -0.00002 -0.00010 -0.00102
Ga4 0.00072 0.00011 0.00112
Ga5 -0.00674 0.00612 -0.00871
Ga6 -0.01739 0.00012 -0.00038
Ga7 0.00116 -0.00097 -0.00058
Ga8 -0.00095 -0.00024 -0.00059
Ga9 0.00049 0.00008 -0.00005
Ga10 -0.03277 0.00585 -0.01151
Ga11 -0.00069 0.00087 -0.00167
Ga12 -0.00106 0.00005 0.00049
Ga13 0.00041 0.00033 0.00216
Ga14 0.00073 -0.00035 -0.00129
Ga15 0.00026 -0.00021 -0.00138
Ga16 -0.00160 0.00005 0.00035
Ga17 0.00173 0.00029 0.00030
Ga18 -0.00028 -0.00018 0.00081
Ga19 -0.00049 0.00025 0.00020
Ga20 0.00020 -0.00009 0.00150
Ga21 -0.00731 0.00098 0.00652
Ga22 -0.00399 0.00036 -0.00152
Ga23 0.00064 -0.00019 -0.00075
Ga24 0.00014 -0.00001 0.00346
Ga25 0.00115 -0.00027 0.00086
Ga26 0.00003 -0.00034 0.00085
Ba1 -0.00076 -0.00027 0.00038
Ba2 -0.00004 -0.00018 -0.00059
Ba3 -0.00306 -0.00030 -0.00090
Ba4 -0.00006 0.00039 -0.00058
Ba5 -0.00193 -0.00014 -0.00021
Ba6 -0.00323 0.00018 -0.00088
Ta1 0.14614 -0.01563 0.00265
Ta2 -0.00172 0.00048 0.00946
Ta3 0.00361 0.00067 -0.00370
Ta4 -0.01335 0.00194 0.00631
Ta5 -0.00721 0.00003 -0.00239
Ta6 -0.01471 -0.00011 0.00007
Ta7 -0.03492 0.00058 0.01176
Ta8 -0.00187 -0.00005 -0.00694

Ta1 moved by -0.00096 0.00000 0.01497
Ga1 -0.00186 -0.00023 0.00216
Ga2 -0.00008 0.00017 -0.00028
Ga3 0.00015 -0.00011 -0.00038
Ga4 0.00079 0.00013 0.00196
Ga5 0.01349 -0.00006 0.02240
Ga6 0.00386 0.00024 0.00344
Ga7 0.00485 -0.00063 0.00476
Ga8 -0.00204 -0.00029 -0.00139
Ga9 0.00063 0.00008 -0.00011
Ga10 0.00700 0.00007 -0.00113
Ga11 -0.00120 0.00086 -0.00167
Ga12 -0.00007 -0.00002 0.00065
Ga13 0.00376 0.00013 0.00776
Ga14 -0.00135 -0.00048 -0.00166
Ga15 -0.00133 -0.00022 -0.00092
Ga16 0.00063 0.00032 0.00164
Ga17 0.00151 0.00025 0.00024
Ga18 0.00047 -0.00016 0.00050
Ga19 -0.00048 0.00025 0.00020
Ga20 -0.00107 -0.00003 -0.00129
Ga21 -0.02406 0.00065 0.07508
Ga22 0.00007 0.00031 0.00075
Ga23 0.00052 -0.00017 -0.00150
Ga24 -0.00147 0.00000 0.00090
Ga25 0.00012 -0.00028 0.00019
Ga26 -0.00034 -0.00034 0.00030
Ba1 -0.00048 -0.00030 0.00029
Ba2 0.00017 -0.00019 -0.00017
Ba3 0.00029 -0.00053 0.00377
Ba4 -0.00024 0.00039 0.00000
Ba5 -0.00120 -0.00010 -0.00011
Ba6 -0.00279 0.00006 0.00069
Ta1 0.00740 0.00023 -0.18601
Ta2 -0.00916 -0.00025 -0.00311
Ta3 -0.00277 0.00055 -0.00045
Ta4 -0.01225 -0.00041 0.02352
Ta5 0.00370 -0.00016 0.03241
Ta6 0.00343 -0.00041 0.00055
Ta7 -0.00055 0.00072 0.00890
Ta8 0.01196 -0.00002 0.00709

Ta1 moved by 0.00096 0.00000 -0.01497
Ga1 0.00049 -0.00027 0.00064
Ga2 0.00021 0.00015 -0.00007
Ga3 -0.00040 -0.00010 -0.00031
Ga4 0.00063 0.00012 0.00130
Ga5 -0.01371 -0.00006 -0.02088
Ga6 0.00065 0.00029 -0.00545
Ga7 -0.00348 -0.00059 -0.00584
Ga8 0.00051 -0.00027 0.00099
Ga9 0.00072 0.00007 -0.00070
Ga10 -0.00737 0.00007 0.00266
Ga11 -0.00075 0.00086 -0.00144
Ga12 0.00018 -0.00002 0.00054
Ga13 -0.00431 0.00013 -0.00541
Ga14 -0.00077 -0.00047 -0.00110
Ga15 0.00135 -0.00020 -0.00043
Ga16 0.00064 0.00032 -0.00259
Ga17 0.00157 0.00026 0.00040
Ga18 0.00122 -0.00017 0.00036
Ga19 0.00016 0.00025 0.00062
Ga20 -0.00190 -0.00004 0.00000
Ga21 0.02322 0.00060 -0.07230
Ga22 -0.00338 0.00031 0.00128
Ga23 0.00154 -0.00017 -0.00062
Ga24 0.00132 0.00002 -0.00096
Ga25 -0.00008 -0.00029 -0.00022
Ga26 0.00001 -0.00033 0.00052
Ba1 -0.00111 -0.00027 -0.00007
Ba2 0.00016 -0.00020 -0.00044
Ba3 0.00140 -0.00054 -0.00455
Ba4 -0.00032 0.00041 -0.00039
Ba5 -0.00154 -0.00014 -0.00022
Ba6 0.00125 0.00002 -0.00038
Ta1 -0.00904 0.00025 0.18763
Ta2 0.00436 -0.00024 0.00681
Ta3 0.00392 0.00054 0.00087
Ta4 0.00931 -0.00034 -0.02563
Ta5 -0.00222 -0.00024 -0.03973
Ta6 -0.00115 -0.00041 0.00071
Ta7 0.00363 0.00070 -0.00716
Ta8 -0.00691 -0.00002 -0.00843

Ta2 moved by 0.01494 -0.00137 0.00001
Ga1 0.00114 -0.00025 0.00173
Ga2 0.00110 0.00016 0.00047
Ga3 0.00133 -0.00013 -0.00001
Ga4 0.00064 0.00016 0.00262
Ga5 -0.00167 -0.00001 0.00243
Ga6 0.00313 0.00030 -0.00055
Ga7 0.04101 -0.00029 -0.01079
Ga8 -0.00073 -0.00027 0.00001
Ga9 -0.00006 0.00010 -0.00005
Ga10 0.00532 0.00014 -0.02167
Ga11 -0.00014 0.00085 -0.00251
Ga12 0.00111 -0.00002 0.00016
Ga13 0.00131 0.00020 -0.00303
Ga14 -0.00006 -0.00041 0.00176
Ga15 0.00130 -0.00032 -0.00255
Ga16 0.00009 0.00046 0.00431
Ga17 0.00123 0.00024 0.00054
Ga18 0.00033 -0.00015 -0.00077
Ga19 -0.00047 0.00027 0.00009
Ga20 0.00146 -0.00014 -0.00240
Ga21 0.02126 -0.00453 0.00651
Ga22 -0.00156 0.00030 0.00025
Ga23 0.00072 -0.00018 -0.00159
Ga24 0.00940 -0.00463 0.01537
Ga25 -0.00074 -0.00028 0.00116
Ga26 -0.00036 -0.00036 0.00001
Ba1 -0.00164 -0.00027 -0.00042
Ba2 0.00107 -0.00020 -0.00013
Ba3 0.00051 -0.00052 -0.00327
Ba4 -0.00131 0.00038 -0.00023
Ba5 -0.00092 -0.00009 -0.00056
Ba6 -0.00146 0.00003 0.00039
Ta1 -0.00205 -0.00048 -0.00601
Ta2 -0.18435 0.01654 0.02652
Ta3 0.03290 0.00121 0.00233
Ta4 0.00664 -0.00185 0.01317
Ta5 0.01453 -0.00107 -0.00625
Ta6 0.00518 -0.00197 -0.00214
Ta7 0.00850 0.00104 -0.00872
Ta8 0.03631 -0.00396 -0.00620

Ta2 moved by -0.01494 0.00137 -0.00001
Ga1 -0.00252 -0.00025 0.00123
Ga2 -0.00097 0.00016 -0.00084
Ga3 -0.00168 -0.00008 -0.00065
Ga4 0.00080 0.00009 0.00070
Ga5 0.00198 -0.00012 -0.00086
Ga6 0.00107 0.00022 -0.00172
Ga7 -0.04154 -0.00098 0.01101
Ga8 -0.00088 -0.00029 -0.00045
Ga9 0.00141 0.00005 -0.00078
Ga10 -0.00580 0.00000 0.02274
Ga11 -0.00181 0.00086 -0.00049
Ga12 -0.00097 -0.00002 0.00106
Ga13 -0.00209 0.00007 0.00544
Ga14 -0.00215 -0.00053 -0.00445
Ga15 -0.00131 -0.00010 0.00118
Ga16 0.00107 0.00019 -0.00513
Ga17 0.00181 0.00027 0.00007
Ga18 0.00131 -0.00017 0.00162
Ga19 0.00015 0.00022 0.00072
Ga20 -0.00429 0.00008 0.00088
Ga21 -0.02160 0.00626 -0.00872
Ga22 -0.00175 0.00033 0.00177
Ga23 0.00140 -0.00017 -0.00057
Ga24 -0.00963 0.00442 -0.01544
Ga25 0.00079 -0.00029 -0.00118
Ga26 0.00010 -0.00031 0.00082
Ba1 0.00007 -0.00029 0.00063
Ba2 -0.00073 -0.00019 -0.00051
Ba3 0.00096 -0.00054 0.00222
Ba4 0.00076 0.00041 -0.00013
Ba5 -0.00175 -0.00015 0.00015
Ba6 -0.00013 0.00005 -0.00005
Ta1 -0.00080 0.00100 0.00757
Ta2 0.18045 -0.01698 -0.02421
Ta3 -0.02984 -0.00016 -0.00118
Ta4 -0.00983 0.00114 -0.01505
Ta5 -0.01299 0.00067 0.00380
Ta6 -0.00283 0.00110 0.00323
Ta7 -0.00610 0.00040 0.01105
Ta8 -0.03015 0.00365 0.00449

Ta2 moved by -0.00096 0.00000 0.01497
Ga1 -0.00294 -0.00023 0.00349
Ga2 -0.00027 0.00017 -0.00012
Ga3 -0.00010 -0.00010 -0.00010
Ga4 0.00134 0.00011 0.00221
Ga5 -0.00199 -0.00006 0.00493
Ga6 -0.00003 0.00025 -0.00303
Ga7 -0.01417 -0.00061 0.00285
Ga8 -0.00025 -0.00027 -0.00101
Ga9 0.00069 0.00008 -0.00029
Ga10 -0.01699 0.00007 0.07037
Ga11 -0.00025 0.00087 -0.00376
Ga12 -0.00049 -0.00001 0.00117
Ga13 -0.00009 0.00014 0.00113
Ga14 -0.00158 -0.00046 -0.00093
Ga15 -0.00042 -0.00022 -0.00098
Ga16 -0.00166 0.00032 -0.00025
Ga17 0.00112 0.00024 0.00064
Ga18 0.00174 -0.00017 0.00131
Ga19 -0.00001 0.00025 0.00055
Ga20 -0.00324 -0.00005 -0.00227
Ga21 0.00261 0.00063 -0.00196
Ga22 -0.00132 0.00031 0.00120
Ga23 0.00086 -0.00016 -0.00071
Ga24 0.01453 0.00002 0.01801
Ga25 -0.00063 -0.00029 -0.00084
Ga26 -0.00064 -0.00033 0.00008
Ba1 -0.00009 -0.00028 -0.00021
Ba2 -0.00026 -0.00018 -0.00028
Ba3 0.00301 -0.00052 0.00081
Ba4 0.00029 0.00038 -0.00028
Ba5 -0.00114 -0.00013 0.00022
Ba6 0.00091 0.00004 0.00072
Ta1 -0.00913 0.00025 -0.00443
Ta2 0.03387 -0.00021 -0.18656
Ta3 0.01537 0.00053 0.00649
Ta4 -0.00771 -0.00034 0.05056
Ta5 0.00132 -0.00022 0.00126
Ta6 -0.00046 -0.00042 0.00111
Ta7 0.00422 0.00066 0.01695
Ta8 -0.01602 -0.00002 0.02196

Ta2 moved by 0.00096 0.00000 -0.01497
Ga1 0.00162 -0.00027 -0.00071
Ga2 0.00041 0.00015 -0.00022
Ga3 -0.00021 -0.00011 -0.00057
Ga4 0.00008 0.00014 0.00105
Ga5 0.00213 -0.00006 -0.00323
Ga6 0.00418 0.00027 0.00085
Ga7 0.01535 -0.00060 -0.00369
Ga8 -0.00126 -0.00028 0.00060
Ga9 0.00068 0.00008 -0.00055
Ga10 0.01785 0.00007 -0.07297
Ga11 -0.00170 0.00084 0.00072
Ga12 0.00061 -0.00002 0.00004
Ga13 -0.00059 0.00012 0.00125
Ga14 -0.00051 -0.00049 -0.00182
Ga15 0.00041 -0.00020 -0.00043
Ga16 0.00284 0.00032 -0.00062
Ga17 0.00195 0.00027 -0.00002
Ga18 -0.00008 -0.00016 -0.00047
Ga19 -0.00030 0.00024 0.00028
Ga20 0.00041 -0.00002 0.00090
Ga21 -0.00198 0.00062 0.00007
Ga22 -0.00197 0.00032 0.00080
Ga23 0.00123 -0.00018 -0.00142
Ga24 -0.01407 0.00001 -0.01761
Ga25 0.00068 -0.00028 0.00084
Ga26 0.00035 -0.00034 0.00075
Ba1 -0.00152 -0.00028 0.00046
Ba2 0.00061 -0.00020 -0.00035
Ba3 -0.00133 -0.00054 -0.00193
Ba4 -0.00085 0.00042 -0.00008
Ba5 -0.00161 -0.00011 -0.00059
Ba6 -0.00243 0.00003 -0.00038
Ta1 0.00614 0.00022 0.00562
Ta2 -0.04069 -0.00027 0.19062
Ta3 -0.01391 0.00056 -0.00564
Ta4 0.00463 -0.00042 -0.04940
Ta5 0.00049 -0.00018 -0.00407
Ta6 0.00220 -0.00040 0.00027
Ta7 -0.00157 0.00077 -0.01453
Ta8 0.02172 -0.00002 -0.02382

Ta3 moved by 0.01494 -0.00137 0.00001
Ga1 -0.00089 -0.00011 -0.00065
Ga2 0.00010 0.00017 -0.00019
Ga3 0.00054 -0.00006 -0.00134
Ga4 0.00032 0.00017 0.00119
Ga5 -0.00208 -0.00007 0.00130
Ga6 0.00135 0.00032 -0.00053
Ga7 0.00123 -0.00051 -0.00422
Ga8 0.00181 -0.00046 -0.00214
Ga9 0.00105 0.00004 -0.00018
Ga10 -0.00310 0.00019 0.00435
Ga11 0.00079 0.00073 -0.00276
Ga12 -0.00011 -0.00003 0.00080
Ga13 0.00017 0.00011 0.00021
Ga14 0.01096 -0.00251 0.00519
Ga15 -0.00095 -0.00018 -0.00087
Ga16 0.00101 0.00081 0.00154
Ga17 0.00219 0.00027 0.00126
Ga18 0.00114 -0.00015 0.00128
Ga19 0.00059 0.00027 0.00037
Ga20 0.01377 -0.00354 -0.01281
Ga21 -0.00187 0.00058 -0.00169
Ga22 -0.00132 0.00028 0.00146
Ga23 0.00078 -0.00021 -0.00082
Ga24 0.03584 -0.00545 -0.00445
Ga25 -0.00003 -0.00030 -0.00094
Ga26 -0.00118 -0.00035 0.00099
Ba1 -0.00093 -0.00034 -0.00001
Ba2 -0.00063 -0.00020 -0.00018
Ba3 0.00180 -0.00056 -0.00014
Ba4 0.00023 0.00042 -0.00040
Ba5 0.00830 -0.00039 0.00074
Ba6 -0.00124 0.00002 0.00028
Ta1 -0.00459 0.00013 -0.00287
Ta2 0.02815 0.00048 0.01773
Ta3 -0.14277 0.01371 -0.00301
Ta4 0.00977 -0.00053 -0.01051
Ta5 0.01915 -0.00044 0.00113
Ta6 0.00762 -0.00075 0.00048
Ta7 -0.00233 0.00012 0.01284
Ta8 0.01534 -0.00170 -0.00244

Ta3 moved by -0.01494 0.00137 -0.00001
Ga1 -0.00049 -0.00040 0.00336
Ga2 0.00004 0.00015 -0.00015
Ga3 -0.00086 -0.00014 0.00065
Ga4 0.00111 0.00007 0.00229
Ga5 0.00240 -0.00006 0.00030
Ga6 0.00285 0.00020 -0.00164
Ga7 0.00035 -0.00071 0.00336
Ga8 -0.00330 -0.00010 0.00154
Ga9 0.00032 0.00012 -0.00066
Ga10 0.00288 -0.00005 -0.00284
Ga11 -0.00259 0.00099 -0.00062
Ga12 0.00023 -0.00001 0.00041
Ga13 -0.00086 0.00015 0.00214
Ga14 -0.01270 0.00140 -0.00777
Ga15 0.00095 -0.00024 -0.00053
Ga16 0.00019 -0.00015 -0.00287
Ga17 0.00087 0.00023 -0.00052
Ga18 0.00052 -0.00018 -0.00042
Ga19 -0.00090 0.00022 0.00047
Ga20 -0.01649 0.00326 0.01122
Ga21 0.00216 0.00066 -0.00019
Ga22 -0.00198 0.00034 0.00053
Ga23 0.00131 -0.00014 -0.00130
Ga24 -0.03662 0.00597 0.00435
Ga25 0.00003 -0.00027 0.00091
Ga26 0.00082 -0.00032 -0.00017
Ba1 -0.00058 -0.00023 0.00024
Ba2 0.00096 -0.00019 -0.00044
Ba3 0.00004 -0.00051 -0.00083
Ba4 -0.00072 0.00038 0.00000
Ba5 -0.01066 0.00014 -0.00098
Ba6 -0.00026 0.00005 0.00005
Ta1 0.00158 0.00038 0.00420
Ta2 -0.03459 -0.00097 -0.01553
Ta3 0.14566 -0.01274 0.00407
Ta4 -0.01359 -0.00022 0.00919
Ta5 -0.01759 0.00005 -0.00409
Ta6 -0.00501 -0.00013 0.00122
Ta7 0.00476 0.00132 -0.01032
Ta8 -0.01025 0.00169 0.00139

Ta3 moved by -0.00096 0.00000 0.01497
Ga1 -0.00330 -0.00026 0.00031
Ga2 -0.00019 0.00016 -0.00037
Ga3 -0.00135 -0.00011 -0.00062
Ga4 -0.00123 0.00013 0.00363
Ga5 0.00229 -0.00007 -0.00084
Ga6 0.00249 0.00026 -0.00073
Ga7 0.00052 -0.00061 0.00155
Ga8 -0.00594 -0.00028 0.00199
Ga9 0.00086 0.00008 -0.00010
Ga10 0.00126 0.00007 -0.00049
Ga11 -0.00248 0.00086 0.00378
Ga12 -0.00020 -0.00002 0.00064
Ga13 0.00057 0.00012 0.00064
Ga14 0.00293 -0.00048 0.00654
Ga15 -0.00018 -0.00021 -0.00033
Ga16 0.01362 0.00032 0.07752
Ga17 0.00056 0.00025 -0.00077
Ga18 0.00097 -0.00017 0.00042
Ga19 -0.00039 0.00025 -0.00003
Ga20 -0.01432 -0.00002 0.01505
Ga21 0.00283 0.00063 0.00232
Ga22 -0.00170 0.00031 0.00081
Ga23 0.00214 -0.00017 -0.00175
Ga24 -0.00531 0.00001 -0.00277
Ga25 0.00050 -0.00029 0.00001
Ga26 0.00094 -0.00035 0.00100
Ba1 -0.00175 -0.00028 0.00039
Ba2 0.00006 -0.00020 -0.00071
Ba3 0.00016 -0.00055 -0.00012
Ba4 -0.00028 0.00043 0.00059
Ba5 0.00117 -0.00012 0.00085
Ba6 -0.00089 0.00004 0.00023
Ta1 0.00255 0.00024 0.00055
Ta2 -0.00263 -0.00024 0.00667
Ta3 0.00553 0.00054 -0.18559
Ta4 -0.00568 -0.00038 0.00443
Ta5 -0.00589 -0.00018 -0.00380
Ta6 -0.00036 -0.00041 0.03896
Ta7 0.00318 0.00072 0.00879
Ta8 0.00893 -0.00003 0.02135

Ta3 moved by 0.00096 0.00000 -0.01497
Ga1 0.00199 -0.00025 0.00235
Ga2 0.00031 0.00016 0.00000
Ga3 0.00105 -0.00010 -0.00005
Ga4 0.00266 0.00012 -0.00026
Ga5 -0.00194 -0.00005 0.00246
Ga6 0.00167 0.00026 -0.00151
Ga7 0.00108 -0.00061 -0.00252
Ga8 0.00442 -0.00028 -0.00259
Ga9 0.00052 0.00008 -0.00073
Ga10 -0.00160 0.00007 0.00203
Ga11 0.00051 0.00085 -0.00695
Ga12 0.00028 -0.00002 0.00058
Ga13 -0.00129 0.00014 0.00175
Ga14 -0.00492 -0.00047 -0.00889
Ga15 0.00017 -0.00021 -0.00103
Ga16 -0.01175 0.00032 -0.07424
Ga17 0.00252 0.00025 0.00146
Ga18 0.00070 -0.00016 0.00046
Ga19 0.00006 0.00024 0.00086
Ga20 0.01164 -0.00005 -0.01637
Ga21 -0.00258 0.00062 -0.00414
Ga22 -0.00161 0.00032 0.00118
Ga23 -0.00007 -0.00017 -0.00038
Ga24 0.00540 0.00002 0.00273
Ga25 -0.00046 -0.00029 -0.00005
Ga26 -0.00127 -0.00032 -0.00020
Ba1 0.00018 -0.00029 -0.00016
Ba2 0.00028 -0.00019 0.00010
Ba3 0.00170 -0.00052 -0.00079
Ba4 -0.00023 0.00037 -0.00098
Ba5 -0.00397 -0.00012 -0.00120
Ba6 -0.00062 0.00004 0.00010
Ta1 -0.00571 0.00023 0.00091
Ta2 -0.00209 -0.00025 -0.00355
Ta3 -0.00618 0.00056 0.18448
Ta4 0.00266 -0.00038 -0.00624
Ta5 0.00783 -0.00022 0.00059
Ta6 0.00345 -0.00041 -0.04031
Ta7 -0.00084 0.00070 -0.00600
Ta8 -0.00396 -0.00001 -0.02288

Ta4 moved by 0.01494 -0.00137 0.00001
Ga1 -0.00107 -0.00023 -0.00026
Ga2 0.00006 0.00019 0.00010
Ga3 -0.00026 -0.00009 -0.00025
Ga4 0.00137 0.00006 0.00168
Ga5 0.06582 -0.00006 -0.02100
Ga6 0.00459 0.00032 -0.00442
Ga7 0.00760 -0.00068 0.00716
Ga8 0.00007 -0.00031 -0.00070
Ga9 0.00077 0.00008 -0.00051
Ga10 -0.00723 0.00008 0.00594
Ga11 -0.00097 0.00082 -0.00197
Ga12 -0.00005 0.00000 0.00048
Ga13 -0.00041 0.00012 0.00242
Ga14 0.00415 -0.00064 -0.00144
Ga15 -0.00040 -0.00015 -0.00059
Ga16 0.01148 -0.00012 0.00215
Ga17 0.00141 0.00022 0.00003
Ga18 0.00104 -0.00019 0.00010
Ga19 0.00003 0.00025 0.00044
Ga20 -0.00295 -0.00005 -0.00115
Ga21 0.00414 0.00034 0.00278
Ga22 -0.00225 0.00033 0.00136
Ga23 0.00100 -0.00017 -0.00081
Ga24 0.01103 -0.00522 -0.02136
Ga25 -0.00004 -0.00030 0.00030
Ga26 -0.00009 -0.00034 0.00054
Ba1 -0.00068 -0.00030 0.00021
Ba2 0.00017 -0.00018 -0.00044
Ba3 0.00271 -0.00063 -0.00021
Ba4 0.00012 0.00041 -0.00009
Ba5 -0.00084 -0.00011 0.00097
Ba6 0.00125 0.00003 -0.00045
Ta1 0.01029 -0.00210 -0.00941
Ta2 0.00580 -0.00180 -0.00371
Ta3 0.01260 0.00040 -0.00324
Ta4 -0.23281 0.02036 0.01025
Ta5 0.05741 -0.00654 0.01552
Ta6 0.00148 -0.00046 -0.00127
Ta7 0.04143 -0.00361 0.01613
Ta8 0.00222 0.00027 0.00471

Ta4 moved by -0.01494 0.00137 -0.00001
Ga1 -0.00026 -0.00028 0.00297
Ga2 0.00004 0.00014 -0.00048
Ga3 -0.00009 -0.00012 -0.00044
Ga4 0.00005 0.00018 0.00161
Ga5 -0.06873 -0.00006 0.02377
Ga6 -0.00069 0.00022 0.00235
Ga7 -0.00623 -0.00049 -0.00823
Ga8 -0.00160 -0.00024 0.00027
Ga9 0.00061 0.00008 -0.00032
Ga10 0.00685 0.00007 -0.00430
Ga11 -0.00096 0.00090 -0.00111
Ga12 0.00011 -0.00004 0.00075
Ga13 -0.00025 0.00015 -0.00004
Ga14 -0.00601 -0.00033 -0.00137
Ga15 0.00038 -0.00027 -0.00074
Ga16 -0.00902 0.00073 -0.00288
Ga17 0.00164 0.00028 0.00057
Ga18 0.00065 -0.00014 0.00077
Ga19 -0.00034 0.00024 0.00039
Ga20 0.00003 -0.00001 -0.00017
Ga21 -0.00376 0.00092 -0.00463
Ga22 -0.00103 0.00030 0.00060
Ga23 0.00109 -0.00017 -0.00129
Ga24 -0.01121 0.00497 0.02099
Ga25 0.00010 -0.00028 -0.00033
Ga26 -0.00020 -0.00033 0.00029
Ba1 -0.00090 -0.00027 0.00005
Ba2 0.00015 -0.00021 -0.00019
Ba3 -0.00090 -0.00044 -0.00076
Ba4 -0.00062 0.00039 -0.00027
Ba5 -0.00192 -0.00013 -0.00132
Ba6 -0.00280 0.00005 0.00082
Ta1 -0.01321 0.00255 0.01056
Ta2 -0.01070 0.00130 0.00748
Ta3 -0.01077 0.00064 0.00357
Ta4 0.23329 -0.02106 -0.01327
Ta5 -0.05786 0.00666 -0.01954
Ta6 0.00063 -0.00037 0.00224
Ta7 -0.03855 0.00475 -0.01265
Ta8 0.00298 -0.00031 -0.00572

Ta4 moved by -0.00096 0.00000 0.01497
Ga1 -0.00129 -0.00025 0.00124
Ga2 0.00002 0.00016 0.00020
Ga3 0.00020 -0.00010 -0.00023
Ga4 0.00098 0.00013 0.00136
Ga5 -0.03178 -0.00007 0.00607
Ga6 0.00423 0.00027 0.00121
Ga7 0.00444 -0.00062 0.00421
Ga8 0.00097 -0.00028 -0.00038
Ga9 0.00036 0.00007 -0.00047
Ga10 0.00515 0.00006 0.08237
Ga11 -0.00113 0.00085 -0.00217
Ga12 0.00046 -0.00001 0.00041
Ga13 -0.00047 0.00015 0.00133
Ga14 -0.00171 -0.00047 -0.00010
Ga15 0.00024 -0.00020 -0.00028
Ga16 0.00225 0.00031 -0.00142
Ga17 0.00158 0.00025 0.00116
Ga18 0.00033 -0.00017 0.00024
Ga19 -0.00042 0.00025 0.00041
Ga20 -0.00105 -0.00004 -0.00070
Ga21 0.00134 0.00065 0.00313
Ga22 -0.00111 0.00032 0.00074
Ga23 0.00077 -0.00017 -0.00114
Ga24 -0.01880 0.00002 0.02319
Ga25 0.00002 -0.00029 0.00018
Ga26 -0.00041 -0.00034 0.00026
Ba1 -0.00064 -0.00027 -0.00028
Ba2 0.00009 -0.00020 -0.00012
Ba3 0.00018 -0.00056 0.00069
Ba4 -0.00055 0.00039 -0.00052
Ba5 -0.00187 -0.00012 0.00038
Ba6 -0.00161 0.00003 0.00013
Ta1 -0.00957 0.00024 0.02560
Ta2 0.01114 -0.00024 0.05157
Ta3 -0.00994 0.00053 0.00514
Ta4 0.02531 -0.00039 -0.28694
Ta5 0.01309 -0.00020 0.03251
Ta6 0.00338 -0.00038 0.00136
Ta7 0.01339 0.00072 0.02847
Ta8 -0.00755 -0.00003 0.02119

Ta4 moved by 0.00096 0.00000 -0.01497
Ga1 -0.00009 -0.00025 0.00149
Ga2 0.00009 0.00016 -0.00058
Ga3 -0.00051 -0.00011 -0.00046
Ga4 0.00046 0.00012 0.00193
Ga5 0.03120 -0.00005 -0.00451
Ga6 -0.00017 0.00025 -0.00341
Ga7 -0.00310 -0.00060 -0.00528
Ga8 -0.00249 -0.00028 -0.00004
Ga9 0.00101 0.00008 -0.00036
Ga10 -0.00512 0.00008 -0.07599
Ga11 -0.00081 0.00087 -0.00087
Ga12 -0.00039 -0.00002 0.00083
Ga13 -0.00019 0.00012 0.00104
Ga14 -0.00044 -0.00048 -0.00259
Ga15 -0.00027 -0.00022 -0.00110
Ga16 -0.00075 0.00034 0.00050
Ga17 0.00149 0.00026 -0.00056
Ga18 0.00136 -0.00015 0.00065
Ga19 0.00013 0.00024 0.00041
Ga20 -0.00188 -0.00003 -0.00067
Ga21 -0.00115 0.00060 -0.00501
Ga22 -0.00219 0.00031 0.00125
Ga23 0.00131 -0.00017 -0.00097
Ga24 0.01912 0.00000 -0.02345
Ga25 0.00003 -0.00028 -0.00023
Ga26 0.00011 -0.00033 0.00058
Ba1 -0.00097 -0.00029 0.00053
Ba2 0.00024 -0.00019 -0.00052
Ba3 0.00161 -0.00051 -0.00168
Ba4 0.00005 0.00040 0.00015
Ba5 -0.00091 -0.00012 -0.00076
Ba6 0.00013 0.00004 0.00025
Ta1 0.00627 0.00024 -0.02393
Ta2 -0.01602 -0.00024 -0.05093
Ta3 0.01130 0.00056 -0.00469
Ta4 -0.02859 -0.00037 0.28138
Ta5 -0.01120 -0.00020 -0.03510
Ta6 -0.00159 -0.00045 -0.00031
Ta7 -0.01025 0.00071 -0.02467
Ta8 0.01317 -0.00001 -0.02233

Ta5 moved by 0.01494 -0.00137 0.00001
Ga1 -0.00068 -0.00026 0.00051
Ga2 0.00052 0.00008 -0.00164
Ga3 0.00064 -0.00009 -0.00039
Ga4 0.00095 0.00012 0.00148
Ga5 -0.00150 -0.00356 -0.01089
Ga6 0.02089 0.00037 -0.01913
Ga7 0.01385 -0.01155 0.02316
Ga8 -0.00106 -0.00024 -0.00028
Ga9 0.00051 0.00006 -0.00006
Ga10 -0.00047 0.00008 0.00158
Ga11 -0.00067 0.00088 -0.00172
Ga12 -0.00110 0.00001 0.00206
Ga13 0.04532 0.00116 0.02718
Ga14 0.00015 -0.00042 -0.00064
Ga15 -0.00288 -0.00032 -0.00312
Ga16 -0.00103 0.00040 -0.00086
Ga17 0.00132 0.00029 0.00053
Ga18 0.00235 -0.00021 0.00064
Ga19 -0.00030 0.00026 0.00021
Ga20 -0.00009 0.00001 -0.00055
Ga21 -0.00461 0.00123 -0.00203
Ga22 -0.00527 0.00020 0.00312
Ga23 0.00054 -0.00017 -0.00112
Ga24 0.07183 0.00012 -0.01773
Ga25 0.00051 -0.00027 0.00056
Ga26 -0.00003 -0.00036 0.00033
Ba1 -0.00097 -0.00028 0.00000
Ba2 -0.00029 -0.00020 -0.00068
Ba3 -0.00104 -0.00079 -0.00475
Ba4 0.00016 0.00039 -0.00024
Ba5 -0.00152 -0.00015 0.00000
Ba6 -0.00145 -0.00001 -0.00025
Ta1 0.00664 0.00002 0.00410
Ta2 0.01139 -0.00114 0.00321
Ta3 0.01897 0.00030 -0.00551
Ta4 0.05746 -0.00721 0.01542
Ta5 -0.24079 0.02241 -0.01886
Ta6 0.00169 -0.00045 0.00193
Ta7 0.01198 -0.00054 0.00997
Ta8 -0.00194 -0.00016 -0.00556

Ta5 moved by -0.01494 0.00137 -0.00001
Ga1 -0.00068 -0.00024 0.00229
Ga2 -0.00044 0.00025 0.00126
Ga3 -0.00097 -0.00012 -0.00031
Ga4 0.00048 0.00012 0.00183
Ga5 0.00180 0.00360 0.01231
Ga6 -0.01751 0.00016 0.01782
Ga7 -0.01169 0.01076 -0.02420
Ga8 -0.00043 -0.00032 -0.00011
Ga9 0.00086 0.00010 -0.00078
Ga10 0.00024 0.00006 0.00013
Ga11 -0.00124 0.00084 -0.00138
Ga12 0.00116 -0.00005 -0.00082
Ga13 -0.04808 -0.00095 -0.02621
Ga14 -0.00231 -0.00053 -0.00217
Ga15 0.00278 -0.00011 0.00175
Ga16 0.00229 0.00024 -0.00013
Ga17 0.00177 0.00021 0.00008
Ga18 -0.00067 -0.00012 0.00025
Ga19 0.00001 0.00023 0.00063
Ga20 -0.00298 -0.00007 -0.00073
Ga21 0.00489 0.00005 0.00017
Ga22 0.00202 0.00043 -0.00120
Ga23 0.00158 -0.00017 -0.00099
Ga24 -0.06779 -0.00004 0.01634
Ga25 -0.00041 -0.00030 -0.00062
Ga26 -0.00030 -0.00031 0.00051
Ba1 -0.00062 -0.00028 0.00024
Ba2 0.00058 -0.00018 0.00007
Ba3 0.00294 -0.00027 0.00373
Ba4 -0.00065 0.00041 -0.00014
Ba5 -0.00123 -0.00009 -0.00035
Ba6 -0.00006 0.00007 0.00067
Ta1 -0.00932 0.00046 -0.00288
Ta2 -0.01610 0.00066 0.00061
Ta3 -0.01779 0.00077 0.00583
Ta4 -0.05783 0.00593 -0.01628
Ta5 0.23779 -0.02288 0.01671
Ta6 0.00038 -0.00039 -0.00065
Ta7 -0.00978 0.00198 -0.00780
Ta8 0.00731 0.00011 0.00452

Ta5 moved by -0.00096 0.00000 0.01497
Ga1 -0.00087 -0.00027 -0.00021
Ga2 0.00024 0.00016 0.00026
Ga3 -0.00030 -0.00010 -0.00041
Ga4 0.00093 0.00012 0.00197
Ga5 -0.00083 -0.00006 0.01354
Ga6 -0.01296 0.00028 0.00862
Ga7 0.01777 -0.00060 0.00972
Ga8 -0.00127 -0.00027 -0.00078
Ga9 0.00084 0.00007 -0.00044
Ga10 0.00138 0.00007 0.00360
Ga11 -0.00070 0.00086 -0.00137
Ga12 0.00028 -0.00002 0.00050
Ga13 0.01953 0.00013 0.00306
Ga14 -0.00132 -0.00047 -0.00116
Ga15 -0.00112 -0.00021 -0.00160
Ga16 0.00036 0.00033 -0.00140
Ga17 0.00148 0.00026 0.00009
Ga18 0.00035 -0.00016 -0.00052
Ga19 0.00005 0.00024 0.00035
Ga20 -0.00290 -0.00004 0.00026
Ga21 -0.00561 0.00062 0.05024
Ga22 -0.00022 0.00031 0.00125
Ga23 0.00107 -0.00016 -0.00047
Ga24 -0.02561 0.00001 0.00379
Ga25 0.00072 -0.00029 0.00089
Ga26 0.00017 -0.00033 0.00055
Ba1 -0.00069 -0.00027 -0.00003
Ba2 0.00033 -0.00019 -0.00006
Ba3 -0.00267 -0.00053 0.00331
Ba4 -0.00051 0.00040 -0.00032
Ba5 -0.00193 -0.00012 -0.00041
Ba6 0.00302 0.00003 -0.00048
Ta1 -0.00028 0.00025 0.03848
Ta2 -0.00806 -0.00024 0.00393
Ta3 0.00190 0.00054 -0.00146
Ta4 0.01241 -0.00035 0.03290
Ta5 -0.00173 -0.00022 -0.17623
Ta6 0.00007 -0.00042 0.00514
Ta7 0.00077 0.00070 0.00399
Ta8 0.00591 -0.00002 0.00089

Ta5 moved by 0.00096 0.00000 -0.01497
Ga1 -0.00049 -0.00024 0.00296
Ga2 -0.00013 0.00016 -0.00063
Ga3 -0.00001 -0.00010 -0.00027
Ga4 0.00052 0.00013 0.00132
Ga5 0.00085 -0.00006 -0.01195
Ga6 0.01661 0.00024 -0.01043
Ga7 -0.01650 -0.00062 -0.01065
Ga8 -0.00023 -0.00029 0.00039
Ga9 0.00052 0.00008 -0.00039
Ga10 -0.00160 0.00007 -0.00204
Ga11 -0.00120 0.00086 -0.00173
Ga12 -0.00021 -0.00002 0.00075
Ga13 -0.02007 0.00013 -0.00061
Ga14 -0.00081 -0.00048 -0.00154
Ga15 0.00102 -0.00021 0.00018
Ga16 0.00078 0.00032 0.00055
Ga17 0.00159 0.00025 0.00054
Ga18 0.00133 -0.00017 0.00142
Ga19 -0.00034 0.00025 0.00048
Ga20 -0.00008 -0.00002 -0.00161
Ga21 0.00605 0.00064 -0.05504
Ga22 -0.00305 0.00032 0.00072
Ga23 0.00102 -0.00018 -0.00165
Ga24 0.02578 0.00002 -0.00357
Ga25 -0.00066 -0.00028 -0.00095
Ga26 -0.00049 -0.00034 0.00028
Ba1 -0.00090 -0.00029 0.00028
Ba2 -0.00003 -0.00020 -0.00055
Ba3 0.00449 -0.00054 -0.00413
Ba4 0.00000 0.00040 -0.00007
Ba5 -0.00077 -0.00012 0.00006
Ba6 -0.00456 0.00004 0.00083
Ta1 -0.00137 0.00023 -0.03336
Ta2 0.00379 -0.00024 -0.00058
Ta3 -0.00098 0.00055 0.00187
Ta4 -0.01528 -0.00041 -0.03494
Ta5 0.00296 -0.00018 0.17183
Ta6 0.00201 -0.00040 -0.00384
Ta7 0.00143 0.00073 -0.00193
Ta8 -0.00099 -0.00002 -0.00201

Ta6 moved by 0.01494 -0.00137 0.00001
Ga1 0.01981 -0.00906 -0.02614
Ga2 -0.00010 0.00016 -0.00024
Ga3 -0.00005 -0.00009 -0.00046
Ga4 0.00639 0.00022 0.00202
Ga5 0.00119 -0.00002 0.00201
Ga6 0.00151 0.00018 -0.00103
Ga7 0.00106 -0.00072 -0.00206
Ga8 0.03179 0.00007 -0.01356
Ga9 0.00069 0.00009 -0.00054
Ga10 0.05393 -0.00006 0.01997
Ga11 0.00007 0.00135 -0.00366
Ga12 0.00011 0.00000 0.00060
Ga13 0.00029 0.00015 0.00075
Ga14 -0.00295 -0.00035 -0.00382
Ga15 -0.00029 -0.00020 -0.00061
Ga16 -0.00003 0.00085 -0.00538
Ga17 0.00339 0.00023 0.00344
Ga18 0.00048 -0.00018 0.00040
Ga19 -0.00109 0.00019 0.00109
Ga20 0.00192 -0.00372 0.01755
Ga21 -0.00184 0.00089 0.00072
Ga22 -0.00162 0.00031 0.00127
Ga23 -0.00183 -0.00022 0.00009
Ga24 0.00221 0.00015 -0.00381
Ga25 -0.00042 -0.00030 0.00008
Ga26 -0.00287 -0.00026 -0.00086
Ba1 0.00615 -0.00035 -0.00269
Ba2 0.00072 -0.00019 0.00016
Ba3 0.00109 -0.00052 -0.00039
Ba4 0.00094 0.00038 -0.00110
Ba5 0.00007 -0.00036 0.00269
Ba6 -0.00058 0.00005 0.00043
Ta1 0.01442 -0.00006 0.00401
Ta2 0.00185 -0.00174 0.00050
Ta3 0.00665 0.00021 -0.00125
Ta4 -0.00115 -0.00037 0.00163
Ta5 0.00170 -0.00024 -0.00251
Ta6 -0.22724 0.01955 0.02464
Ta7 0.01086 0.00011 -0.00358
Ta8 0.07277 -0.00612 -0.01036

Ta6 moved by -0.01494 0.00137 -0.00001
Ga1 -0.02139 0.00817 0.02850
Ga2 0.00021 0.00016 -0.00014
Ga3 -0.00024 -0.00012 -0.00024
Ga4 -0.00478 0.00004 0.00129
Ga5 -0.00087 -0.00010 -0.00045
Ga6 0.00268 0.00034 -0.00117
Ga7 0.00044 -0.00049 0.00114
Ga8 -0.03143 -0.00057 0.01212
Ga9 0.00066 0.00007 -0.00029
Ga10 -0.05742 0.00015 -0.01991
Ga11 -0.00220 0.00042 0.00060
Ga12 -0.00004 -0.00004 0.00063
Ga13 -0.00102 0.00010 0.00167
Ga14 0.00072 -0.00060 0.00109
Ga15 0.00029 -0.00022 -0.00077
Ga16 0.00134 -0.00020 0.00452
Ga17 -0.00035 0.00029 -0.00282
Ga18 0.00120 -0.00015 0.00047
Ga19 0.00073 0.00030 -0.00028
Ga20 -0.00489 0.00350 -0.01895
Ga21 0.00214 0.00036 -0.00253
Ga22 -0.00169 0.00031 0.00074
Ga23 0.00390 -0.00012 -0.00229
Ga24 -0.00237 -0.00014 0.00388
Ga25 0.00048 -0.00027 -0.00011
Ga26 0.00258 -0.00042 0.00170
Ba1 -0.00773 -0.00021 0.00288
Ba2 -0.00037 -0.00019 -0.00078
Ba3 0.00077 -0.00055 -0.00051
Ba4 -0.00144 0.00042 0.00075
Ba5 -0.00273 0.00010 -0.00289
Ba6 -0.00090 0.00002 -0.00009
Ta1 -0.01751 0.00055 -0.00260
Ta2 -0.00618 0.00125 0.00265
Ta3 -0.00597 0.00089 0.00167
Ta4 -0.00201 -0.00038 -0.00338
Ta5 0.00039 -0.00015 -0.00066
Ta6 0.23357 -0.02052 -0.02132
Ta7 -0.00855 0.00132 0.00587
Ta8 -0.07003 0.00668 0.01002

Ta6 moved by -0.00096 0.00000 0.01497
Ga1 -0.01988 -0.00023 0.01674
Ga2 0.00004 0.00016 -0.00017
Ga3 0.00171 -0.00009 -0.00002
Ga4 -0.00458 0.00012 0.00102
Ga5 0.00093 -0.00005 0.00119
Ga6 0.00257 0.00025 -0.00069
Ga7 0.00201 -0.00061 -0.00269
Ga8 -0.00790 -0.00029 0.00180
Ga9 -0.00075 0.00007 0.00016
Ga10 0.01797 0.00007 0.00829
Ga11 -0.00550 0.00086 -0.00252
Ga12 -0.00004 -0.00001 0.00072
Ga13 0.00005 0.00013 0.00123
Ga14 -0.00015 -0.00048 0.00899
Ga15 0.00023 -0.00021 -0.00079
Ga16 -0.00649 0.00033 0.05210
Ga17 0.00276 0.00023 0.00197
Ga18 0.00042 -0.00017 0.00015
Ga19 -0.00100 0.00024 -0.00017
Ga20 0.00349 -0.00004 0.01779
Ga21 -0.00106 0.00063 -0.00151
Ga22 -0.00168 0.00031 0.00184
Ga23 0.00252 -0.00017 -0.00098
Ga24 -0.00067 0.00001 0.00325
Ga25 -0.00070 -0.00028 0.00005
Ga26 -0.00043 -0.00033 -0.00007
Ba1 -0.00037 -0.00027 -0.00065
Ba2 0.00082 -0.00020 -0.00006
Ba3 0.00126 -0.00053 -0.00027
Ba4 -0.00030 0.00041 -0.00053
Ba5 -0.00248 -0.00012 0.00353
Ba6 -0.00094 0.00004 0.00016
Ta1 -0.00186 0.00022 0.00044
Ta2 -0.00519 -0.00026 0.00199
Ta3 -0.00091 0.00057 0.04096
Ta4 -0.00329 -0.00038 -0.00035
Ta5 0.00225 -0.00019 0.00309
Ta6 0.03930 -0.00043 -0.18816
Ta7 0.00189 0.00069 -0.00164
Ta8 -0.01403 0.00000 0.03384

Ta6 moved by 0.00096 0.00000 -0.01497
Ga1 0.01897 -0.00027 -0.01448
Ga2 0.00007 0.00016 -0.00021
Ga3 -0.00202 -0.00011 -0.00064
Ga4 0.00606 0.00012 0.00231
Ga5 -0.00062 -0.00007 0.00041
Ga6 0.00159 0.00027 -0.00155
Ga7 -0.00039 -0.00060 0.00171
Ga8 0.00647 -0.00027 -0.00245
Ga9 0.00214 0.00009 -0.00100
Ga10 -0.01856 0.00007 -0.00662
Ga11 0.00353 0.00086 -0.00069
Ga12 0.00012 -0.00002 0.00050
Ga13 -0.00080 0.00013 0.00120
Ga14 -0.00202 -0.00047 -0.01161
Ga15 -0.00022 -0.00021 -0.00058
Ga16 0.00798 0.00032 -0.05709
Ga17 0.00029 0.00027 -0.00132
Ga18 0.00125 -0.00016 0.00072
Ga19 0.00067 0.00025 0.00099
Ga20 -0.00642 -0.00003 -0.01890
Ga21 0.00131 0.00063 -0.00029
Ga22 -0.00163 0.00031 0.00017
Ga23 -0.00044 -0.00017 -0.00114
Ga24 0.00053 0.00001 -0.00340
Ga25 0.00076 -0.00029 -0.00007
Ga26 0.00013 -0.00035 0.00087
Ba1 -0.00119 -0.00029 0.00091
Ba2 -0.00048 -0.00018 -0.00057
Ba3 0.00064 -0.00054 -0.00065
Ba4 -0.00020 0.00039 0.00016
Ba5 -0.00022 -0.00012 -0.00377
Ba6 -0.00055 0.00003 0.00019
Ta1 -0.00102 0.00025 0.00094
Ta2 0.00071 -0.00023 0.00135
Ta3 0.00071 0.00053 -0.03845
Ta4 0.00030 -0.00038 -0.00146
Ta5 -0.00025 -0.00021 -0.00618
Ta6 -0.03667 -0.00040 0.19194
Ta7 0.00022 0.00074 0.00376
Ta8 0.01923 -0.00004 -0.03502

Ta7 moved by 0.01494 -0.00137 0.00001
Ga1 0.04364 0.00064 0.02551
Ga2 0.00039 0.00015 -0.00014
Ga3 0.00153 -0.00010 -0.00068
Ga4 0.00182 0.00004 -0.00028
Ga5 0.00318 -0.00006 0.00329
Ga6 0.00538 0.00030 0.00358
Ga7 -0.00027 -0.00075 -0.00207
Ga8 -0.00175 -0.00047 0.00026
Ga9 0.00060 0.00005 0.00015
Ga10 0.01182 -0.00354 -0.01163
Ga11 -0.00202 0.00084 -0.00504
Ga12 0.00000 -0.00001 0.00045
Ga13 0.00115 0.00007 0.00051
Ga14 0.01593 0.00008 -0.00465
Ga15 -0.00052 -0.00024 -0.00070
Ga16 0.02494 -0.00745 0.00049
Ga17 0.00287 0.00024 0.00126
Ga18 0.00075 -0.00016 0.00017
Ga19 -0.00029 0.00025 0.00006
Ga20 -0.00201 -0.00004 -0.00168
Ga21 -0.00146 0.00076 -0.00647
Ga22 -0.00189 0.00032 0.00097
Ga23 -0.00066 -0.00022 0.00012
Ga24 -0.00064 -0.00011 0.01235
Ga25 0.00016 -0.00026 0.00044
Ga26 -0.00129 -0.00034 0.00017
Ba1 0.00112 -0.00034 0.00056
Ba2 -0.00023 -0.00019 -0.00005
Ba3 0.00143 -0.00054 -0.00080
Ba4 -0.00046 0.00038 -0.00070
Ba5 0.00101 -0.00016 -0.00033
Ba6 -0.00264 0.00005 -0.00018
Ta1 0.03464 0.00039 0.00149
Ta2 0.00507 0.00005 0.00512
Ta3 -0.00317 -0.00006 0.00207
Ta4 0.03811 -0.00442 0.01322
Ta5 0.01161 -0.00147 -0.00148
Ta6 0.01096 -0.00097 0.00221
Ta7 -0.20257 0.01830 -0.03025
Ta8 0.00376 -0.00100 -0.00734

Ta7 moved by -0.01494 0.00137 -0.00001
Ga1 -0.04320 -0.00106 -0.02143
Ga2 -0.00027 0.00017 -0.00022
Ga3 -0.00181 -0.00010 -0.00001
Ga4 -0.00022 0.00021 0.00345
Ga5 -0.00309 -0.00006 -0.00165
Ga6 -0.00138 0.00021 -0.00600
Ga7 0.00196 -0.00046 0.00126
Ga8 0.00024 -0.00012 -0.00060
Ga9 0.00078 0.00010 -0.00101
Ga10 -0.01208 0.00390 0.01321
Ga11 0.00004 0.00088 0.00188
Ga12 0.00010 -0.00002 0.00076
Ga13 -0.00188 0.00019 0.00192
Ga14 -0.01699 -0.00102 0.00136
Ga15 0.00054 -0.00018 -0.00067
Ga16 -0.02314 0.00750 -0.00155
Ga17 0.00021 0.00026 -0.00061
Ga18 0.00095 -0.00017 0.00070
Ga19 0.00001 0.00024 0.00078
Ga20 -0.00088 -0.00002 0.00041
Ga21 0.00181 0.00049 0.00481
Ga22 -0.00138 0.00031 0.00101
Ga23 0.00277 -0.00013 -0.00218
Ga24 0.00076 0.00014 -0.01259
Ga25 -0.00011 -0.00031 -0.00048
Ga26 0.00094 -0.00034 0.00064
Ba1 -0.00259 -0.00023 -0.00035
Ba2 0.00052 -0.00019 -0.00056
Ba3 0.00050 -0.00053 -0.00008
Ba4 -0.00006 0.00042 0.00032
Ba5 -0.00368 -0.00008 -0.00001
Ba6 0.00111 0.00002 0.00055
Ta1 -0.04026 0.00010 0.00088
Ta2 -0.00950 -0.00052 -0.00162
Ta3 0.00390 0.00114 -0.00150
Ta4 -0.04188 0.00397 -0.01552
Ta5 -0.01016 0.00109 -0.00223
Ta6 -0.00846 0.00014 -0.00069
Ta7 0.20458 -0.01688 0.03139
Ta8 0.00130 0.00094 0.00621

Ta7 moved by -0.00096 0.00000 0.01497
Ga1 0.02222 -0.00026 0.01143
Ga2 0.00011 0.00015 -0.00014
Ga3 0.00002 -0.00010 -0.00043
Ga4 0.00127 0.00012 0.00279
Ga5 -0.00031 -0.00006 -0.00187
Ga6 0.00320 0.00027 -0.00183
Ga7 -0.00163 -0.00058 -0.00178
Ga8 0.00044 -0.00027 0.00230
Ga9 0.00058 0.00008 -0.00036
Ga10 -0.01453 0.00009 0.01876
Ga11 0.00033 0.00089 -0.00359
Ga12 0.00015 -0.00003 0.00050
Ga13 -0.00058 0.00012 0.00054
Ga14 -0.00504 -0.00048 0.00013
Ga15 0.00010 -0.00020 -0.00078
Ga16 0.00182 0.00033 -0.00881
Ga17 0.00130 0.00027 0.00039
Ga18 0.00097 -0.00015 0.00049
Ga19 0.00019 0.00024 0.00049
Ga20 -0.00314 -0.00002 -0.00009
Ga21 0.00227 0.00058 0.00059
Ga22 -0.00200 0.00033 0.00089
Ga23 0.00085 -0.00018 -0.00053
Ga24 0.00611 0.00001 0.07357
Ga25 0.00016 -0.00028 -0.00006
Ga26 -0.00016 -0.00033 0.00065
Ba1 -0.00147 -0.00029 0.00015
Ba2 0.00026 -0.00020 -0.00027
Ba3 0.00084 -0.00053 -0.00063
Ba4 -0.00065 0.00040 -0.00035
Ba5 -0.00185 -0.00013 0.00153
Ba6 -0.00005 0.00003 0.00038
Ta1 -0.01535 0.00023 0.00812
Ta2 -0.01274 -0.00021 0.01661
Ta3 0.01235 0.00054 0.00807
Ta4 0.01003 -0.00038 0.02519
Ta5 0.00929 -0.00022 0.00198
Ta6 -0.00418 -0.00043 -0.00227
Ta7 -0.01567 0.00073 -0.19259
Ta8 0.00452 -0.00003 0.04083

Ta7 moved by 0.00096 0.00000 -0.01497
Ga1 -0.02323 -0.00024 -0.00881
Ga2 0.00001 0.00017 -0.00023
Ga3 -0.00027 -0.00011 -0.00026
Ga4 0.00018 0.00013 0.00050
Ga5 0.00056 -0.00006 0.00337
Ga6 0.00104 0.00025 -0.00034
Ga7 0.00325 -0.00063 0.00086
Ga8 -0.00192 -0.00029 -0.00275
Ga9 0.00078 0.00007 -0.00045
Ga10 0.01370 0.00005 -0.01688
Ga11 -0.00229 0.00083 0.00043
Ga12 -0.00006 -0.00001 0.00073
Ga13 -0.00012 0.00014 0.00187
Ga14 0.00344 -0.00047 -0.00335
Ga15 -0.00010 -0.00022 -0.00060
Ga16 -0.00107 0.00031 0.00779
Ga17 0.00176 0.00023 0.00027
Ga18 0.00071 -0.00017 0.00038
Ga19 -0.00051 0.00025 0.00033
Ga20 0.00031 -0.00004 -0.00096
Ga21 -0.00196 0.00067 -0.00242
Ga22 -0.00130 0.00030 0.00110
Ga23 0.00121 -0.00016 -0.00158
Ga24 -0.00690 0.00002 -0.07798
Ga25 -0.00012 -0.00029 0.00003
Ga26 -0.00019 -0.00034 0.00015
Ba1 -0.00013 -0.00027 0.00003
Ba2 0.00008 -0.00018 -0.00035
Ba3 0.00104 -0.00054 -0.00030
Ba4 0.00012 0.00039 -0.00003
Ba5 -0.00092 -0.00011 -0.00188
Ba6 -0.00146 0.00005 -0.00002
Ta1 0.01182 0.00025 -0.00646
Ta2 0.00804 -0.00027 -0.01317
Ta3 -0.01131 0.00055 -0.00798
Ta4 -0.01364 -0.00038 -0.02798
Ta5 -0.00711 -0.00018 -0.00503
Ta6 0.00654 -0.00039 0.00393
Ta7 0.01967 0.00069 0.19802
Ta8 0.00037 -0.00001 -0.04001

Ta8 moved by 0.01494 -0.00137 0.00001
Ga1 0.00523 -0.00083 -0.00205
Ga2 -0.00018 0.00017 -0.00050
Ga3 -0.00198 -0.00011 -0.00076
Ga4 0.00009 0.00011 0.00343
Ga5 -0.00007 -0.00015 -0.00032
Ga6 0.00538 0.00032 -0.00078
Ga7 -0.00053 -0.00040 0.00037
Ga8 0.00002 0.00004 -0.00081
Ga9 0.00147 0.00008 -0.00089
Ga10 0.00579 -0.00509 0.02372
Ga11 -0.00032 0.00084 -0.00034
Ga12 0.00004 -0.00003 0.00085
Ga13 0.00127 0.00011 0.00254
Ga14 0.00067 -0.00048 -0.00097
Ga15 0.00001 -0.00019 -0.00048
Ga16 0.00415 -0.00005 -0.00326
Ga17 0.00133 0.00030 -0.00031
Ga18 0.00064 -0.00015 0.00062
Ga19 0.00019 0.00025 0.00087
Ga20 0.04187 -0.00001 0.02018
Ga21 0.01635 -0.00006 -0.00302
Ga22 -0.00170 0.00034 0.00135
Ga23 0.00318 -0.00018 -0.00128
Ga24 -0.00460 -0.00016 -0.02155
Ga25 0.00005 -0.00029 -0.00032
Ga26 0.00036 -0.00034 0.00096
Ba1 -0.00014 -0.00023 -0.00017
Ba2 -0.00016 -0.00018 -0.00059
Ba3 0.00206 -0.00067 -0.00020
Ba4 -0.00020 0.00039 0.00001
Ba5 -0.00202 -0.00013 -0.00006
Ba6 -0.00114 0.00005 0.00022
Ta1 0.00292 0.00026 0.01022
Ta2 0.03050 -0.00391 -0.01447
Ta3 0.01309 -0.00113 0.00740
Ta4 -0.00191 -0.00013 -0.01111
Ta5 -0.00364 -0.00031 0.00149
Ta6 0.07375 -0.00711 -0.01184
Ta7 0.00222 -0.00023 0.00343
Ta8 -0.19404 0.01927 -0.00159

Ta8 moved by -0.01494 0.00137 -0.00001
Ga1 -0.00613 0.00030 0.00457
Ga2 0.00029 0.00015 0.00014
Ga3 0.00147 -0.00009 0.00007
Ga4 0.00131 0.00014 -0.00003
Ga5 0.00033 0.00002 0.00190
Ga6 -0.00118 0.00020 -0.00152
Ga7 0.00204 -0.00083 -0.00133
Ga8 -0.00164 -0.00059 0.00048
Ga9 -0.00005 0.00007 -0.00005
Ga10 -0.00592 0.00545 -0.02234
Ga11 -0.00141 0.00088 -0.00265
Ga12 0.00006 -0.00001 0.00038
Ga13 -0.00200 0.00015 -0.00034
Ga14 -0.00286 -0.00046 -0.00172
Ga15 -0.00002 -0.00023 -0.00089
Ga16 -0.00287 0.00068 0.00223
Ga17 0.00173 0.00021 0.00092
Ga18 0.00106 -0.00018 0.00026
Ga19 -0.00050 0.00024 0.00004
Ga20 -0.04285 -0.00004 -0.02040
Ga21 -0.01702 0.00134 0.00164
Ga22 -0.00165 0.00028 0.00067
Ga23 -0.00091 -0.00016 -0.00086
Ga24 0.00477 0.00013 0.02134
Ga25 0.00002 -0.00028 0.00027
Ga26 -0.00053 -0.00034 -0.00009
Ba1 -0.00140 -0.00034 0.00045
Ba2 0.00041 -0.00020 -0.00007
Ba3 -0.00039 -0.00040 -0.00077
Ba4 -0.00033 0.00041 -0.00036
Ba5 -0.00056 -0.00012 -0.00026
Ba6 -0.00035 0.00001 0.00011
Ta1 -0.00605 0.00026 -0.00922
Ta2 -0.03594 0.00376 0.01888
Ta3 -0.01251 0.00220 -0.00712
Ta4 -0.00117 -0.00067 0.00958
Ta5 0.00562 -0.00005 -0.00478
Ta6 -0.06904 0.00565 0.01216
Ta7 -0.00022 0.00170 -0.00091
Ta8 0.19638 -0.01924 -0.00036

Ta8 moved by -0.00096 0.00000 0.01497
Ga1 -0.00557 -0.00026 -0.00040
Ga2 -0.00001 0.00016 -0.00003
Ga3 -0.00033 -0.00011 -0.00035
Ga4 0.00097 0.00013 0.00189
Ga5 -0.00015 -0.00006 0.00117
Ga6 0.00278 0.00026 -0.00163
Ga7 0.00093 -0.00062 0.00030
Ga8 -0.00187 -0.00029 0.00160
Ga9 0.00085 0.00008 -0.00056
Ga10 0.01786 0.00008 0.02661
Ga11 -0.00071 0.00085 -0.00065
Ga12 0.00017 -0.00002 0.00046
Ga13 -0.00196 0.00013 0.00056
Ga14 0.00010 -0.00049 -0.00042
Ga15 0.00034 -0.00022 -0.00078
Ga16 -0.00208 0.00033 0.00801
Ga17 0.00140 0.00026 0.00014
Ga18 0.00098 -0.00016 0.00039
Ga19 -0.00001 0.00025 0.00074
Ga20 0.01914 -0.00001 0.00576
Ga21 -0.00047 0.00064 -0.00359
Ga22 -0.00172 0.00031 0.00068
Ga23 0.00067 -0.00017 -0.00089
Ga24 -0.01831 0.00001 0.09081
Ga25 0.00024 -0.00028 -0.00010
Ga26 -0.00043 -0.00035 0.00048
Ba1 0.00018 -0.00029 0.00083
Ba2 0.00005 -0.00019 -0.00029
Ba3 0.00145 -0.00053 0.00045
Ba4 -0.00011 0.00040 -0.00025
Ba5 -0.00258 -0.00012 -0.00011
Ba6 0.00002 0.00005 0.00014
Ta1 0.00455 0.00024 0.00839
Ta2 -0.01019 -0.00026 0.02609
Ta3 -0.00211 0.00054 0.02195
Ta4 0.00346 -0.00038 0.02178
Ta5 -0.00364 -0.00021 -0.00074
Ta6 -0.01389 -0.00040 0.03545
Ta7 -0.00553 0.00072 0.03999
Ta8 0.01552 -0.00002 -0.28387

Ta8 moved by 0.00096 0.00000 -0.01497
Ga1 0.00452 -0.00025 0.00311
Ga2 0.00014 0.00016 -0.00034
Ga3 0.00003 -0.00010 -0.00034
Ga4 0.00045 0.00011 0.00144
Ga5 0.00046 -0.00006 0.00032
Ga6 0.00146 0.00026 -0.00057
Ga7 0.00075 -0.00060 -0.00128
Ga8 0.00035 -0.00027 -0.00202
Ga9 0.00051 0.00008 -0.00026
Ga10 -0.01860 0.00006 -0.02519
Ga11 -0.00120 0.00087 -0.00244
Ga12 -0.00008 -0.00002 0.00076
Ga13 0.00129 0.00013 0.00183
Ga14 -0.00209 -0.00047 -0.00224
Ga15 -0.00034 -0.00020 -0.00060
Ga16 0.00341 0.00031 -0.00907
Ga17 0.00164 0.00025 0.00046
Ga18 0.00071 -0.00017 0.00048
Ga19 -0.00031 0.00024 0.00008
Ga20 -0.02160 -0.00006 -0.00713
Ga21 0.00052 0.00062 0.00175
Ga22 -0.00159 0.00032 0.00134
Ga23 0.00141 -0.00017 -0.00123
Ga24 0.01696 0.00001 -0.08558
Ga25 -0.00021 -0.00029 0.00007
Ga26 0.00013 -0.00032 0.00036
Ba1 -0.00178 -0.00028 -0.00060
Ba2 0.00027 -0.00020 -0.00034
Ba3 0.00039 -0.00054 -0.00138
Ba4 -0.00042 0.00040 -0.00011
Ba5 -0.00014 -0.00013 -0.00022
Ba6 -0.00153 0.00003 0.00021
Ta1 -0.00782 0.00023 -0.00670
Ta2 0.00482 -0.00022 -0.02113
Ta3 0.00341 0.00056 -0.02111
Ta4 -0.00702 -0.00038 -0.02374
Ta5 0.00587 -0.00019 -0.00260
Ta6 0.01573 -0.00043 -0.03365
Ta7 0.00828 0.00070 -0.03970
Ta8 -0.00876 -0.00002 0.27736
```

### The stretched cell

Its vectors, as rows in Å, are:

```
 0.0000   4.4258   0.0000
-0.5232   0.0000   8.1226
24.1462  -2.2129   0.0179
```

It returned this stress in GPa, positive in tension:

```
 0.7504   0.0002  -0.0003
 0.0002   0.7543   0.0002
-0.0003   0.0002   0.7547
```

So its pressure is -0.7527 GPa from the relaxed cell's -0.0005, at a volume +1.20% from it. The largest force left on an atom is 2.5 meV/Å. Its displaced cells returned these forces in eV/Å, with the shifts in Å:

```
at rest
Ga1 -0.00072 -0.00026 0.00111
Ga2 0.00058 0.00009 0.00015
Ga3 0.00016 -0.00005 0.00027
Ga4 0.00011 0.00006 0.00019
Ga5 -0.00008 -0.00010 0.00042
Ga6 0.00219 0.00019 -0.00121
Ga7 0.00089 -0.00056 -0.00035
Ga8 -0.00052 -0.00028 -0.00064
Ga9 0.00024 0.00006 -0.00007
Ga10 0.00043 0.00018 0.00064
Ga11 -0.00016 0.00100 -0.00110
Ga12 0.00043 0.00003 0.00030
Ga13 0.00037 0.00012 0.00045
Ga14 0.00023 -0.00041 -0.00054
Ga15 -0.00103 -0.00013 -0.00121
Ga16 -0.00015 0.00031 0.00017
Ga17 0.00134 0.00019 0.00022
Ga18 -0.00049 -0.00021 0.00049
Ga19 -0.00093 0.00023 -0.00008
Ga20 -0.00213 0.00003 -0.00050
Ga21 0.00036 0.00062 0.00016
Ga22 -0.00165 0.00030 0.00108
Ga23 0.00112 -0.00017 -0.00068
Ga24 0.00014 0.00005 0.00000
Ga25 -0.00048 -0.00032 0.00004
Ga26 0.00073 -0.00026 0.00006
Ba1 -0.00008 -0.00029 0.00094
Ba2 -0.00031 -0.00021 -0.00030
Ba3 -0.00004 -0.00047 -0.00043
Ba4 -0.00031 0.00041 -0.00033
Ba5 -0.00031 -0.00013 0.00017
Ba6 0.00051 0.00001 -0.00007
Ta1 0.00038 0.00032 0.00129
Ta2 -0.00001 -0.00019 0.00044
Ta3 -0.00026 0.00038 -0.00250
Ta4 -0.00137 0.00000 -0.00128
Ta5 0.00038 -0.00037 -0.00006
Ta6 0.00048 -0.00050 0.00119
Ta7 0.00029 0.00038 0.00138
Ta8 -0.00033 -0.00007 0.00019

Ga1 moved by 0.01494 -0.00137 0.00001
Ga1 -0.10343 0.00971 -0.00457
Ga2 0.00048 0.00009 0.00024
Ga3 0.00030 -0.00006 0.00091
Ga4 0.01487 0.00049 -0.00785
Ga5 -0.00031 -0.00010 0.00039
Ga6 0.00235 0.00023 -0.00113
Ga7 -0.00005 -0.00061 0.00034
Ga8 0.01599 -0.00223 0.00503
Ga9 -0.00085 0.00006 0.00017
Ga10 0.00371 0.00009 0.00115
Ga11 0.01182 0.00150 0.01019
Ga12 0.00039 0.00004 0.00041
Ga13 0.00007 0.00010 0.00033
Ga14 -0.00536 -0.00005 -0.00357
Ga15 -0.00082 -0.00013 -0.00123
Ga16 -0.00560 -0.00147 0.00534
Ga17 0.00093 0.00035 -0.00004
Ga18 -0.00096 -0.00021 0.00025
Ga19 -0.00128 0.00025 -0.00068
Ga20 -0.00459 -0.00005 -0.00185
Ga21 0.00024 0.00070 -0.00047
Ga22 -0.00172 0.00030 0.00109
Ga23 0.00199 -0.00025 -0.00158
Ga24 0.00104 0.00010 0.00127
Ga25 -0.00079 -0.00032 0.00010
Ga26 0.00162 -0.00024 0.00020
Ba1 0.00154 -0.00019 0.00164
Ba2 0.00067 -0.00022 -0.00032
Ba3 -0.00016 -0.00047 -0.00042
Ba4 -0.00033 0.00041 -0.00015
Ba5 0.00085 -0.00011 -0.00147
Ba6 0.00074 0.00001 -0.00019
Ta1 0.00065 0.00028 -0.00003
Ta2 0.00152 -0.00017 -0.00173
Ta3 -0.00048 0.00052 -0.00473
Ta4 -0.00162 0.00001 -0.00170
Ta5 0.00022 -0.00035 -0.00044
Ta6 0.02031 -0.00855 -0.01517
Ta7 0.04029 0.00117 0.02496
Ta8 0.00578 -0.00060 -0.00469

Ga1 moved by -0.01494 0.00137 -0.00001
Ga1 0.10233 -0.01050 0.00750
Ga2 0.00067 0.00010 0.00006
Ga3 0.00002 -0.00003 -0.00036
Ga4 -0.01370 -0.00034 0.00758
Ga5 0.00015 -0.00010 0.00046
Ga6 0.00204 0.00015 -0.00129
Ga7 0.00182 -0.00051 -0.00104
Ga8 -0.01687 0.00145 -0.00622
Ga9 0.00133 0.00006 -0.00029
Ga10 -0.00294 0.00027 0.00013
Ga11 -0.01161 0.00055 -0.01182
Ga12 0.00048 0.00002 0.00019
Ga13 0.00068 0.00015 0.00056
Ga14 0.00576 -0.00076 0.00257
Ga15 -0.00123 -0.00013 -0.00120
Ga16 0.00551 0.00216 -0.00495
Ga17 0.00171 0.00003 0.00045
Ga18 -0.00002 -0.00020 0.00072
Ga19 -0.00060 0.00021 0.00051
Ga20 0.00034 0.00011 0.00062
Ga21 0.00050 0.00054 0.00078
Ga22 -0.00158 0.00030 0.00106
Ga23 0.00020 -0.00010 0.00024
Ga24 -0.00075 -0.00001 -0.00132
Ga25 -0.00018 -0.00032 -0.00002
Ga26 -0.00016 -0.00027 -0.00009
Ba1 -0.00155 -0.00038 0.00028
Ba2 -0.00127 -0.00020 -0.00027
Ba3 0.00008 -0.00046 -0.00043
Ba4 -0.00030 0.00040 -0.00050
Ba5 -0.00144 -0.00015 0.00183
Ba6 0.00029 0.00001 0.00005
Ta1 0.00006 0.00036 0.00263
Ta2 -0.00154 -0.00023 0.00261
Ta3 0.00002 0.00025 -0.00032
Ta4 -0.00118 0.00001 -0.00087
Ta5 0.00057 -0.00040 0.00034
Ta6 -0.01900 0.00798 0.01778
Ta7 -0.04147 -0.00046 -0.02354
Ta8 -0.00716 0.00046 0.00559

Ga1 moved by -0.00096 0.00000 0.01497
Ga1 0.00046 -0.00027 -0.07448
Ga2 0.00079 0.00010 0.00008
Ga3 0.00108 -0.00004 0.00026
Ga4 -0.00815 0.00006 -0.00213
Ga5 0.00010 -0.00009 0.00022
Ga6 0.00160 0.00019 -0.00149
Ga7 0.00103 -0.00055 0.00008
Ga8 0.00036 -0.00026 -0.00543
Ga9 0.00097 0.00007 -0.00064
Ga10 0.00037 0.00018 0.00096
Ga11 0.01047 0.00101 0.00034
Ga12 0.00044 0.00002 0.00025
Ga13 0.00011 0.00012 0.00084
Ga14 0.00169 -0.00041 0.02135
Ga15 -0.00098 -0.00013 -0.00126
Ga16 0.00789 0.00032 0.00784
Ga17 0.00193 0.00020 0.00099
Ga18 -0.00029 -0.00020 0.00061
Ga19 -0.00037 0.00022 0.00026
Ga20 -0.00587 0.00002 0.02221
Ga21 0.00101 0.00061 0.00029
Ga22 -0.00146 0.00031 0.00095
Ga23 0.00041 -0.00018 0.00132
Ga24 -0.00021 0.00005 0.00011
Ga25 -0.00038 -0.00033 0.00007
Ga26 -0.00054 -0.00025 -0.00053
Ba1 0.00135 -0.00028 0.00054
Ba2 -0.00066 -0.00021 0.00014
Ba3 -0.00025 -0.00047 -0.00025
Ba4 -0.00023 0.00040 -0.00082
Ba5 -0.00065 -0.00014 0.00395
Ba6 0.00049 0.00001 -0.00009
Ta1 0.00407 0.00032 0.00224
Ta2 0.00090 -0.00020 0.00269
Ta3 -0.00288 0.00037 -0.00399
Ta4 -0.00316 0.00000 -0.00125
Ta5 -0.00037 -0.00037 -0.00165
Ta6 -0.02602 -0.00048 0.01511
Ta7 0.02029 0.00038 0.01144
Ta8 -0.00538 -0.00007 -0.00114

Ga1 moved by 0.00096 0.00000 -0.01497
Ga1 -0.00086 -0.00025 0.07693
Ga2 0.00037 0.00009 0.00022
Ga3 -0.00077 -0.00005 0.00028
Ga4 0.00863 0.00007 0.00256
Ga5 -0.00025 -0.00010 0.00062
Ga6 0.00279 0.00019 -0.00094
Ga7 0.00072 -0.00057 -0.00078
Ga8 -0.00155 -0.00029 0.00409
Ga9 -0.00049 0.00005 0.00052
Ga10 0.00050 0.00017 0.00032
Ga11 -0.01060 0.00100 -0.00253
Ga12 0.00042 0.00003 0.00034
Ga13 0.00062 0.00013 0.00005
Ga14 -0.00113 -0.00041 -0.02390
Ga15 -0.00107 -0.00013 -0.00117
Ga16 -0.00840 0.00031 -0.00760
Ga17 0.00073 0.00018 -0.00057
Ga18 -0.00069 -0.00021 0.00036
Ga19 -0.00150 0.00024 -0.00043
Ga20 0.00151 0.00004 -0.02182
Ga21 -0.00025 0.00063 0.00003
Ga22 -0.00184 0.00029 0.00120
Ga23 0.00182 -0.00017 -0.00272
Ga24 0.00052 0.00004 -0.00012
Ga25 -0.00059 -0.00031 0.00002
Ga26 0.00201 -0.00027 0.00064
Ba1 -0.00152 -0.00029 0.00135
Ba2 0.00004 -0.00021 -0.00073
Ba3 0.00015 -0.00046 -0.00061
Ba4 -0.00040 0.00041 0.00017
Ba5 0.00004 -0.00012 -0.00362
Ba6 0.00054 0.00002 -0.00006
Ta1 -0.00332 0.00032 0.00037
Ta2 -0.00080 -0.00019 -0.00179
Ta3 0.00210 0.00039 -0.00118
Ta4 0.00043 0.00001 -0.00133
Ta5 0.00116 -0.00037 0.00154
Ta6 0.02666 -0.00050 -0.01261
Ta7 -0.02006 0.00038 -0.00869
Ta8 0.00431 -0.00008 0.00157

Ga2 moved by 0.01494 -0.00137 0.00001
Ga1 -0.00081 -0.00026 0.00131
Ga2 -0.02897 0.00683 -0.01005
Ga3 0.00044 -0.00006 0.00025
Ga4 0.00008 0.00006 0.00030
Ga5 -0.00031 -0.00011 0.00027
Ga6 0.00290 0.00019 -0.00110
Ga7 0.00075 -0.00055 0.00052
Ga8 -0.00033 -0.00028 -0.00072
Ga9 0.00006 0.00006 -0.00005
Ga10 0.00027 0.00018 0.00051
Ga11 -0.00024 0.00101 -0.00118
Ga12 -0.00084 -0.00030 -0.00003
Ga13 0.00005 0.00022 0.00031
Ga14 0.00023 -0.00041 -0.00054
Ga15 0.01843 -0.00246 0.00059
Ga16 -0.00027 0.00032 0.00032
Ga17 0.00135 0.00018 0.00008
Ga18 0.00348 -0.00009 0.00122
Ga19 -0.00096 0.00024 -0.00011
Ga20 -0.00228 0.00003 -0.00061
Ga21 0.00014 0.00061 0.00015
Ga22 -0.00139 0.00023 -0.00086
Ga23 0.00117 -0.00018 -0.00069
Ga24 -0.00008 0.00005 0.00013
Ga25 -0.00830 -0.00381 0.00142
Ga26 0.00005 -0.00027 0.00008
Ba1 0.00010 -0.00028 0.00082
Ba2 0.00279 -0.00034 -0.00104
Ba3 -0.00099 -0.00046 0.00049
Ba4 0.00725 -0.00013 0.00423
Ba5 -0.00038 -0.00014 0.00025
Ba6 0.00495 0.00002 0.00362
Ta1 0.00108 0.00033 0.00117
Ta2 0.00107 -0.00022 0.00012
Ta3 -0.00029 0.00039 -0.00270
Ta4 -0.00137 0.00003 -0.00124
Ta5 0.00082 -0.00047 0.00013
Ta6 0.00036 -0.00050 0.00110
Ta7 0.00056 0.00038 0.00144
Ta8 -0.00056 -0.00007 0.00012

Ga2 moved by -0.01494 0.00137 -0.00001
Ga1 -0.00062 -0.00026 0.00091
Ga2 0.02961 -0.00659 0.01008
Ga3 -0.00012 -0.00004 0.00029
Ga4 0.00013 0.00006 0.00009
Ga5 0.00016 -0.00009 0.00056
Ga6 0.00150 0.00019 -0.00129
Ga7 0.00104 -0.00058 -0.00121
Ga8 -0.00071 -0.00027 -0.00055
Ga9 0.00043 0.00006 -0.00008
Ga10 0.00059 0.00018 0.00076
Ga11 -0.00009 0.00099 -0.00103
Ga12 0.00170 0.00036 0.00088
Ga13 0.00071 0.00002 0.00055
Ga14 0.00023 -0.00041 -0.00053
Ga15 -0.02011 0.00200 -0.00290
Ga16 -0.00003 0.00031 0.00003
Ga17 0.00133 0.00020 0.00037
Ga18 -0.00445 -0.00032 -0.00022
Ga19 -0.00093 0.00022 -0.00005
Ga20 -0.00199 0.00003 -0.00039
Ga21 0.00057 0.00063 0.00017
Ga22 -0.00194 0.00036 0.00299
Ga23 0.00106 -0.00017 -0.00068
Ga24 0.00037 0.00005 -0.00013
Ga25 0.00746 0.00330 -0.00144
Ga26 0.00144 -0.00024 0.00003
Ba1 -0.00026 -0.00029 0.00107
Ba2 -0.00346 -0.00008 0.00050
Ba3 0.00104 -0.00048 -0.00137
Ba4 -0.00802 0.00099 -0.00503
Ba5 -0.00022 -0.00012 0.00010
Ba6 -0.00388 0.00000 -0.00363
Ta1 -0.00032 0.00031 0.00142
Ta2 -0.00110 -0.00017 0.00075
Ta3 -0.00021 0.00037 -0.00230
Ta4 -0.00137 -0.00003 -0.00132
Ta5 -0.00004 -0.00028 -0.00024
Ta6 0.00059 -0.00049 0.00129
Ta7 0.00002 0.00038 0.00132
Ta8 -0.00010 -0.00008 0.00026

Ga2 moved by -0.00096 0.00000 0.01497
Ga1 -0.00062 -0.00024 0.00103
Ga2 -0.00745 0.00010 -0.08769
Ga3 -0.00012 -0.00005 -0.00015
Ga4 0.00008 0.00006 0.00006
Ga5 -0.00001 -0.00009 0.00046
Ga6 0.00160 0.00018 -0.00006
Ga7 0.00101 -0.00056 -0.00001
Ga8 -0.00055 -0.00029 -0.00049
Ga9 0.00023 0.00006 -0.00002
Ga10 0.00028 0.00018 0.00051
Ga11 -0.00027 0.00101 -0.00087
Ga12 -0.00269 0.00003 0.04652
Ga13 -0.00021 0.00013 0.00118
Ga14 0.00018 -0.00042 -0.00050
Ga15 0.00645 -0.00013 -0.00262
Ga16 -0.00020 0.00031 0.00009
Ga17 0.00156 0.00018 0.00001
Ga18 0.00168 -0.00021 0.00055
Ga19 -0.00063 0.00023 0.00007
Ga20 -0.00200 0.00004 -0.00050
Ga21 -0.00015 0.00062 0.00020
Ga22 -0.00544 0.00030 0.00045
Ga23 0.00121 -0.00017 -0.00052
Ga24 0.00040 0.00005 -0.00007
Ga25 -0.00803 -0.00032 0.02493
Ga26 0.00036 -0.00026 0.00036
Ba1 -0.00005 -0.00029 0.00092
Ba2 -0.00061 -0.00021 0.00069
Ba3 0.00001 -0.00047 -0.00053
Ba4 0.00548 0.00040 0.00078
Ba5 -0.00046 -0.00013 0.00018
Ba6 0.00930 0.00002 0.01349
Ta1 0.00153 0.00031 0.00126
Ta2 0.00063 -0.00020 0.00054
Ta3 -0.00030 0.00038 -0.00266
Ta4 -0.00109 -0.00001 -0.00086
Ta5 -0.00113 -0.00037 0.00027
Ta6 0.00044 -0.00050 0.00116
Ta7 0.00024 0.00038 0.00143
Ta8 -0.00064 -0.00007 0.00038

Ga2 moved by 0.00096 0.00000 -0.01497
Ga1 -0.00082 -0.00027 0.00119
Ga2 0.00881 0.00009 0.09026
Ga3 0.00044 -0.00004 0.00067
Ga4 0.00013 0.00006 0.00034
Ga5 -0.00017 -0.00010 0.00037
Ga6 0.00282 0.00020 -0.00239
Ga7 0.00077 -0.00056 -0.00068
Ga8 -0.00049 -0.00026 -0.00080
Ga9 0.00026 0.00006 -0.00012
Ga10 0.00058 0.00017 0.00076
Ga11 -0.00005 0.00099 -0.00134
Ga12 0.00359 0.00002 -0.04878
Ga13 0.00093 0.00012 -0.00031
Ga14 0.00029 -0.00041 -0.00057
Ga15 -0.00869 -0.00013 0.00012
Ga16 -0.00011 0.00031 0.00026
Ga17 0.00113 0.00020 0.00042
Ga18 -0.00266 -0.00020 0.00042
Ga19 -0.00123 0.00023 -0.00022
Ga20 -0.00226 0.00003 -0.00049
Ga21 0.00087 0.00062 0.00011
Ga22 0.00208 0.00030 0.00175
Ga23 0.00103 -0.00018 -0.00084
Ga24 -0.00013 0.00004 0.00006
Ga25 0.00685 -0.00032 -0.02459
Ga26 0.00109 -0.00025 -0.00023
Ba1 -0.00012 -0.00028 0.00097
Ba2 -0.00004 -0.00021 -0.00124
Ba3 -0.00009 -0.00046 -0.00031
Ba4 -0.00618 0.00041 -0.00145
Ba5 -0.00015 -0.00013 0.00016
Ba6 -0.00795 0.00001 -0.01326
Ta1 -0.00078 0.00033 0.00132
Ta2 -0.00067 -0.00019 0.00034
Ta3 -0.00021 0.00038 -0.00234
Ta4 -0.00163 0.00002 -0.00171
Ta5 0.00196 -0.00038 -0.00039
Ta6 0.00050 -0.00049 0.00123
Ta7 0.00034 0.00038 0.00133
Ta8 -0.00002 -0.00008 -0.00001

Ga3 moved by 0.01494 -0.00137 0.00001
Ga1 -0.00058 -0.00027 0.00205
Ga2 0.00086 0.00009 -0.00011
Ga3 -0.05230 0.00580 -0.00875
Ga4 0.00061 0.00005 0.00080
Ga5 -0.00002 -0.00010 0.00047
Ga6 0.00211 0.00019 -0.00110
Ga7 0.00118 -0.00057 -0.00045
Ga8 0.00080 -0.00031 -0.00034
Ga9 -0.00715 -0.00364 0.00450
Ga10 0.00051 0.00017 0.00045
Ga11 -0.00120 0.00099 -0.00197
Ga12 0.00009 0.00002 0.00026
Ga13 0.00032 0.00011 0.00034
Ga14 0.00088 -0.00041 -0.00168
Ga15 -0.00102 -0.00013 -0.00091
Ga16 -0.00020 0.00033 -0.00013
Ga17 0.00423 0.00005 -0.00088
Ga18 0.00151 -0.00021 0.00112
Ga19 0.00192 0.00034 0.00163
Ga20 -0.00224 0.00001 -0.00022
Ga21 -0.00028 0.00062 0.00011
Ga22 -0.00170 0.00030 0.00037
Ga23 0.02911 0.00052 0.00923
Ga24 0.00010 0.00003 0.00020
Ga25 0.00068 -0.00030 -0.00005
Ga26 -0.00327 -0.00096 -0.00189
Ba1 0.01123 -0.00152 -0.00475
Ba2 0.00336 -0.00018 -0.00432
Ba3 0.00037 -0.00046 -0.00034
Ba4 0.00712 -0.00039 0.00352
Ba5 0.00027 -0.00016 0.00063
Ba6 0.00027 0.00002 0.00011
Ta1 0.00018 0.00033 0.00160
Ta2 0.00144 -0.00022 0.00068
Ta3 0.00056 0.00041 -0.00363
Ta4 -0.00146 0.00001 -0.00090
Ta5 0.00114 -0.00036 -0.00022
Ta6 0.00032 -0.00049 0.00319
Ta7 0.00203 0.00039 0.00158
Ta8 -0.00181 -0.00008 -0.00019

Ga3 moved by -0.01494 0.00137 -0.00001
Ga1 -0.00086 -0.00025 0.00019
Ga2 0.00030 0.00010 0.00041
Ga3 0.05349 -0.00594 0.01017
Ga4 -0.00042 0.00007 -0.00043
Ga5 -0.00013 -0.00009 0.00037
Ga6 0.00228 0.00018 -0.00132
Ga7 0.00059 -0.00055 -0.00024
Ga8 -0.00184 -0.00024 -0.00096
Ga9 0.00779 0.00382 -0.00458
Ga10 0.00035 0.00019 0.00083
Ga11 0.00084 0.00102 -0.00025
Ga12 0.00076 0.00004 0.00034
Ga13 0.00043 0.00014 0.00055
Ga14 -0.00044 -0.00041 0.00061
Ga15 -0.00103 -0.00013 -0.00152
Ga16 -0.00010 0.00029 0.00048
Ga17 -0.00152 0.00033 0.00135
Ga18 -0.00250 -0.00021 -0.00014
Ga19 -0.00384 0.00012 -0.00177
Ga20 -0.00204 0.00005 -0.00078
Ga21 0.00101 0.00062 0.00020
Ga22 -0.00160 0.00030 0.00178
Ga23 -0.02795 -0.00089 -0.01158
Ga24 0.00018 0.00006 -0.00021
Ga25 -0.00165 -0.00033 0.00013
Ga26 0.00484 0.00044 0.00188
Ba1 -0.01160 0.00103 0.00677
Ba2 -0.00391 -0.00023 0.00351
Ba3 -0.00045 -0.00047 -0.00052
Ba4 -0.00758 0.00114 -0.00394
Ba5 -0.00084 -0.00009 -0.00027
Ba6 0.00076 0.00000 -0.00025
Ta1 0.00059 0.00031 0.00096
Ta2 -0.00144 -0.00017 0.00018
Ta3 -0.00110 0.00034 -0.00140
Ta4 -0.00129 0.00000 -0.00167
Ta5 -0.00039 -0.00038 0.00013
Ta6 0.00063 -0.00051 -0.00080
Ta7 -0.00148 0.00037 0.00120
Ta8 0.00115 -0.00007 0.00058

Ga3 moved by -0.00096 0.00000 0.01497
Ga1 -0.00010 -0.00026 0.00109
Ga2 0.00054 0.00009 -0.00025
Ga3 -0.00554 -0.00004 -0.08033
Ga4 -0.00001 0.00006 -0.00011
Ga5 -0.00016 -0.00010 0.00040
Ga6 0.00212 0.00019 -0.00126
Ga7 0.00089 -0.00057 -0.00023
Ga8 -0.00096 -0.00027 -0.00152
Ga9 -0.00586 0.00006 0.02581
Ga10 0.00046 0.00018 0.00060
Ga11 -0.00108 0.00100 -0.00091
Ga12 0.00037 0.00003 0.00055
Ga13 0.00022 0.00013 0.00065
Ga14 0.00065 -0.00041 0.00003
Ga15 -0.00113 -0.00013 -0.00109
Ga16 -0.00019 0.00031 0.00033
Ga17 0.00027 0.00019 0.00295
Ga18 0.00017 -0.00021 0.00035
Ga19 -0.00063 0.00023 -0.00093
Ga20 -0.00204 0.00003 -0.00069
Ga21 0.00027 0.00064 0.00023
Ga22 -0.00183 0.00030 0.00073
Ga23 0.02244 -0.00017 0.01259
Ga24 -0.00012 0.00005 0.00005
Ga25 -0.00017 -0.00032 0.00059
Ga26 -0.00034 -0.00025 0.02391
Ba1 -0.00751 -0.00028 0.00219
Ba2 -0.00880 -0.00021 0.01014
Ba3 0.00001 -0.00047 -0.00049
Ba4 0.00807 0.00040 0.00322
Ba5 0.00092 -0.00013 0.00081
Ba6 0.00052 0.00001 -0.00002
Ta1 0.00108 0.00032 0.00127
Ta2 0.00020 -0.00020 0.00065
Ta3 -0.00128 0.00037 -0.00281
Ta4 -0.00130 0.00002 -0.00124
Ta5 0.00030 -0.00038 -0.00011
Ta6 0.00043 -0.00049 0.00132
Ta7 -0.00023 0.00036 0.00129
Ta8 -0.00067 -0.00008 0.00021

Ga3 moved by 0.00096 0.00000 -0.01497
Ga1 -0.00135 -0.00026 0.00114
Ga2 0.00062 0.00009 0.00055
Ga3 0.00645 -0.00005 0.07985
Ga4 0.00024 0.00006 0.00050
Ga5 0.00001 -0.00009 0.00043
Ga6 0.00226 0.00019 -0.00115
Ga7 0.00088 -0.00055 -0.00047
Ga8 -0.00007 -0.00028 0.00023
Ga9 0.00611 0.00006 -0.02631
Ga10 0.00040 0.00018 0.00067
Ga11 0.00077 0.00100 -0.00132
Ga12 0.00050 0.00002 0.00004
Ga13 0.00052 0.00012 0.00024
Ga14 -0.00020 -0.00041 -0.00110
Ga15 -0.00093 -0.00013 -0.00133
Ga16 -0.00010 0.00031 0.00001
Ga17 0.00243 0.00019 -0.00242
Ga18 -0.00117 -0.00020 0.00062
Ga19 -0.00125 0.00023 0.00077
Ga20 -0.00225 0.00003 -0.00031
Ga21 0.00046 0.00060 0.00009
Ga22 -0.00147 0.00030 0.00142
Ga23 -0.02077 -0.00018 -0.01419
Ga24 0.00041 0.00004 -0.00006
Ga25 -0.00081 -0.00032 -0.00052
Ga26 0.00164 -0.00026 -0.02195
Ba1 0.00729 -0.00029 -0.00032
Ba2 0.00850 -0.00022 -0.01102
Ba3 -0.00009 -0.00046 -0.00036
Ba4 -0.00860 0.00041 -0.00386
Ba5 -0.00151 -0.00013 -0.00047
Ba6 0.00052 0.00001 -0.00013
Ta1 -0.00030 0.00031 0.00130
Ta2 -0.00025 -0.00019 0.00023
Ta3 0.00077 0.00038 -0.00220
Ta4 -0.00144 -0.00001 -0.00132
Ta5 0.00045 -0.00037 -0.00001
Ta6 0.00055 -0.00050 0.00106
Ta7 0.00078 0.00039 0.00147
Ta8 0.00001 -0.00007 0.00017

Ga4 moved by 0.01494 -0.00137 0.00001
Ga1 0.01315 0.00014 -0.00610
Ga2 0.00055 0.00010 0.00012
Ga3 0.00071 -0.00006 0.00019
Ga4 -0.07271 0.00199 0.00901
Ga5 0.00001 -0.00009 0.00034
Ga6 0.00225 0.00019 -0.00118
Ga7 0.00104 -0.00058 -0.00048
Ga8 0.00643 -0.00196 -0.00913
Ga9 -0.00082 0.00013 0.00071
Ga10 -0.00003 0.00019 0.00079
Ga11 0.00393 0.00212 -0.00426
Ga12 0.00032 0.00003 0.00033
Ga13 0.00049 0.00012 0.00048
Ga14 0.01748 -0.00061 0.00998
Ga15 -0.00123 -0.00013 -0.00110
Ga16 0.00289 0.00027 -0.00123
Ga17 -0.00055 0.00023 0.00191
Ga18 -0.00030 -0.00020 0.00047
Ga19 -0.00093 0.00017 -0.00110
Ga20 -0.00258 -0.00009 0.00037
Ga21 0.00025 0.00064 0.00010
Ga22 -0.00178 0.00030 0.00096
Ga23 0.01649 -0.00049 -0.00424
Ga24 0.00077 0.00002 -0.00027
Ga25 -0.00041 -0.00033 0.00008
Ga26 0.00084 -0.00024 0.00042
Ba1 0.01048 -0.00076 0.00959
Ba2 0.00036 -0.00018 -0.00026
Ba3 0.00001 -0.00046 -0.00036
Ba4 -0.00042 0.00038 -0.00053
Ba5 -0.00302 -0.00079 -0.00150
Ba6 0.00051 0.00001 -0.00009
Ta1 0.00029 0.00033 0.00142
Ta2 0.00005 -0.00015 0.00113
Ta3 -0.00069 0.00043 -0.00453
Ta4 -0.00080 -0.00007 -0.00107
Ta5 0.00072 -0.00037 0.00020
Ta6 0.00598 -0.00041 -0.00365
Ta7 0.00136 0.00032 0.00209
Ta8 -0.00108 -0.00010 0.00040

Ga4 moved by -0.01494 0.00137 -0.00001
Ga1 -0.01541 -0.00069 0.00882
Ga2 0.00060 0.00009 0.00018
Ga3 -0.00032 -0.00002 0.00037
Ga4 0.07334 -0.00188 -0.00816
Ga5 -0.00017 -0.00010 0.00050
Ga6 0.00214 0.00019 -0.00124
Ga7 0.00073 -0.00054 -0.00021
Ga8 -0.00731 0.00153 0.00797
Ga9 0.00133 -0.00001 -0.00084
Ga10 0.00089 0.00017 0.00048
Ga11 -0.00421 -0.00013 0.00193
Ga12 0.00055 0.00003 0.00026
Ga13 0.00026 0.00013 0.00041
Ga14 -0.01780 -0.00023 -0.01176
Ga15 -0.00082 -0.00013 -0.00133
Ga16 -0.00326 0.00035 0.00156
Ga17 0.00328 0.00015 -0.00148
Ga18 -0.00068 -0.00021 0.00050
Ga19 -0.00095 0.00029 0.00095
Ga20 -0.00169 0.00016 -0.00137
Ga21 0.00047 0.00060 0.00022
Ga22 -0.00152 0.00030 0.00119
Ga23 -0.01330 0.00014 0.00241
Ga24 -0.00048 0.00007 0.00027
Ga25 -0.00055 -0.00031 0.00000
Ga26 0.00064 -0.00028 -0.00035
Ba1 -0.01043 0.00015 -0.00750
Ba2 -0.00100 -0.00024 -0.00034
Ba3 -0.00008 -0.00047 -0.00050
Ba4 -0.00021 0.00043 -0.00012
Ba5 0.00240 0.00053 0.00192
Ba6 0.00052 0.00002 -0.00005
Ta1 0.00051 0.00031 0.00117
Ta2 -0.00002 -0.00023 -0.00027
Ta3 0.00012 0.00034 -0.00048
Ta4 -0.00196 0.00008 -0.00152
Ta5 0.00003 -0.00038 -0.00032
Ta6 -0.00511 -0.00058 0.00608
Ta7 -0.00095 0.00044 0.00068
Ta8 0.00045 -0.00006 -0.00006

Ga4 moved by -0.00096 0.00000 0.01497
Ga1 -0.00945 -0.00026 -0.00126
Ga2 0.00068 0.00010 0.00002
Ga3 0.00074 -0.00005 0.00003
Ga4 0.01380 0.00005 -0.06512
Ga5 -0.00009 -0.00010 0.00018
Ga6 0.00231 0.00018 -0.00136
Ga7 0.00110 -0.00056 -0.00036
Ga8 -0.01243 -0.00027 0.01059
Ga9 0.00084 0.00006 0.00041
Ga10 0.00079 0.00018 0.00051
Ga11 0.00335 0.00101 0.01728
Ga12 0.00046 0.00003 0.00040
Ga13 0.00047 0.00013 0.00042
Ga14 0.00234 -0.00041 0.00948
Ga15 -0.00108 -0.00013 -0.00124
Ga16 -0.00174 0.00031 0.00089
Ga17 -0.00128 0.00019 0.00009
Ga18 -0.00046 -0.00020 0.00029
Ga19 -0.00130 0.00023 0.00037
Ga20 -0.00117 0.00004 -0.00098
Ga21 -0.00004 0.00062 0.00019
Ga22 -0.00162 0.00029 0.00101
Ga23 -0.00196 -0.00017 0.00565
Ga24 0.00093 0.00004 0.00011
Ga25 -0.00068 -0.00032 0.00028
Ga26 0.00189 -0.00027 -0.00064
Ba1 0.00415 -0.00029 0.00285
Ba2 -0.00062 -0.00021 -0.00022
Ba3 -0.00014 -0.00046 -0.00049
Ba4 -0.00035 0.00040 0.00030
Ba5 -0.00020 -0.00013 0.01604
Ba6 0.00045 0.00001 0.00001
Ta1 0.00097 0.00033 0.00174
Ta2 0.00100 -0.00019 0.00101
Ta3 -0.00101 0.00036 -0.00059
Ta4 -0.00150 0.00002 -0.00163
Ta5 0.00020 -0.00038 0.00019
Ta6 0.00077 -0.00049 0.00070
Ta7 -0.00158 0.00037 0.00232
Ta8 0.00148 -0.00008 0.00054

Ga4 moved by 0.00096 0.00000 -0.01497
Ga1 0.00783 -0.00026 0.00345
Ga2 0.00047 0.00009 0.00028
Ga3 -0.00043 -0.00004 0.00054
Ga4 -0.01292 0.00007 0.06488
Ga5 -0.00006 -0.00010 0.00065
Ga6 0.00207 0.00020 -0.00105
Ga7 0.00068 -0.00056 -0.00033
Ga8 0.01098 -0.00028 -0.01174
Ga9 -0.00034 0.00006 -0.00057
Ga10 0.00007 0.00018 0.00077
Ga11 -0.00370 0.00099 -0.01830
Ga12 0.00041 0.00003 0.00020
Ga13 0.00028 0.00012 0.00047
Ga14 -0.00235 -0.00041 -0.01077
Ga15 -0.00097 -0.00013 -0.00119
Ga16 0.00143 0.00032 -0.00052
Ga17 0.00394 0.00019 0.00029
Ga18 -0.00052 -0.00021 0.00068
Ga19 -0.00057 0.00023 -0.00052
Ga20 -0.00303 0.00003 -0.00004
Ga21 0.00077 0.00062 0.00013
Ga22 -0.00167 0.00031 0.00114
Ga23 0.00439 -0.00018 -0.00704
Ga24 -0.00064 0.00005 -0.00012
Ga25 -0.00028 -0.00031 -0.00019
Ga26 -0.00041 -0.00025 0.00074
Ba1 -0.00421 -0.00028 -0.00094
Ba2 0.00000 -0.00021 -0.00039
Ba3 0.00006 -0.00047 -0.00036
Ba4 -0.00026 0.00041 -0.00095
Ba5 -0.00036 -0.00013 -0.01612
Ba6 0.00057 0.00001 -0.00015
Ta1 -0.00021 0.00031 0.00084
Ta2 -0.00101 -0.00020 -0.00013
Ta3 0.00048 0.00040 -0.00442
Ta4 -0.00125 -0.00001 -0.00094
Ta5 0.00055 -0.00036 -0.00029
Ta6 0.00014 -0.00050 0.00171
Ta7 0.00218 0.00038 0.00046
Ta8 -0.00208 -0.00007 -0.00015

Ga5 moved by 0.01494 -0.00137 0.00001
Ga1 -0.00094 -0.00025 0.00128
Ga2 0.00035 0.00008 0.00021
Ga3 0.00022 -0.00005 0.00019
Ga4 0.00020 0.00006 0.00019
Ga5 -0.11410 0.01325 0.02199
Ga6 0.02717 -0.00375 -0.00039
Ga7 -0.00094 -0.00075 -0.00189
Ga8 -0.00051 -0.00029 -0.00077
Ga9 0.00028 0.00007 -0.00014
Ga10 0.00502 0.00031 0.00202
Ga11 -0.00021 0.00102 -0.00129
Ga12 0.00069 0.00004 0.00027
Ga13 0.00211 0.00003 0.00272
Ga14 0.00053 -0.00038 -0.00057
Ga15 -0.00022 -0.00015 -0.00118
Ga16 -0.00013 0.00032 0.00012
Ga17 0.00140 0.00018 0.00032
Ga18 -0.00060 -0.00020 0.00036
Ga19 -0.00094 0.00023 0.00005
Ga20 -0.00176 0.00004 -0.00043
Ga21 0.00076 0.00068 0.00023
Ga22 -0.00226 0.00033 0.00177
Ga23 0.00113 -0.00017 -0.00068
Ga24 0.00231 0.00004 -0.00074
Ga25 0.00027 -0.00033 0.00006
Ga26 0.00077 -0.00026 0.00009
Ba1 0.00008 -0.00028 0.00095
Ba2 -0.00056 -0.00021 -0.00030
Ba3 0.00862 -0.00059 -0.01045
Ba4 -0.00046 0.00040 -0.00030
Ba5 -0.00044 -0.00013 0.00033
Ba6 0.00098 0.00015 0.00011
Ta1 0.00573 -0.00566 0.01493
Ta2 -0.00196 -0.00012 -0.00174
Ta3 -0.00245 0.00038 -0.00086
Ta4 0.06570 0.00000 -0.02906
Ta5 -0.00085 -0.00378 -0.00025
Ta6 0.00118 -0.00045 0.00192
Ta7 0.00396 0.00036 0.00099
Ta8 -0.00013 -0.00018 -0.00007

Ga5 moved by -0.01494 0.00137 -0.00001
Ga1 -0.00049 -0.00027 0.00096
Ga2 0.00082 0.00011 0.00009
Ga3 0.00011 -0.00004 0.00035
Ga4 0.00002 0.00006 0.00021
Ga5 0.11125 -0.01332 -0.02032
Ga6 -0.02296 0.00445 -0.00199
Ga7 0.00270 -0.00038 0.00126
Ga8 -0.00054 -0.00026 -0.00050
Ga9 0.00021 0.00005 0.00000
Ga10 -0.00411 0.00005 -0.00065
Ga11 -0.00012 0.00099 -0.00092
Ga12 0.00017 0.00002 0.00033
Ga13 -0.00136 0.00022 -0.00180
Ga14 -0.00007 -0.00044 -0.00050
Ga15 -0.00187 -0.00011 -0.00126
Ga16 -0.00011 0.00031 0.00022
Ga17 0.00128 0.00020 0.00011
Ga18 -0.00038 -0.00021 0.00062
Ga19 -0.00093 0.00023 -0.00020
Ga20 -0.00249 0.00002 -0.00057
Ga21 -0.00006 0.00056 0.00005
Ga22 -0.00106 0.00027 0.00038
Ga23 0.00111 -0.00018 -0.00068
Ga24 -0.00202 0.00005 0.00072
Ga25 -0.00125 -0.00031 0.00002
Ga26 0.00069 -0.00026 0.00002
Ba1 -0.00024 -0.00029 0.00094
Ba2 -0.00005 -0.00021 -0.00030
Ba3 -0.00877 -0.00034 0.00981
Ba4 -0.00016 0.00041 -0.00035
Ba5 -0.00018 -0.00014 0.00001
Ba6 -0.00015 -0.00012 -0.00035
Ta1 -0.00498 0.00595 -0.01196
Ta2 0.00192 -0.00027 0.00252
Ta3 0.00187 0.00038 -0.00414
Ta4 -0.06530 0.00004 0.02499
Ta5 0.00156 0.00288 0.00015
Ta6 -0.00025 -0.00054 0.00045
Ta7 -0.00329 0.00039 0.00179
Ta8 -0.00050 0.00003 0.00047

Ga5 moved by -0.00096 0.00000 0.01497
Ga1 -0.00074 -0.00027 0.00090
Ga2 0.00045 0.00010 0.00018
Ga3 0.00021 -0.00005 0.00026
Ga4 0.00002 0.00006 -0.00004
Ga5 0.02797 -0.00009 -0.08529
Ga6 0.00115 0.00018 -0.00400
Ga7 0.00381 -0.00056 0.02479
Ga8 -0.00078 -0.00027 -0.00034
Ga9 0.00024 0.00006 -0.00008
Ga10 0.00596 0.00018 0.00180
Ga11 -0.00022 0.00100 -0.00083
Ga12 0.00057 0.00003 0.00043
Ga13 0.00489 0.00013 0.00329
Ga14 0.00014 -0.00041 -0.00052
Ga15 -0.00123 -0.00013 -0.00041
Ga16 0.00072 0.00032 0.00026
Ga17 0.00143 0.00019 0.00018
Ga18 -0.00019 -0.00020 0.00032
Ga19 -0.00091 0.00023 -0.00010
Ga20 -0.00239 0.00003 -0.00049
Ga21 0.00012 0.00062 0.00128
Ga22 -0.00066 0.00030 0.00141
Ga23 0.00118 -0.00017 -0.00065
Ga24 -0.00069 0.00005 -0.00028
Ga25 -0.00065 -0.00032 0.00003
Ga26 0.00067 -0.00026 0.00007
Ba1 -0.00001 -0.00029 0.00098
Ba2 -0.00023 -0.00021 -0.00041
Ba3 -0.01518 -0.00047 0.01911
Ba4 -0.00050 0.00040 -0.00030
Ba5 -0.00034 -0.00013 0.00005
Ba6 -0.00019 0.00001 0.00017
Ta1 0.00851 0.00031 0.02165
Ta2 0.00178 -0.00020 0.00455
Ta3 0.00023 0.00038 -0.00418
Ta4 -0.02772 0.00000 0.00441
Ta5 -0.00986 -0.00038 0.01062
Ta6 0.00181 -0.00050 0.00166
Ta7 0.00221 0.00038 -0.00101
Ta8 -0.00158 -0.00007 0.00051

Ga5 moved by 0.00096 0.00000 -0.01497
Ga1 -0.00070 -0.00025 0.00132
Ga2 0.00071 0.00009 0.00011
Ga3 0.00012 -0.00004 0.00027
Ga4 0.00019 0.00006 0.00043
Ga5 -0.02908 -0.00010 0.08777
Ga6 0.00352 0.00020 0.00159
Ga7 -0.00203 -0.00056 -0.02705
Ga8 -0.00027 -0.00028 -0.00094
Ga9 0.00024 0.00006 -0.00005
Ga10 -0.00510 0.00018 -0.00059
Ga11 -0.00011 0.00101 -0.00137
Ga12 0.00030 0.00003 0.00017
Ga13 -0.00419 0.00012 -0.00249
Ga14 0.00030 -0.00041 -0.00055
Ga15 -0.00083 -0.00013 -0.00204
Ga16 -0.00105 0.00031 0.00009
Ga17 0.00126 0.00019 0.00025
Ga18 -0.00079 -0.00021 0.00065
Ga19 -0.00095 0.00023 -0.00006
Ga20 -0.00188 0.00003 -0.00051
Ga21 0.00059 0.00062 -0.00098
Ga22 -0.00264 0.00030 0.00075
Ga23 0.00105 -0.00018 -0.00071
Ga24 0.00097 0.00004 0.00028
Ga25 -0.00031 -0.00032 0.00005
Ga26 0.00079 -0.00026 0.00004
Ba1 -0.00016 -0.00028 0.00091
Ba2 -0.00039 -0.00021 -0.00019
Ba3 0.01454 -0.00046 -0.01943
Ba4 -0.00012 0.00041 -0.00035
Ba5 -0.00027 -0.00013 0.00029
Ba6 0.00123 0.00001 -0.00031
Ta1 -0.00743 0.00032 -0.01924
Ta2 -0.00178 -0.00019 -0.00371
Ta3 -0.00074 0.00038 -0.00083
Ta4 0.02561 0.00000 -0.00696
Ta5 0.01096 -0.00037 -0.01097
Ta6 -0.00084 -0.00049 0.00073
Ta7 -0.00160 0.00038 0.00375
Ta8 0.00088 -0.00008 -0.00014

Ga6 moved by 0.01494 -0.00137 0.00001
Ga1 -0.00056 -0.00022 0.00053
Ga2 0.00128 0.00010 -0.00042
Ga3 0.00007 -0.00005 0.00019
Ga4 0.00016 0.00006 0.00032
Ga5 0.02514 -0.00436 0.00085
Ga6 -0.09025 0.00670 0.00450
Ga7 0.00191 -0.00086 -0.00178
Ga8 -0.00070 -0.00030 -0.00068
Ga9 0.00020 0.00006 -0.00018
Ga10 0.00072 0.00022 -0.00006
Ga11 -0.00025 0.00102 -0.00090
Ga12 -0.00043 0.00013 0.00026
Ga13 0.00465 0.00006 -0.00165
Ga14 -0.00013 -0.00039 -0.00057
Ga15 -0.00238 -0.00018 0.00140
Ga16 -0.00022 0.00028 0.00010
Ga17 0.00130 0.00019 0.00026
Ga18 -0.00048 -0.00028 -0.00014
Ga19 -0.00097 0.00022 -0.00004
Ga20 -0.00223 0.00002 -0.00017
Ga21 -0.00006 0.00068 0.00144
Ga22 0.00500 -0.00014 -0.00161
Ga23 0.00105 -0.00019 -0.00072
Ga24 0.00044 0.00003 0.00093
Ga25 -0.00125 -0.00032 0.00148
Ga26 0.00095 -0.00025 0.00010
Ba1 -0.00012 -0.00027 0.00095
Ba2 -0.00032 -0.00023 -0.00082
Ba3 -0.00100 -0.00115 -0.00861
Ba4 -0.00018 0.00045 -0.00034
Ba5 -0.00032 -0.00013 0.00006
Ba6 0.01298 -0.00121 0.01151
Ta1 0.01917 0.00046 0.00369
Ta2 0.00099 -0.00018 -0.00167
Ta3 -0.00105 0.00043 -0.00207
Ta4 0.00130 0.00009 0.00103
Ta5 0.01896 -0.00031 -0.01274
Ta6 -0.00020 -0.00058 0.00152
Ta7 0.00394 0.00044 0.00278
Ta8 0.00291 -0.00002 0.00128

Ga6 moved by -0.01494 0.00137 -0.00001
Ga1 -0.00087 -0.00030 0.00170
Ga2 -0.00012 0.00009 0.00071
Ga3 0.00025 -0.00004 0.00035
Ga4 0.00005 0.00006 0.00007
Ga5 -0.02500 0.00383 -0.00001
Ga6 0.09260 -0.00609 -0.00703
Ga7 -0.00015 -0.00027 0.00115
Ga8 -0.00035 -0.00025 -0.00060
Ga9 0.00028 0.00006 0.00005
Ga10 0.00015 0.00014 0.00132
Ga11 -0.00007 0.00099 -0.00131
Ga12 0.00127 -0.00007 0.00035
Ga13 -0.00391 0.00019 0.00266
Ga14 0.00060 -0.00043 -0.00051
Ga15 0.00028 -0.00008 -0.00381
Ga16 -0.00008 0.00035 0.00025
Ga17 0.00139 0.00019 0.00017
Ga18 -0.00055 -0.00013 0.00109
Ga19 -0.00090 0.00024 -0.00011
Ga20 -0.00203 0.00004 -0.00082
Ga21 0.00081 0.00056 -0.00115
Ga22 -0.00883 0.00074 0.00403
Ga23 0.00119 -0.00016 -0.00064
Ga24 -0.00017 0.00006 -0.00091
Ga25 0.00030 -0.00032 -0.00136
Ga26 0.00050 -0.00026 0.00002
Ba1 -0.00004 -0.00030 0.00094
Ba2 -0.00031 -0.00019 0.00023
Ba3 0.00097 0.00023 0.00764
Ba4 -0.00043 0.00037 -0.00032
Ba5 -0.00029 -0.00013 0.00029
Ba6 -0.01222 0.00131 -0.01192
Ta1 -0.01696 0.00019 -0.00047
Ta2 -0.00109 -0.00020 0.00255
Ta3 0.00051 0.00033 -0.00291
Ta4 -0.00383 -0.00009 -0.00362
Ta5 -0.01723 -0.00043 0.01200
Ta6 0.00113 -0.00041 0.00083
Ta7 -0.00333 0.00032 -0.00003
Ta8 -0.00353 -0.00013 -0.00088

Ga6 moved by -0.00096 0.00000 0.01497
Ga1 -0.00065 -0.00025 0.00088
Ga2 0.00064 0.00009 0.00135
Ga3 0.00028 -0.00004 0.00022
Ga4 0.00013 0.00007 0.00003
Ga5 -0.00100 -0.00009 -0.00236
Ga6 0.01402 0.00019 -0.05838
Ga7 -0.00102 -0.00055 0.00409
Ga8 -0.00060 -0.00028 -0.00055
Ga9 0.00010 0.00006 0.00003
Ga10 0.00026 0.00017 0.00023
Ga11 -0.00027 0.00098 -0.00093
Ga12 0.00199 0.00003 0.00035
Ga13 0.00221 0.00012 0.01902
Ga14 -0.00034 -0.00041 -0.00032
Ga15 -0.00105 -0.00013 -0.00185
Ga16 -0.00031 0.00032 -0.00032
Ga17 0.00138 0.00019 0.00021
Ga18 -0.00006 -0.00020 -0.00034
Ga19 -0.00107 0.00022 -0.00013
Ga20 -0.00223 0.00003 -0.00044
Ga21 0.00273 0.00061 0.00314
Ga22 -0.00295 0.00030 0.00465
Ga23 0.00105 -0.00017 -0.00064
Ga24 0.00090 0.00004 -0.00002
Ga25 -0.00032 -0.00032 -0.00010
Ga26 0.00060 -0.00025 0.00010
Ba1 0.00004 -0.00028 0.00087
Ba2 0.00010 -0.00020 0.00025
Ba3 -0.00370 -0.00046 0.01625
Ba4 -0.00064 0.00040 -0.00022
Ba5 -0.00036 -0.00013 0.00026
Ba6 0.00907 0.00001 0.00129
Ta1 -0.00176 0.00031 0.00520
Ta2 0.00053 -0.00019 -0.00139
Ta3 0.00031 0.00038 -0.00203
Ta4 -0.00496 -0.00001 0.00060
Ta5 -0.01850 -0.00037 0.00880
Ta6 0.00054 -0.00048 0.00153
Ta7 0.00508 0.00038 0.00091
Ta8 -0.00017 -0.00008 -0.00022

Ga6 moved by 0.00096 0.00000 -0.01497
Ga1 -0.00079 -0.00026 0.00134
Ga2 0.00054 0.00009 -0.00106
Ga3 0.00005 -0.00005 0.00031
Ga4 0.00008 0.00005 0.00036
Ga5 0.00063 -0.00010 0.00317
Ga6 -0.00942 0.00018 0.05742
Ga7 0.00278 -0.00057 -0.00482
Ga8 -0.00045 -0.00027 -0.00072
Ga9 0.00038 0.00006 -0.00016
Ga10 0.00061 0.00018 0.00103
Ga11 -0.00006 0.00102 -0.00127
Ga12 -0.00111 0.00003 0.00027
Ga13 -0.00159 0.00013 -0.01975
Ga14 0.00080 -0.00041 -0.00075
Ga15 -0.00100 -0.00013 -0.00059
Ga16 0.00001 0.00031 0.00068
Ga17 0.00130 0.00019 0.00023
Ga18 -0.00093 -0.00021 0.00130
Ga19 -0.00079 0.00024 -0.00003
Ga20 -0.00204 0.00003 -0.00056
Ga21 -0.00201 0.00063 -0.00279
Ga22 -0.00052 0.00030 -0.00246
Ga23 0.00119 -0.00018 -0.00072
Ga24 -0.00062 0.00005 0.00002
Ga25 -0.00064 -0.00032 0.00019
Ga26 0.00087 -0.00026 0.00001
Ba1 -0.00021 -0.00029 0.00103
Ba2 -0.00071 -0.00022 -0.00084
Ba3 0.00344 -0.00047 -0.01668
Ba4 0.00003 0.00042 -0.00043
Ba5 -0.00024 -0.00013 0.00009
Ba6 -0.00819 0.00001 -0.00144
Ta1 0.00253 0.00032 -0.00270
Ta2 -0.00054 -0.00020 0.00222
Ta3 -0.00085 0.00038 -0.00299
Ta4 0.00222 0.00002 -0.00315
Ta5 0.01989 -0.00038 -0.00906
Ta6 0.00040 -0.00051 0.00082
Ta7 -0.00449 0.00037 0.00185
Ta8 -0.00052 -0.00007 0.00063

Ga7 moved by 0.01494 -0.00137 0.00001
Ga1 -0.00165 -0.00029 0.00121
Ga2 0.00043 0.00011 0.00025
Ga3 0.00046 -0.00004 0.00030
Ga4 0.00026 0.00004 0.00041
Ga5 -0.00189 -0.00029 0.00310
Ga6 0.00320 -0.00011 -0.00305
Ga7 -0.08484 0.01346 -0.02505
Ga8 -0.00024 -0.00025 -0.00107
Ga9 0.00015 0.00006 -0.00002
Ga10 0.00061 0.00022 0.00008
Ga11 0.00025 0.00102 -0.00198
Ga12 0.00018 0.00004 0.00014
Ga13 0.02332 -0.00290 0.00225
Ga14 0.00004 -0.00036 0.00004
Ga15 -0.00025 -0.00013 -0.00203
Ga16 -0.00120 0.00032 0.00021
Ga17 0.00133 0.00019 0.00040
Ga18 0.00019 -0.00022 0.00057
Ga19 -0.00091 0.00023 0.00002
Ga20 -0.00287 0.00001 -0.00067
Ga21 -0.00411 -0.00003 -0.00405
Ga22 -0.00154 0.00021 0.00140
Ga23 0.00116 -0.00018 -0.00072
Ga24 0.00326 0.00002 -0.00021
Ga25 -0.00085 -0.00031 0.00029
Ga26 0.00060 -0.00025 0.00000
Ba1 -0.00027 -0.00027 0.00087
Ba2 -0.00071 -0.00023 -0.00034
Ba3 0.00673 -0.00021 0.01422
Ba4 -0.00025 0.00041 -0.00035
Ba5 -0.00011 -0.00014 0.00052
Ba6 0.00212 0.00028 0.00061
Ta1 -0.00015 0.00067 0.00602
Ta2 0.03994 0.00016 -0.01135
Ta3 0.00036 0.00047 -0.00296
Ta4 0.00674 -0.00005 0.00378
Ta5 0.01234 -0.01138 0.01575
Ta6 0.00046 -0.00062 0.00249
Ta7 -0.00084 0.00022 -0.00133
Ta8 -0.00143 0.00011 0.00026

Ga7 moved by -0.01494 0.00137 -0.00001
Ga1 0.00022 -0.00023 0.00102
Ga2 0.00072 0.00008 0.00004
Ga3 -0.00013 -0.00005 0.00025
Ga4 -0.00005 0.00008 -0.00003
Ga5 0.00175 0.00009 -0.00253
Ga6 0.00115 0.00049 0.00061
Ga7 0.08528 -0.01438 0.02488
Ga8 -0.00082 -0.00030 -0.00021
Ga9 0.00034 0.00006 -0.00012
Ga10 0.00026 0.00014 0.00120
Ga11 -0.00059 0.00098 -0.00021
Ga12 0.00069 0.00002 0.00048
Ga13 -0.02294 0.00342 -0.00144
Ga14 0.00043 -0.00046 -0.00111
Ga15 -0.00184 -0.00012 -0.00037
Ga16 0.00093 0.00031 0.00012
Ga17 0.00136 0.00019 0.00003
Ga18 -0.00115 -0.00019 0.00038
Ga19 -0.00095 0.00023 -0.00018
Ga20 -0.00138 0.00005 -0.00033
Ga21 0.00465 0.00123 0.00436
Ga22 -0.00177 0.00039 0.00075
Ga23 0.00108 -0.00017 -0.00063
Ga24 -0.00290 0.00006 0.00022
Ga25 -0.00014 -0.00033 -0.00020
Ga26 0.00086 -0.00027 0.00011
Ba1 0.00010 -0.00030 0.00102
Ba2 0.00009 -0.00019 -0.00027
Ba3 -0.00677 -0.00073 -0.01524
Ba4 -0.00036 0.00040 -0.00030
Ba5 -0.00050 -0.00012 -0.00018
Ba6 -0.00140 -0.00026 -0.00064
Ta1 0.00092 -0.00002 -0.00335
Ta2 -0.03819 -0.00052 0.01139
Ta3 -0.00082 0.00030 -0.00203
Ta4 -0.00868 0.00006 -0.00581
Ta5 -0.01202 0.01016 -0.01579
Ta6 0.00045 -0.00038 -0.00009
Ta7 0.00134 0.00053 0.00406
Ta8 0.00080 -0.00026 0.00013

Ga7 moved by -0.00096 0.00000 0.01497
Ga1 0.00003 -0.00027 0.00158
Ga2 0.00146 0.00010 0.00053
Ga3 0.00004 -0.00005 0.00038
Ga4 -0.00003 0.00006 0.00016
Ga5 -0.00158 -0.00010 0.02679
Ga6 0.00066 0.00020 0.00332
Ga7 -0.01887 -0.00055 -0.09148
Ga8 -0.00039 -0.00027 -0.00017
Ga9 0.00041 0.00006 -0.00017
Ga10 0.00135 0.00018 0.00161
Ga11 0.00009 0.00100 -0.00069
Ga12 0.00111 0.00003 -0.00020
Ga13 -0.00164 0.00012 0.00053
Ga14 0.00039 -0.00041 -0.00098
Ga15 -0.00151 -0.00013 -0.00172
Ga16 -0.00118 0.00031 0.00093
Ga17 0.00114 0.00019 -0.00001
Ga18 -0.00112 -0.00021 0.00011
Ga19 -0.00085 0.00023 -0.00006
Ga20 -0.00170 0.00003 -0.00044
Ga21 -0.00034 0.00063 0.00659
Ga22 -0.00185 0.00031 0.00100
Ga23 0.00121 -0.00018 -0.00078
Ga24 -0.00011 0.00005 0.00085
Ga25 -0.00007 -0.00032 0.00083
Ga26 0.00118 -0.00026 0.00009
Ba1 -0.00027 -0.00028 0.00112
Ba2 -0.00016 -0.00021 -0.00033
Ba3 0.01401 -0.00047 0.02736
Ba4 -0.00052 0.00041 -0.00024
Ba5 -0.00019 -0.00013 -0.00010
Ba6 -0.00067 0.00000 0.00069
Ta1 0.00028 0.00031 0.00667
Ta2 -0.01292 -0.00022 0.00387
Ta3 -0.00413 0.00039 -0.00092
Ta4 0.00635 0.00001 0.00377
Ta5 0.02180 -0.00036 0.00960
Ta6 -0.00132 -0.00049 -0.00120
Ta7 -0.00111 0.00040 -0.00003
Ta8 0.00103 -0.00007 0.00116

Ga7 moved by 0.00096 0.00000 -0.01497
Ga1 -0.00147 -0.00025 0.00065
Ga2 -0.00029 0.00009 -0.00023
Ga3 0.00029 -0.00004 0.00016
Ga4 0.00025 0.00006 0.00023
Ga5 0.00138 -0.00010 -0.02449
Ga6 0.00373 0.00018 -0.00565
Ga7 0.02008 -0.00057 0.09011
Ga8 -0.00064 -0.00028 -0.00110
Ga9 0.00008 0.00006 0.00004
Ga10 -0.00046 0.00018 -0.00034
Ga11 -0.00042 0.00100 -0.00152
Ga12 -0.00024 0.00003 0.00079
Ga13 0.00269 0.00013 0.00019
Ga14 0.00006 -0.00041 -0.00010
Ga15 -0.00054 -0.00013 -0.00070
Ga16 0.00090 0.00032 -0.00059
Ga17 0.00155 0.00019 0.00044
Ga18 0.00015 -0.00020 0.00086
Ga19 -0.00101 0.00023 -0.00009
Ga20 -0.00256 0.00003 -0.00055
Ga21 0.00115 0.00061 -0.00629
Ga22 -0.00146 0.00029 0.00115
Ga23 0.00102 -0.00017 -0.00059
Ga24 0.00042 0.00005 -0.00081
Ga25 -0.00092 -0.00031 -0.00075
Ga26 0.00028 -0.00026 0.00002
Ba1 0.00010 -0.00029 0.00077
Ba2 -0.00046 -0.00021 -0.00027
Ba3 -0.01465 -0.00046 -0.02906
Ba4 -0.00011 0.00041 -0.00041
Ba5 -0.00042 -0.00013 0.00044
Ba6 0.00168 0.00002 -0.00080
Ta1 0.00058 0.00033 -0.00404
Ta2 0.01300 -0.00017 -0.00306
Ta3 0.00363 0.00037 -0.00403
Ta4 -0.00874 0.00000 -0.00626
Ta5 -0.02085 -0.00039 -0.00973
Ta6 0.00224 -0.00050 0.00360
Ta7 0.00170 0.00036 0.00280
Ta8 -0.00172 -0.00008 -0.00079

Ga8 moved by 0.01494 -0.00137 0.00001
Ga1 0.01555 -0.00198 0.00316
Ga2 0.00077 0.00010 0.00013
Ga3 0.00147 -0.00007 -0.00007
Ga4 0.00690 -0.00176 -0.01105
Ga5 -0.00006 -0.00010 0.00017
Ga6 0.00202 0.00018 -0.00129
Ga7 0.00117 -0.00054 -0.00020
Ga8 -0.10090 0.00639 0.00405
Ga9 0.00063 0.00011 0.00029
Ga10 0.00099 0.00022 0.00181
Ga11 0.00029 -0.00160 0.00518
Ga12 0.00056 0.00003 0.00022
Ga13 0.00019 0.00012 0.00054
Ga14 0.00107 -0.00072 -0.00065
Ga15 -0.00083 -0.00014 -0.00129
Ga16 0.00588 0.00039 0.00706
Ga17 0.00261 0.00002 0.00194
Ga18 -0.00040 -0.00020 0.00059
Ga19 -0.00065 0.00027 -0.00003
Ga20 -0.00295 -0.00015 -0.00378
Ga21 0.00048 0.00058 0.00014
Ga22 -0.00139 0.00031 0.00104
Ga23 0.00055 -0.00022 -0.00097
Ga24 0.00015 0.00007 0.00006
Ga25 -0.00045 -0.00031 -0.00004
Ga26 0.00030 -0.00032 -0.00031
Ba1 0.03520 -0.00044 0.00187
Ba2 -0.00125 -0.00019 0.00001
Ba3 -0.00024 -0.00046 -0.00062
Ba4 -0.00148 0.00041 -0.00085
Ba5 0.00230 -0.00021 0.00106
Ba6 0.00048 0.00001 0.00005
Ta1 0.00057 0.00029 0.00006
Ta2 -0.00008 -0.00020 0.00106
Ta3 0.00224 0.00021 -0.00736
Ta4 -0.00067 -0.00003 0.00046
Ta5 0.00012 -0.00034 -0.00061
Ta6 0.02906 -0.00015 -0.00344
Ta7 -0.00052 0.00023 0.00242
Ta8 0.00034 0.00022 -0.00081

Ga8 moved by -0.01494 0.00137 -0.00001
Ga1 -0.01732 0.00171 -0.00086
Ga2 0.00038 0.00009 0.00016
Ga3 -0.00117 -0.00002 0.00065
Ga4 -0.00684 0.00175 0.01140
Ga5 -0.00009 -0.00010 0.00068
Ga6 0.00237 0.00020 -0.00112
Ga7 0.00059 -0.00058 -0.00049
Ga8 0.10125 -0.00692 -0.00587
Ga9 -0.00016 0.00001 -0.00041
Ga10 -0.00013 0.00013 -0.00057
Ga11 -0.00078 0.00350 -0.00734
Ga12 0.00030 0.00003 0.00037
Ga13 0.00056 0.00013 0.00035
Ga14 -0.00065 -0.00011 -0.00044
Ga15 -0.00121 -0.00012 -0.00114
Ga16 -0.00641 0.00022 -0.00700
Ga17 0.00010 0.00036 -0.00152
Ga18 -0.00059 -0.00021 0.00038
Ga19 -0.00124 0.00019 -0.00014
Ga20 -0.00127 0.00020 0.00276
Ga21 0.00027 0.00066 0.00020
Ga22 -0.00191 0.00029 0.00112
Ga23 0.00173 -0.00014 -0.00041
Ga24 0.00014 0.00003 -0.00009
Ga25 -0.00052 -0.00032 0.00013
Ga26 0.00119 -0.00019 0.00039
Ba1 -0.03386 -0.00010 0.00010
Ba2 0.00063 -0.00023 -0.00061
Ba3 0.00017 -0.00047 -0.00022
Ba4 0.00085 0.00040 0.00020
Ba5 -0.00292 -0.00005 -0.00071
Ba6 0.00055 0.00001 -0.00019
Ta1 0.00022 0.00035 0.00251
Ta2 0.00006 -0.00019 -0.00020
Ta3 -0.00280 0.00055 0.00242
Ta4 -0.00204 0.00004 -0.00301
Ta5 0.00062 -0.00041 0.00049
Ta6 -0.03006 -0.00086 0.00653
Ta7 0.00096 0.00052 0.00030
Ta8 -0.00097 -0.00037 0.00122

Ga8 moved by -0.00096 0.00000 0.01497
Ga1 0.00388 -0.00026 -0.00339
Ga2 0.00048 0.00009 0.00029
Ga3 0.00038 -0.00004 -0.00054
Ga4 -0.00875 0.00005 0.01149
Ga5 -0.00021 -0.00010 0.00073
Ga6 0.00216 0.00019 -0.00112
Ga7 0.00044 -0.00056 0.00008
Ga8 0.01074 -0.00028 -0.03039
Ga9 0.00042 0.00006 0.00048
Ga10 -0.00003 0.00018 0.00021
Ga11 0.01109 0.00100 0.01097
Ga12 0.00042 0.00003 0.00016
Ga13 0.00047 0.00013 0.00039
Ga14 0.00365 -0.00041 0.00201
Ga15 -0.00111 -0.00013 -0.00115
Ga16 -0.00106 0.00031 0.00188
Ga17 0.00066 0.00019 0.00073
Ga18 -0.00034 -0.00020 0.00073
Ga19 -0.00025 0.00023 0.00081
Ga20 -0.00282 0.00003 0.00128
Ga21 0.00042 0.00062 0.00001
Ga22 -0.00175 0.00029 0.00094
Ga23 0.00126 -0.00017 -0.00020
Ga24 -0.00035 0.00005 0.00024
Ga25 -0.00033 -0.00032 -0.00016
Ga26 -0.00043 -0.00026 0.00013
Ba1 -0.00146 -0.00029 0.00126
Ba2 -0.00094 -0.00021 -0.00016
Ba3 -0.00001 -0.00047 -0.00044
Ba4 0.00000 0.00040 -0.00076
Ba5 -0.00038 -0.00014 -0.00190
Ba6 0.00060 0.00001 -0.00016
Ta1 0.00080 0.00033 0.00025
Ta2 -0.00001 -0.00020 -0.00069
Ta3 -0.00190 0.00039 0.00025
Ta4 -0.00203 0.00000 -0.00157
Ta5 0.00021 -0.00038 -0.00078
Ta6 -0.01386 -0.00049 0.00217
Ta7 0.00093 0.00038 0.00385
Ta8 -0.00098 -0.00007 0.00209

Ga8 moved by 0.00096 0.00000 -0.01497
Ga1 -0.00528 -0.00026 0.00566
Ga2 0.00068 0.00009 -0.00001
Ga3 -0.00007 -0.00005 0.00112
Ga4 0.00929 0.00007 -0.01119
Ga5 0.00006 -0.00010 0.00011
Ga6 0.00222 0.00019 -0.00130
Ga7 0.00135 -0.00056 -0.00078
Ga8 -0.01228 -0.00027 0.02914
Ga9 0.00008 0.00006 -0.00065
Ga10 0.00090 0.00017 0.00105
Ga11 -0.01112 0.00101 -0.01315
Ga12 0.00045 0.00003 0.00044
Ga13 0.00027 0.00012 0.00051
Ga14 -0.00324 -0.00041 -0.00313
Ga15 -0.00094 -0.00013 -0.00128
Ga16 0.00074 0.00032 -0.00158
Ga17 0.00202 0.00019 -0.00034
Ga18 -0.00065 -0.00021 0.00024
Ga19 -0.00162 0.00023 -0.00093
Ga20 -0.00147 0.00003 -0.00233
Ga21 0.00031 0.00062 0.00032
Ga22 -0.00154 0.00031 0.00121
Ga23 0.00100 -0.00018 -0.00116
Ga24 0.00065 0.00004 -0.00026
Ga25 -0.00064 -0.00031 0.00026
Ga26 0.00190 -0.00026 -0.00005
Ba1 0.00132 -0.00028 0.00068
Ba2 0.00033 -0.00022 -0.00043
Ba3 -0.00006 -0.00046 -0.00042
Ba4 -0.00061 0.00041 0.00011
Ba5 -0.00017 -0.00013 0.00232
Ba6 0.00042 0.00001 0.00002
Ta1 -0.00005 0.00031 0.00231
Ta2 0.00004 -0.00018 0.00163
Ta3 0.00126 0.00037 -0.00532
Ta4 -0.00067 0.00001 -0.00100
Ta5 0.00057 -0.00036 0.00069
Ta6 0.01466 -0.00050 0.00022
Ta7 -0.00039 0.00037 -0.00103
Ta8 0.00030 -0.00008 -0.00170

Ga9 moved by 0.01494 -0.00137 0.00001
Ga1 -0.00180 -0.00026 0.00176
Ga2 0.00039 0.00010 0.00012
Ga3 -0.00730 -0.00381 -0.00625
Ga4 -0.00097 0.00012 0.00071
Ga5 -0.00004 -0.00009 0.00042
Ga6 0.00215 0.00019 -0.00135
Ga7 0.00079 -0.00055 -0.00019
Ga8 -0.00012 -0.00022 -0.00045
Ga9 -0.03015 0.00640 0.02198
Ga10 0.00032 0.00017 0.00086
Ga11 0.00078 0.00097 -0.00074
Ga12 0.00033 0.00003 0.00025
Ga13 0.00028 0.00013 0.00058
Ga14 -0.00015 -0.00042 -0.00114
Ga15 -0.00098 -0.00014 -0.00122
Ga16 -0.00004 0.00031 0.00004
Ga17 0.00099 0.00020 0.00149
Ga18 -0.00092 -0.00021 0.00049
Ga19 -0.00205 -0.00004 -0.00701
Ga20 -0.00205 0.00004 -0.00019
Ga21 0.00071 0.00062 0.00025
Ga22 -0.00170 0.00030 0.00123
Ga23 0.01907 -0.00212 -0.00027
Ga24 0.00033 0.00006 -0.00010
Ga25 -0.00005 -0.00032 0.00001
Ga26 0.00570 -0.00013 0.00037
Ba1 0.00675 -0.00018 -0.00533
Ba2 0.00927 -0.00087 -0.00418
Ba3 -0.00025 -0.00047 -0.00057
Ba4 0.00203 0.00032 0.00063
Ba5 -0.00194 -0.00003 -0.00142
Ba6 0.00073 0.00001 -0.00002
Ta1 0.00058 0.00031 0.00126
Ta2 -0.00074 -0.00016 0.00036
Ta3 0.00015 0.00034 -0.00228
Ta4 -0.00132 0.00001 -0.00161
Ta5 0.00020 -0.00038 0.00008
Ta6 0.00048 -0.00049 -0.00029
Ta7 0.00022 0.00035 0.00128
Ta8 0.00035 -0.00008 0.00041

Ga9 moved by -0.01494 0.00137 -0.00001
Ga1 0.00037 -0.00025 0.00045
Ga2 0.00076 0.00009 0.00018
Ga3 0.00763 0.00365 0.00661
Ga4 0.00118 0.00000 -0.00033
Ga5 -0.00011 -0.00010 0.00041
Ga6 0.00223 0.00019 -0.00107
Ga7 0.00098 -0.00057 -0.00051
Ga8 -0.00092 -0.00033 -0.00084
Ga9 0.03107 -0.00633 -0.02231
Ga10 0.00054 0.00018 0.00041
Ga11 -0.00113 0.00103 -0.00145
Ga12 0.00055 0.00002 0.00034
Ga13 0.00046 0.00012 0.00031
Ga14 0.00059 -0.00040 0.00007
Ga15 -0.00107 -0.00012 -0.00121
Ga16 -0.00026 0.00031 0.00030
Ga17 0.00174 0.00019 -0.00105
Ga18 -0.00008 -0.00020 0.00047
Ga19 0.00009 0.00050 0.00709
Ga20 -0.00222 0.00002 -0.00080
Ga21 0.00002 0.00062 0.00007
Ga22 -0.00160 0.00030 0.00093
Ga23 -0.01723 0.00193 -0.00106
Ga24 -0.00005 0.00003 0.00010
Ga25 -0.00090 -0.00031 0.00007
Ga26 -0.00424 -0.00038 -0.00025
Ba1 -0.00704 -0.00039 0.00742
Ba2 -0.00968 0.00039 0.00344
Ba3 0.00018 -0.00046 -0.00029
Ba4 -0.00265 0.00050 -0.00125
Ba5 0.00129 -0.00022 0.00176
Ba6 0.00030 0.00002 -0.00011
Ta1 0.00019 0.00032 0.00132
Ta2 0.00073 -0.00023 0.00051
Ta3 -0.00066 0.00042 -0.00272
Ta4 -0.00142 -0.00001 -0.00096
Ta5 0.00056 -0.00036 -0.00020
Ta6 0.00047 -0.00050 0.00269
Ta7 0.00035 0.00041 0.00149
Ta8 -0.00102 -0.00007 -0.00004

Ga9 moved by -0.00096 0.00000 0.01497
Ga1 -0.00043 -0.00025 0.00051
Ga2 0.00060 0.00010 0.00021
Ga3 0.00524 -0.00004 0.02720
Ga4 0.00095 0.00006 0.00069
Ga5 -0.00015 -0.00009 0.00040
Ga6 0.00208 0.00018 -0.00111
Ga7 0.00094 -0.00056 -0.00046
Ga8 -0.00018 -0.00028 -0.00005
Ga9 0.02423 0.00007 -0.09363
Ga10 0.00046 0.00018 0.00044
Ga11 0.00118 0.00101 -0.00126
Ga12 0.00027 0.00002 0.00041
Ga13 0.00037 0.00012 0.00035
Ga14 0.00051 -0.00042 -0.00056
Ga15 -0.00108 -0.00013 -0.00109
Ga16 0.00004 0.00032 0.00016
Ga17 0.00405 0.00020 -0.00033
Ga18 -0.00037 -0.00021 0.00070
Ga19 -0.00557 0.00024 0.05231
Ga20 -0.00195 0.00003 -0.00040
Ga21 -0.00004 0.00062 -0.00009
Ga22 -0.00158 0.00031 0.00101
Ga23 -0.00780 -0.00018 -0.00422
Ga24 -0.00032 0.00004 0.00034
Ga25 -0.00019 -0.00032 -0.00030
Ga26 -0.00216 -0.00027 -0.00095
Ba1 -0.01306 -0.00030 0.01698
Ba2 -0.00649 -0.00021 0.00021
Ba3 0.00010 -0.00047 -0.00040
Ba4 -0.00002 0.00040 0.00068
Ba5 -0.00022 -0.00013 0.00054
Ba6 0.00048 0.00001 -0.00018
Ta1 -0.00004 0.00032 0.00159
Ta2 0.00043 -0.00020 0.00060
Ta3 0.00002 0.00040 -0.00224
Ta4 -0.00147 -0.00003 -0.00130
Ta5 0.00078 -0.00037 -0.00006
Ta6 0.00020 -0.00050 0.00190
Ta7 0.00095 0.00039 0.00143
Ta8 -0.00077 -0.00007 -0.00002

Ga9 moved by 0.00096 0.00000 -0.01497
Ga1 -0.00103 -0.00026 0.00172
Ga2 0.00055 0.00009 0.00010
Ga3 -0.00478 -0.00005 -0.02634
Ga4 -0.00074 0.00006 -0.00032
Ga5 -0.00001 -0.00010 0.00043
Ga6 0.00230 0.00019 -0.00130
Ga7 0.00083 -0.00056 -0.00024
Ga8 -0.00083 -0.00027 -0.00120
Ga9 -0.02425 0.00005 0.09588
Ga10 0.00041 0.00017 0.00084
Ga11 -0.00153 0.00100 -0.00096
Ga12 0.00060 0.00003 0.00018
Ga13 0.00038 0.00013 0.00054
Ga14 -0.00006 -0.00040 -0.00052
Ga15 -0.00097 -0.00013 -0.00134
Ga16 -0.00035 0.00031 0.00017
Ga17 -0.00127 0.00018 0.00082
Ga18 -0.00060 -0.00020 0.00028
Ga19 0.00419 0.00022 -0.05559
Ga20 -0.00234 0.00003 -0.00059
Ga21 0.00077 0.00062 0.00040
Ga22 -0.00172 0.00029 0.00113
Ga23 0.01019 -0.00017 0.00284
Ga24 0.00061 0.00005 -0.00035
Ga25 -0.00077 -0.00032 0.00038
Ga26 0.00362 -0.00025 0.00103
Ba1 0.01248 -0.00027 -0.01471
Ba2 0.00595 -0.00021 -0.00080
Ba3 -0.00017 -0.00046 -0.00045
Ba4 -0.00059 0.00041 -0.00128
Ba5 -0.00041 -0.00013 -0.00018
Ba6 0.00055 0.00001 0.00004
Ta1 0.00082 0.00032 0.00098
Ta2 -0.00046 -0.00019 0.00028
Ta3 -0.00055 0.00036 -0.00279
Ta4 -0.00127 0.00004 -0.00127
Ta5 -0.00004 -0.00038 -0.00006
Ta6 0.00077 -0.00049 0.00049
Ta7 -0.00039 0.00036 0.00135
Ta8 0.00012 -0.00008 0.00041

Ga10 moved by 0.01494 -0.00137 0.00001
Ga1 0.00263 -0.00036 0.00127
Ga2 0.00042 0.00009 -0.00001
Ga3 0.00024 -0.00005 0.00031
Ga4 -0.00035 0.00007 0.00052
Ga5 0.00445 0.00003 0.00622
Ga6 0.00247 0.00023 -0.00136
Ga7 0.00106 -0.00053 0.00055
Ga8 0.00003 -0.00022 -0.00108
Ga9 0.00013 0.00006 -0.00005
Ga10 -0.11626 0.01425 -0.02525
Ga11 -0.00066 0.00097 -0.00112
Ga12 0.00023 0.00004 0.00035
Ga13 -0.00002 0.00012 0.00020
Ga14 0.00147 -0.00043 -0.00144
Ga15 -0.00084 -0.00013 -0.00148
Ga16 0.00577 0.00023 -0.00367
Ga17 0.00144 0.00020 0.00000
Ga18 -0.00040 -0.00022 0.00049
Ga19 -0.00070 0.00022 -0.00023
Ga20 -0.00064 0.00006 0.00193
Ga21 0.00366 0.00042 -0.00214
Ga22 -0.00182 0.00031 0.00078
Ga23 0.00124 -0.00016 -0.00065
Ga24 -0.00134 0.00011 -0.00161
Ga25 -0.00017 -0.00032 0.00016
Ga26 0.00086 -0.00025 0.00024
Ba1 -0.00047 -0.00028 0.00108
Ba2 -0.00048 -0.00021 -0.00032
Ba3 0.00058 -0.00049 -0.00147
Ba4 -0.00042 0.00041 -0.00042
Ba5 -0.00039 -0.00014 -0.00008
Ba6 0.00121 -0.00002 0.00017
Ta1 0.03076 -0.00513 0.00955
Ta2 0.00557 -0.00016 -0.01486
Ta3 -0.00356 0.00050 -0.00140
Ta4 -0.00804 -0.00002 0.00319
Ta5 -0.00011 -0.00036 0.00135
Ta6 0.05628 -0.00059 0.02355
Ta7 0.01141 -0.00320 -0.01103
Ta8 0.00477 -0.00506 0.01778

Ga10 moved by -0.01494 0.00137 -0.00001
Ga1 -0.00401 -0.00016 0.00098
Ga2 0.00074 0.00009 0.00031
Ga3 0.00008 -0.00004 0.00023
Ga4 0.00058 0.00005 -0.00013
Ga5 -0.00467 -0.00024 -0.00540
Ga6 0.00191 0.00015 -0.00105
Ga7 0.00071 -0.00059 -0.00128
Ga8 -0.00110 -0.00033 -0.00022
Ga9 0.00035 0.00006 -0.00008
Ga10 0.11449 -0.01398 0.02527
Ga11 0.00030 0.00104 -0.00107
Ga12 0.00063 0.00002 0.00024
Ga13 0.00075 0.00013 0.00072
Ga14 -0.00101 -0.00040 0.00036
Ga15 -0.00121 -0.00013 -0.00095
Ga16 -0.00587 0.00040 0.00388
Ga17 0.00125 0.00018 0.00043
Ga18 -0.00058 -0.00020 0.00049
Ga19 -0.00117 0.00024 0.00008
Ga20 -0.00364 0.00001 -0.00289
Ga21 -0.00294 0.00083 0.00245
Ga22 -0.00147 0.00029 0.00137
Ga23 0.00100 -0.00019 -0.00071
Ga24 0.00166 -0.00002 0.00161
Ga25 -0.00079 -0.00032 -0.00007
Ga26 0.00060 -0.00027 -0.00012
Ba1 0.00031 -0.00029 0.00080
Ba2 -0.00015 -0.00021 -0.00028
Ba3 -0.00063 -0.00044 0.00062
Ba4 -0.00020 0.00040 -0.00023
Ba5 -0.00023 -0.00012 0.00043
Ba6 -0.00018 0.00004 -0.00030
Ta1 -0.03042 0.00623 -0.00740
Ta2 -0.00543 -0.00024 0.01591
Ta3 0.00293 0.00025 -0.00360
Ta4 0.00540 0.00000 -0.00542
Ta5 0.00090 -0.00037 -0.00146
Ta6 -0.05223 -0.00035 -0.01962
Ta7 -0.01097 0.00375 0.01344
Ta8 -0.00569 0.00472 -0.01729

Ga10 moved by -0.00096 0.00000 0.01497
Ga1 -0.00043 -0.00026 0.00146
Ga2 0.00047 0.00009 0.00003
Ga3 -0.00003 -0.00004 0.00021
Ga4 0.00029 0.00005 0.00005
Ga5 0.00095 -0.00010 0.00135
Ga6 0.00149 0.00019 -0.00164
Ga7 0.00028 -0.00056 0.00051
Ga8 0.00062 -0.00028 -0.00095
Ga9 0.00048 0.00006 -0.00025
Ga10 -0.01706 0.00018 -0.19695
Ga11 -0.00038 0.00100 -0.00140
Ga12 0.00031 0.00003 0.00039
Ga13 0.00035 0.00012 0.00089
Ga14 0.00056 -0.00041 -0.00033
Ga15 -0.00117 -0.00013 -0.00145
Ga16 -0.00521 0.00031 0.00074
Ga17 0.00149 0.00019 -0.00001
Ga18 -0.00037 -0.00020 0.00065
Ga19 -0.00068 0.00023 0.00004
Ga20 -0.00150 0.00003 -0.00021
Ga21 -0.00415 0.00062 0.00272
Ga22 -0.00172 0.00030 0.00106
Ga23 0.00134 -0.00017 -0.00039
Ga24 0.00076 0.00005 0.00279
Ga25 -0.00037 -0.00032 -0.00012
Ga26 0.00064 -0.00026 0.00018
Ba1 -0.00055 -0.00028 0.00114
Ba2 -0.00034 -0.00021 -0.00030
Ba3 0.00079 -0.00046 -0.00170
Ba4 -0.00018 0.00040 -0.00024
Ba5 -0.00069 -0.00013 0.00028
Ba6 0.00081 0.00001 0.00015
Ta1 0.01026 0.00032 -0.00038
Ta2 -0.02220 -0.00020 0.06908
Ta3 0.00394 0.00039 -0.00335
Ta4 0.00425 0.00000 0.07243
Ta5 0.00043 -0.00037 0.00262
Ta6 0.01685 -0.00050 0.00825
Ta7 -0.01155 0.00038 0.01771
Ta8 0.02125 -0.00006 0.02492

Ga10 moved by 0.00096 0.00000 -0.01497
Ga1 -0.00102 -0.00026 0.00077
Ga2 0.00069 0.00009 0.00027
Ga3 0.00036 -0.00005 0.00032
Ga4 -0.00008 0.00007 0.00033
Ga5 -0.00113 -0.00010 -0.00045
Ga6 0.00290 0.00018 -0.00078
Ga7 0.00143 -0.00056 -0.00124
Ga8 -0.00169 -0.00028 -0.00032
Ga9 0.00001 0.00006 0.00012
Ga10 0.01834 0.00018 0.19816
Ga11 0.00005 0.00100 -0.00079
Ga12 0.00055 0.00003 0.00020
Ga13 0.00038 0.00013 0.00001
Ga14 -0.00010 -0.00041 -0.00074
Ga15 -0.00088 -0.00013 -0.00098
Ga16 0.00510 0.00031 -0.00045
Ga17 0.00120 0.00019 0.00043
Ga18 -0.00061 -0.00021 0.00033
Ga19 -0.00119 0.00023 -0.00020
Ga20 -0.00275 0.00003 -0.00081
Ga21 0.00487 0.00062 -0.00240
Ga22 -0.00157 0.00030 0.00109
Ga23 0.00090 -0.00018 -0.00097
Ga24 -0.00046 0.00005 -0.00282
Ga25 -0.00059 -0.00032 0.00020
Ga26 0.00083 -0.00026 -0.00006
Ba1 0.00038 -0.00029 0.00075
Ba2 -0.00029 -0.00021 -0.00030
Ba3 -0.00085 -0.00047 0.00085
Ba4 -0.00045 0.00041 -0.00041
Ba5 0.00007 -0.00013 0.00006
Ba6 0.00020 0.00002 -0.00029
Ta1 -0.00941 0.00032 0.00311
Ta2 0.02102 -0.00019 -0.06403
Ta3 -0.00437 0.00037 -0.00163
Ta4 -0.00749 0.00001 -0.07935
Ta5 0.00027 -0.00038 -0.00271
Ta6 -0.01571 -0.00049 -0.00595
Ta7 0.01249 0.00038 -0.01513
Ta8 -0.02142 -0.00009 -0.02421

Ga11 moved by 0.01494 -0.00137 0.00001
Ga1 0.01073 0.00019 0.01216
Ga2 0.00050 0.00010 0.00004
Ga3 -0.00084 -0.00006 -0.00071
Ga4 0.00419 0.00118 0.00405
Ga5 -0.00012 -0.00010 0.00036
Ga6 0.00210 0.00020 -0.00132
Ga7 0.00130 -0.00055 -0.00007
Ga8 0.00009 -0.00277 0.01048
Ga9 0.00118 0.00003 0.00135
Ga10 -0.00005 0.00014 0.00039
Ga11 -0.04650 0.00342 -0.00416
Ga12 0.00054 0.00003 0.00033
Ga13 0.00040 0.00015 0.00042
Ga14 -0.00027 -0.00040 -0.00058
Ga15 -0.00130 -0.00014 -0.00125
Ga16 -0.00345 0.00018 0.00052
Ga17 0.00729 -0.00010 0.00151
Ga18 -0.00040 -0.00020 0.00029
Ga19 -0.00139 0.00024 -0.00006
Ga20 0.01305 0.00018 -0.01172
Ga21 -0.00009 0.00059 -0.00008
Ga22 -0.00168 0.00029 0.00104
Ga23 0.00036 -0.00017 -0.00374
Ga24 0.00008 0.00003 -0.00014
Ga25 -0.00045 -0.00032 0.00031
Ga26 0.00128 -0.00023 0.00035
Ba1 0.01164 -0.00076 -0.00569
Ba2 -0.00003 -0.00020 -0.00051
Ba3 -0.00022 -0.00047 -0.00069
Ba4 -0.00033 0.00040 0.00031
Ba5 -0.00055 -0.00109 0.00017
Ba6 0.00032 0.00001 -0.00006
Ta1 0.00010 0.00031 0.00109
Ta2 0.00062 -0.00022 0.00116
Ta3 0.00154 0.00029 -0.00385
Ta4 -0.00159 -0.00006 -0.00154
Ta5 0.00074 -0.00035 0.00017
Ta6 0.00148 -0.00004 -0.00361
Ta7 -0.00056 0.00038 0.00274
Ta8 0.00030 -0.00010 0.00055

Ga11 moved by -0.01494 0.00137 -0.00001
Ga1 -0.01269 -0.00075 -0.01037
Ga2 0.00065 0.00009 0.00026
Ga3 0.00120 -0.00003 0.00127
Ga4 -0.00394 -0.00107 -0.00353
Ga5 -0.00003 -0.00010 0.00048
Ga6 0.00228 0.00017 -0.00110
Ga7 0.00047 -0.00057 -0.00063
Ga8 -0.00098 0.00234 -0.01177
Ga9 -0.00072 0.00009 -0.00147
Ga10 0.00092 0.00022 0.00088
Ga11 0.04692 -0.00139 0.00143
Ga12 0.00032 0.00003 0.00026
Ga13 0.00035 0.00010 0.00047
Ga14 0.00071 -0.00042 -0.00052
Ga15 -0.00075 -0.00012 -0.00118
Ga16 0.00315 0.00045 -0.00018
Ga17 -0.00410 0.00048 -0.00076
Ga18 -0.00058 -0.00021 0.00067
Ga19 -0.00049 0.00022 -0.00007
Ga20 -0.01858 -0.00015 0.01134
Ga21 0.00082 0.00066 0.00040
Ga22 -0.00162 0.00031 0.00112
Ga23 0.00188 -0.00017 0.00238
Ga24 0.00021 0.00007 0.00012
Ga25 -0.00053 -0.00032 -0.00022
Ga26 0.00019 -0.00028 -0.00029
Ba1 -0.01158 0.00013 0.00742
Ba2 -0.00057 -0.00022 -0.00008
Ba3 0.00015 -0.00046 -0.00016
Ba4 -0.00028 0.00042 -0.00099
Ba5 -0.00002 0.00084 0.00021
Ba6 0.00071 0.00001 -0.00008
Ta1 0.00068 0.00032 0.00148
Ta2 -0.00060 -0.00017 -0.00025
Ta3 -0.00213 0.00048 -0.00126
Ta4 -0.00114 0.00007 -0.00101
Ta5 0.00002 -0.00039 -0.00028
Ta6 -0.00038 -0.00098 0.00612
Ta7 0.00112 0.00037 0.00008
Ta8 -0.00102 -0.00004 -0.00019

Ga11 moved by -0.00096 0.00000 0.01497
Ga1 0.00936 -0.00026 0.00250
Ga2 0.00051 0.00009 0.00038
Ga3 -0.00064 -0.00004 0.00051
Ga4 -0.00323 0.00008 0.01693
Ga5 -0.00026 -0.00009 0.00068
Ga6 0.00240 0.00017 -0.00102
Ga7 -0.00003 -0.00056 -0.00001
Ga8 0.00550 -0.00027 0.01107
Ga9 0.00053 0.00006 -0.00030
Ga10 0.00043 0.00017 0.00033
Ga11 0.00049 0.00099 -0.05886
Ga12 0.00054 0.00003 0.00014
Ga13 0.00041 0.00014 0.00039
Ga14 -0.00199 -0.00040 -0.00086
Ga15 -0.00079 -0.00012 -0.00101
Ga16 -0.00105 0.00030 0.00034
Ga17 0.00147 0.00019 0.00242
Ga18 0.00004 -0.00021 0.00081
Ga19 -0.00059 0.00022 -0.00098
Ga20 0.00133 0.00003 0.00516
Ga21 0.00123 0.00062 0.00032
Ga22 -0.00163 0.00030 0.00091
Ga23 0.00246 -0.00018 -0.00026
Ga24 -0.00020 0.00005 0.00118
Ga25 0.00014 -0.00032 -0.00029
Ga26 0.00212 -0.00026 0.00021
Ba1 -0.00541 -0.00028 0.00286
Ba2 -0.00062 -0.00021 -0.00048
Ba3 0.00000 -0.00046 -0.00035
Ba4 -0.00120 0.00040 0.00064
Ba5 -0.00488 -0.00013 0.01575
Ba6 0.00075 0.00001 -0.00019
Ta1 0.00065 0.00033 0.00104
Ta2 -0.00102 -0.00018 -0.00198
Ta3 -0.00126 0.00038 0.00295
Ta4 -0.00162 0.00000 -0.00175
Ta5 -0.00001 -0.00037 0.00016
Ta6 -0.00142 -0.00050 0.00065
Ta7 -0.00327 0.00036 -0.00099
Ta8 0.00076 -0.00009 0.00099

Ga11 moved by 0.00096 0.00000 -0.01497
Ga1 -0.01117 -0.00026 -0.00034
Ga2 0.00065 0.00009 -0.00009
Ga3 0.00095 -0.00005 0.00008
Ga4 0.00352 0.00004 -0.01777
Ga5 0.00011 -0.00011 0.00016
Ga6 0.00198 0.00021 -0.00140
Ga7 0.00181 -0.00056 -0.00069
Ga8 -0.00697 -0.00028 -0.01242
Ga9 -0.00006 0.00006 0.00013
Ga10 0.00042 0.00018 0.00092
Ga11 -0.00003 0.00102 0.05717
Ga12 0.00033 0.00003 0.00046
Ga13 0.00033 0.00011 0.00052
Ga14 0.00246 -0.00042 -0.00017
Ga15 -0.00126 -0.00014 -0.00142
Ga16 0.00076 0.00032 -0.00001
Ga17 0.00133 0.00019 -0.00195
Ga18 -0.00104 -0.00020 0.00015
Ga19 -0.00130 0.00023 0.00086
Ga20 -0.00623 0.00004 -0.00604
Ga21 -0.00050 0.00062 0.00000
Ga22 -0.00167 0.00030 0.00124
Ga23 -0.00020 -0.00017 -0.00112
Ga24 0.00049 0.00004 -0.00120
Ga25 -0.00111 -0.00031 0.00039
Ga26 -0.00068 -0.00026 -0.00010
Ba1 0.00538 -0.00029 -0.00088
Ba2 0.00001 -0.00022 -0.00010
Ba3 -0.00008 -0.00047 -0.00051
Ba4 0.00059 0.00041 -0.00129
Ba5 0.00428 -0.00013 -0.01487
Ba6 0.00027 0.00002 0.00004
Ta1 0.00008 0.00031 0.00155
Ta2 0.00103 -0.00021 0.00286
Ta3 0.00090 0.00038 -0.00799
Ta4 -0.00115 0.00001 -0.00081
Ta5 0.00080 -0.00038 -0.00028
Ta6 0.00245 -0.00049 0.00173
Ta7 0.00392 0.00040 0.00378
Ta8 -0.00138 -0.00006 -0.00062

Ga12 moved by 0.01494 -0.00137 0.00001
Ga1 -0.00076 -0.00025 0.00112
Ga2 -0.00067 -0.00023 -0.00315
Ga3 -0.00016 -0.00006 0.00018
Ga4 0.00000 0.00007 0.00021
Ga5 0.00019 -0.00009 0.00057
Ga6 0.00135 0.00028 0.00029
Ga7 0.00063 -0.00055 0.00032
Ga8 -0.00039 -0.00029 -0.00064
Ga9 0.00013 0.00006 -0.00024
Ga10 0.00023 0.00018 0.00050
Ga11 -0.00005 0.00099 -0.00099
Ga12 -0.03213 0.00691 0.01610
Ga13 0.00023 0.00006 0.00052
Ga14 0.00020 -0.00041 -0.00056
Ga15 -0.00078 -0.00019 0.00066
Ga16 -0.00022 0.00032 0.00029
Ga17 0.00134 0.00018 0.00009
Ga18 -0.00732 -0.00381 -0.00633
Ga19 -0.00110 0.00024 -0.00007
Ga20 -0.00223 0.00003 -0.00057
Ga21 0.00054 0.00061 0.00006
Ga22 0.01806 -0.00207 0.00234
Ga23 0.00120 -0.00017 -0.00045
Ga24 0.00037 0.00005 -0.00009
Ga25 0.00332 -0.00019 -0.00028
Ga26 0.00083 -0.00027 0.00024
Ba1 0.00008 -0.00029 0.00090
Ba2 0.00245 -0.00032 0.00087
Ba3 -0.00063 -0.00047 -0.00145
Ba4 0.00893 -0.00025 -0.00401
Ba5 -0.00036 -0.00013 0.00017
Ba6 0.00650 0.00010 -0.00720
Ta1 0.00158 0.00025 0.00122
Ta2 0.00113 -0.00019 -0.00004
Ta3 -0.00045 0.00037 -0.00276
Ta4 -0.00145 0.00000 -0.00084
Ta5 -0.00089 -0.00034 0.00011
Ta6 0.00050 -0.00047 0.00104
Ta7 0.00015 0.00039 0.00149
Ta8 -0.00034 -0.00007 0.00037

Ga12 moved by -0.01494 0.00137 -0.00001
Ga1 -0.00067 -0.00027 0.00111
Ga2 0.00186 0.00042 0.00321
Ga3 0.00051 -0.00003 0.00036
Ga4 0.00022 0.00005 0.00018
Ga5 -0.00033 -0.00011 0.00026
Ga6 0.00306 0.00009 -0.00270
Ga7 0.00115 -0.00057 -0.00099
Ga8 -0.00065 -0.00026 -0.00063
Ga9 0.00034 0.00006 0.00011
Ga10 0.00063 0.00017 0.00077
Ga11 -0.00027 0.00101 -0.00121
Ga12 0.03252 -0.00678 -0.01535
Ga13 0.00051 0.00019 0.00036
Ga14 0.00025 -0.00041 -0.00052
Ga15 -0.00131 -0.00007 -0.00306
Ga16 -0.00009 0.00030 0.00007
Ga17 0.00134 0.00020 0.00035
Ga18 0.00637 0.00347 0.00746
Ga19 -0.00078 0.00022 -0.00009
Ga20 -0.00204 0.00003 -0.00042
Ga21 0.00019 0.00063 0.00026
Ga22 -0.02103 0.00249 -0.00020
Ga23 0.00102 -0.00018 -0.00093
Ga24 -0.00008 0.00005 0.00008
Ga25 -0.00425 -0.00045 0.00036
Ga26 0.00062 -0.00025 -0.00013
Ba1 -0.00025 -0.00028 0.00098
Ba2 -0.00307 -0.00011 -0.00150
Ba3 0.00065 -0.00047 0.00064
Ba4 -0.00976 0.00112 0.00351
Ba5 -0.00024 -0.00013 0.00017
Ba6 -0.00535 -0.00008 0.00683
Ta1 -0.00082 0.00038 0.00137
Ta2 -0.00115 -0.00019 0.00088
Ta3 -0.00008 0.00039 -0.00225
Ta4 -0.00128 0.00001 -0.00172
Ta5 0.00167 -0.00041 -0.00022
Ta6 0.00046 -0.00052 0.00136
Ta7 0.00043 0.00036 0.00128
Ta8 -0.00032 -0.00008 0.00000

Ga12 moved by -0.00096 0.00000 0.01497
Ga1 -0.00060 -0.00027 0.00107
Ga2 0.00008 0.00009 0.04942
Ga3 0.00014 -0.00004 0.00052
Ga4 0.00015 0.00006 0.00029
Ga5 -0.00012 -0.00010 0.00053
Ga6 0.00220 0.00019 -0.00127
Ga7 0.00073 -0.00056 -0.00090
Ga8 -0.00060 -0.00027 -0.00079
Ga9 0.00020 0.00006 0.00006
Ga10 0.00050 0.00018 0.00075
Ga11 -0.00014 0.00100 -0.00127
Ga12 0.01849 0.00003 -0.09207
Ga13 0.00052 0.00013 0.00166
Ga14 0.00032 -0.00041 -0.00050
Ga15 0.00232 -0.00013 -0.00110
Ga16 -0.00013 0.00031 0.00017
Ga17 0.00114 0.00019 0.00049
Ga18 0.00350 -0.00020 0.02888
Ga19 -0.00112 0.00023 -0.00012
Ga20 -0.00220 0.00003 -0.00045
Ga21 0.00030 0.00062 -0.00003
Ga22 -0.00919 0.00029 -0.00138
Ga23 0.00103 -0.00018 -0.00075
Ga24 -0.00008 0.00005 0.00001
Ga25 -0.00218 -0.00031 -0.00004
Ga26 0.00134 -0.00026 -0.00034
Ba1 -0.00015 -0.00028 0.00085
Ba2 -0.00005 -0.00021 0.00134
Ba3 -0.00023 -0.00046 -0.00025
Ba4 -0.00658 0.00041 0.00024
Ba5 -0.00016 -0.00013 0.00021
Ba6 -0.01011 0.00001 0.01389
Ta1 0.00037 0.00032 0.00136
Ta2 -0.00058 -0.00020 0.00099
Ta3 -0.00006 0.00038 -0.00244
Ta4 -0.00145 0.00002 -0.00153
Ta5 0.00187 -0.00038 -0.00013
Ta6 0.00049 -0.00050 0.00134
Ta7 0.00019 0.00037 0.00124
Ta8 -0.00011 -0.00007 0.00001

Ga12 moved by 0.00096 0.00000 -0.01497
Ga1 -0.00083 -0.00025 0.00115
Ga2 0.00089 0.00009 -0.04624
Ga3 0.00018 -0.00005 0.00000
Ga4 0.00007 0.00006 0.00009
Ga5 -0.00003 -0.00010 0.00030
Ga6 0.00218 0.00018 -0.00115
Ga7 0.00104 -0.00056 0.00020
Ga8 -0.00044 -0.00028 -0.00049
Ga9 0.00028 0.00006 -0.00019
Ga10 0.00036 0.00018 0.00053
Ga11 -0.00019 0.00100 -0.00094
Ga12 -0.01734 0.00003 0.09050
Ga13 0.00023 0.00012 -0.00076
Ga14 0.00015 -0.00042 -0.00057
Ga15 -0.00443 -0.00013 -0.00135
Ga16 -0.00017 0.00032 0.00017
Ga17 0.00155 0.00019 -0.00006
Ga18 -0.00461 -0.00021 -0.02824
Ga19 -0.00074 0.00023 -0.00004
Ga20 -0.00207 0.00003 -0.00054
Ga21 0.00043 0.00062 0.00034
Ga22 0.00574 0.00031 0.00356
Ga23 0.00121 -0.00017 -0.00061
Ga24 0.00036 0.00004 -0.00002
Ga25 0.00120 -0.00032 0.00012
Ga26 0.00012 -0.00026 0.00047
Ba1 -0.00002 -0.00029 0.00104
Ba2 -0.00062 -0.00021 -0.00200
Ba3 0.00016 -0.00047 -0.00061
Ba4 0.00586 0.00041 -0.00089
Ba5 -0.00045 -0.00013 0.00013
Ba6 0.01153 0.00002 -0.01434
Ta1 0.00038 0.00031 0.00122
Ta2 0.00053 -0.00019 -0.00011
Ta3 -0.00044 0.00038 -0.00257
Ta4 -0.00128 -0.00001 -0.00105
Ta5 -0.00107 -0.00037 0.00000
Ta6 0.00046 -0.00049 0.00105
Ta7 0.00039 0.00038 0.00152
Ta8 -0.00055 -0.00008 0.00036

Ga13 moved by 0.01494 -0.00137 0.00001
Ga1 -0.00102 -0.00028 0.00084
Ga2 0.00024 0.00019 -0.00044
Ga3 0.00011 -0.00005 0.00012
Ga4 0.00022 0.00006 0.00030
Ga5 0.00166 -0.00018 0.00505
Ga6 0.00648 0.00011 0.00099
Ga7 0.02423 -0.00385 -0.00098
Ga8 -0.00071 -0.00027 -0.00055
Ga9 0.00015 0.00007 -0.00008
Ga10 0.00005 0.00017 0.00059
Ga11 -0.00014 0.00101 -0.00106
Ga12 0.00030 -0.00004 0.00044
Ga13 -0.12492 0.00574 -0.02750
Ga14 -0.00080 -0.00039 -0.00058
Ga15 0.02358 -0.00060 0.01331
Ga16 0.00000 0.00031 0.00003
Ga17 0.00141 0.00020 0.00021
Ga18 -0.00073 -0.00012 0.00060
Ga19 -0.00090 0.00023 0.00003
Ga20 -0.00257 0.00001 -0.00053
Ga21 0.00423 0.00088 -0.00486
Ga22 -0.00222 0.00027 0.00075
Ga23 0.00117 -0.00018 -0.00069
Ga24 0.00154 0.00010 -0.00044
Ga25 0.00155 -0.00042 0.00032
Ga26 0.00083 -0.00025 0.00014
Ba1 -0.00005 -0.00028 0.00101
Ba2 -0.00041 -0.00023 -0.00041
Ba3 -0.00146 -0.00104 -0.00037
Ba4 0.00007 0.00044 -0.00017
Ba5 -0.00035 -0.00013 0.00011
Ba6 0.01735 -0.00220 -0.01322
Ta1 -0.00022 0.00012 0.00513
Ta2 0.00159 -0.00015 0.00053
Ta3 0.00008 0.00036 -0.00144
Ta4 -0.00117 0.00000 -0.00144
Ta5 0.04665 0.00065 0.02253
Ta6 0.00107 -0.00046 0.00166
Ta7 0.00180 0.00029 0.00126
Ta8 0.00131 -0.00007 -0.00119

Ga13 moved by -0.01494 0.00137 -0.00001
Ga1 -0.00041 -0.00024 0.00138
Ga2 0.00089 0.00000 0.00073
Ga3 0.00022 -0.00004 0.00042
Ga4 -0.00001 0.00006 0.00009
Ga5 -0.00181 -0.00001 -0.00424
Ga6 -0.00207 0.00027 -0.00339
Ga7 -0.02203 0.00245 0.00036
Ga8 -0.00033 -0.00028 -0.00072
Ga9 0.00033 0.00005 -0.00006
Ga10 0.00082 0.00019 0.00068
Ga11 -0.00019 0.00099 -0.00114
Ga12 0.00059 0.00010 0.00016
Ga13 0.12410 -0.00536 0.02779
Ga14 0.00126 -0.00043 -0.00049
Ga15 -0.02676 0.00030 -0.01681
Ga16 -0.00029 0.00032 0.00032
Ga17 0.00128 0.00018 0.00022
Ga18 -0.00026 -0.00030 0.00035
Ga19 -0.00096 0.00023 -0.00018
Ga20 -0.00169 0.00006 -0.00046
Ga21 -0.00337 0.00037 0.00507
Ga22 -0.00113 0.00033 0.00133
Ga23 0.00107 -0.00017 -0.00067
Ga24 -0.00122 -0.00001 0.00043
Ga25 -0.00255 -0.00021 -0.00021
Ga26 0.00063 -0.00026 -0.00003
Ba1 -0.00011 -0.00029 0.00088
Ba2 -0.00022 -0.00019 -0.00018
Ba3 0.00133 0.00010 -0.00035
Ba4 -0.00068 0.00037 -0.00048
Ba5 -0.00026 -0.00013 0.00023
Ba6 -0.01658 0.00234 0.01339
Ta1 0.00100 0.00051 -0.00254
Ta2 -0.00146 -0.00024 0.00030
Ta3 -0.00067 0.00040 -0.00359
Ta4 -0.00149 0.00001 -0.00111
Ta5 -0.04356 -0.00133 -0.02133
Ta6 -0.00015 -0.00053 0.00072
Ta7 -0.00121 0.00046 0.00152
Ta8 -0.00204 -0.00008 0.00161

Ga13 moved by -0.00096 0.00000 0.01497
Ga1 -0.00082 -0.00028 0.00152
Ga2 0.00046 0.00009 0.00091
Ga3 0.00007 -0.00004 0.00047
Ga4 0.00013 0.00006 0.00017
Ga5 0.00207 -0.00010 0.00316
Ga6 -0.00017 0.00019 0.01867
Ga7 0.00117 -0.00056 0.00004
Ga8 -0.00042 -0.00026 -0.00070
Ga9 0.00038 0.00006 -0.00015
Ga10 0.00019 0.00018 0.00106
Ga11 -0.00018 0.00100 -0.00118
Ga12 0.00051 0.00003 0.00151
Ga13 -0.01889 0.00013 -0.06254
Ga14 0.00059 -0.00041 -0.00075
Ga15 0.00941 -0.00013 0.01221
Ga16 -0.00015 0.00031 0.00017
Ga17 0.00137 0.00021 0.00024
Ga18 -0.00085 -0.00021 0.00057
Ga19 -0.00096 0.00024 -0.00003
Ga20 -0.00198 0.00003 -0.00045
Ga21 0.00602 0.00062 0.00084
Ga22 -0.00010 0.00031 0.00184
Ga23 0.00122 -0.00018 -0.00077
Ga24 -0.00008 0.00005 -0.00001
Ga25 -0.00190 -0.00032 -0.00172
Ga26 0.00064 -0.00026 -0.00006
Ba1 -0.00013 -0.00029 0.00095
Ba2 -0.00007 -0.00022 0.00006
Ba3 -0.00124 -0.00047 0.01359
Ba4 -0.00011 0.00040 0.00021
Ba5 -0.00026 -0.00014 0.00023
Ba6 -0.01340 0.00001 0.00342
Ta1 -0.00084 0.00031 0.00745
Ta2 -0.00429 -0.00020 0.00020
Ta3 -0.00111 0.00038 -0.00322
Ta4 -0.00027 0.00000 -0.00094
Ta5 0.02335 -0.00038 0.00149
Ta6 0.00007 -0.00050 0.00114
Ta7 -0.00059 0.00040 0.00072
Ta8 0.00117 -0.00007 -0.00033

Ga13 moved by 0.00096 0.00000 -0.01497
Ga1 -0.00062 -0.00024 0.00071
Ga2 0.00066 0.00009 -0.00064
Ga3 0.00026 -0.00005 0.00006
Ga4 0.00008 0.00006 0.00023
Ga5 -0.00224 -0.00009 -0.00232
Ga6 0.00474 0.00018 -0.01954
Ga7 0.00046 -0.00056 -0.00063
Ga8 -0.00063 -0.00029 -0.00059
Ga9 0.00010 0.00006 0.00002
Ga10 0.00066 0.00018 0.00020
Ga11 -0.00014 0.00100 -0.00104
Ga12 0.00034 0.00003 -0.00090
Ga13 0.02032 0.00012 0.06220
Ga14 -0.00013 -0.00041 -0.00032
Ga15 -0.01199 -0.00013 -0.01479
Ga16 -0.00015 0.00031 0.00017
Ga17 0.00132 0.00017 0.00020
Ga18 -0.00011 -0.00020 0.00038
Ga19 -0.00091 0.00022 -0.00012
Ga20 -0.00230 0.00003 -0.00054
Ga21 -0.00545 0.00062 -0.00051
Ga22 -0.00324 0.00029 0.00031
Ga23 0.00102 -0.00017 -0.00060
Ga24 0.00036 0.00004 0.00001
Ga25 0.00090 -0.00032 0.00183
Ga26 0.00081 -0.00026 0.00017
Ba1 -0.00003 -0.00028 0.00094
Ba2 -0.00055 -0.00020 -0.00066
Ba3 0.00116 -0.00046 -0.01476
Ba4 -0.00050 0.00041 -0.00086
Ba5 -0.00034 -0.00012 0.00012
Ba6 0.01421 0.00001 -0.00360
Ta1 0.00174 0.00032 -0.00481
Ta2 0.00426 -0.00019 0.00073
Ta3 0.00061 0.00038 -0.00180
Ta4 -0.00246 0.00001 -0.00157
Ta5 -0.02236 -0.00037 -0.00168
Ta6 0.00089 -0.00049 0.00124
Ta7 0.00114 0.00035 0.00202
Ta8 -0.00190 -0.00008 0.00071

Ga14 moved by 0.01494 -0.00137 0.00001
Ga1 -0.00625 0.00008 0.00209
Ga2 0.00058 0.00009 0.00010
Ga3 0.00083 -0.00005 0.00073
Ga4 0.01819 -0.00013 0.00406
Ga5 0.00022 -0.00007 0.00036
Ga6 0.00182 0.00021 -0.00180
Ga7 0.00070 -0.00051 -0.00020
Ga8 0.00032 -0.00058 0.00284
Ga9 -0.00012 0.00005 0.00019
Ga10 0.00168 0.00016 0.00104
Ga11 -0.00062 0.00103 -0.00335
Ga12 0.00041 0.00003 0.00038
Ga13 -0.00066 0.00014 0.00074
Ga14 -0.06533 0.00492 0.00655
Ga15 -0.00088 -0.00012 -0.00128
Ga16 0.00632 -0.00276 -0.01118
Ga17 0.00200 0.00015 0.00026
Ga18 -0.00030 -0.00021 0.00050
Ga19 -0.00093 0.00024 -0.00008
Ga20 -0.00421 0.00021 0.00004
Ga21 0.00007 0.00056 -0.00007
Ga22 -0.00173 0.00030 0.00112
Ga23 0.00006 -0.00022 -0.00055
Ga24 0.00471 -0.00006 0.00384
Ga25 -0.00049 -0.00031 0.00007
Ga26 0.00068 -0.00027 -0.00015
Ba1 -0.00149 -0.00037 0.00018
Ba2 -0.00009 -0.00021 -0.00009
Ba3 -0.00004 -0.00044 -0.00034
Ba4 -0.00047 0.00041 -0.00073
Ba5 0.01277 -0.00101 -0.00721
Ba6 0.00069 0.00000 -0.00005
Ta1 -0.00126 0.00019 0.00071
Ta2 0.00075 -0.00016 -0.00006
Ta3 0.01070 -0.00127 0.00095
Ta4 0.00412 -0.00015 -0.00153
Ta5 0.00133 -0.00032 -0.00013
Ta6 -0.00153 -0.00038 0.00198
Ta7 0.01589 0.00090 -0.00123
Ta8 0.00156 -0.00006 0.00129

Ga14 moved by -0.01494 0.00137 -0.00001
Ga1 0.00488 -0.00060 -0.00004
Ga2 0.00058 0.00010 0.00021
Ga3 -0.00049 -0.00004 -0.00020
Ga4 -0.01709 0.00026 -0.00292
Ga5 -0.00037 -0.00013 0.00048
Ga6 0.00256 0.00017 -0.00062
Ga7 0.00109 -0.00061 -0.00050
Ga8 -0.00140 0.00003 -0.00415
Ga9 0.00062 0.00007 -0.00034
Ga10 -0.00080 0.00019 0.00023
Ga11 0.00035 0.00097 0.00115
Ga12 0.00046 0.00003 0.00021
Ga13 0.00141 0.00011 0.00015
Ga14 0.06541 -0.00602 -0.00897
Ga15 -0.00117 -0.00014 -0.00115
Ga16 -0.00638 0.00356 0.01169
Ga17 0.00068 0.00023 0.00019
Ga18 -0.00068 -0.00020 0.00047
Ga19 -0.00093 0.00022 -0.00005
Ga20 -0.00004 -0.00015 -0.00071
Ga21 0.00064 0.00068 0.00038
Ga22 -0.00157 0.00030 0.00103
Ga23 0.00221 -0.00013 -0.00076
Ga24 -0.00451 0.00016 -0.00394
Ga25 -0.00047 -0.00033 0.00001
Ga26 0.00077 -0.00024 0.00027
Ba1 0.00139 -0.00020 0.00173
Ba2 -0.00054 -0.00021 -0.00050
Ba3 -0.00003 -0.00049 -0.00051
Ba4 -0.00015 0.00041 0.00008
Ba5 -0.01303 0.00069 0.00738
Ba6 0.00033 0.00002 -0.00009
Ta1 0.00207 0.00044 0.00189
Ta2 -0.00068 -0.00024 0.00100
Ta3 -0.01142 0.00219 -0.00624
Ta4 -0.00694 0.00017 -0.00103
Ta5 -0.00056 -0.00043 0.00001
Ta6 0.00247 -0.00060 0.00049
Ta7 -0.01648 -0.00016 0.00459
Ta8 -0.00218 -0.00009 -0.00089

Ga14 moved by -0.00096 0.00000 0.01497
Ga1 -0.00353 -0.00026 0.02415
Ga2 0.00058 0.00010 0.00019
Ga3 -0.00103 -0.00005 0.00073
Ga4 0.01002 0.00007 0.01086
Ga5 -0.00014 -0.00010 0.00043
Ga6 0.00218 0.00019 -0.00096
Ga7 0.00148 -0.00056 -0.00076
Ga8 -0.00068 -0.00028 0.00170
Ga9 -0.00034 0.00006 -0.00014
Ga10 -0.00054 0.00018 0.00075
Ga11 -0.00013 0.00099 -0.00130
Ga12 0.00042 0.00003 0.00033
Ga13 0.00039 0.00013 0.00021
Ga14 0.01244 -0.00041 -0.10191
Ga15 -0.00100 -0.00014 -0.00127
Ga16 -0.01042 0.00032 0.00711
Ga17 0.00088 0.00018 -0.00049
Ga18 -0.00083 -0.00020 0.00032
Ga19 -0.00143 0.00023 -0.00024
Ga20 -0.00556 0.00004 0.03964
Ga21 -0.00032 0.00062 0.00028
Ga22 -0.00156 0.00030 0.00121
Ga23 0.00118 -0.00017 -0.00222
Ga24 0.00238 0.00004 -0.00040
Ga25 -0.00073 -0.00031 0.00013
Ga26 0.00152 -0.00026 0.00003
Ba1 -0.00178 -0.00028 0.00091
Ba2 0.00026 -0.00021 -0.00058
Ba3 -0.00008 -0.00046 -0.00045
Ba4 -0.00032 0.00040 0.00003
Ba5 -0.00471 -0.00012 -0.00012
Ba6 0.00046 0.00001 -0.00009
Ta1 0.00023 0.00032 0.00121
Ta2 0.00297 -0.00020 0.00126
Ta3 0.00435 0.00038 0.00405
Ta4 -0.00181 0.00002 -0.00019
Ta5 0.00110 -0.00038 0.00019
Ta6 -0.00200 -0.00050 0.01106
Ta7 -0.00370 0.00039 0.00331
Ta8 -0.00020 -0.00008 0.00103

Ga14 moved by 0.00096 0.00000 -0.01497
Ga1 0.00195 -0.00026 -0.02057
Ga2 0.00059 0.00009 0.00011
Ga3 0.00136 -0.00004 -0.00019
Ga4 -0.00947 0.00005 -0.01034
Ga5 -0.00003 -0.00009 0.00041
Ga6 0.00220 0.00019 -0.00147
Ga7 0.00030 -0.00056 0.00007
Ga8 -0.00036 -0.00027 -0.00297
Ga9 0.00082 0.00006 0.00001
Ga10 0.00142 0.00018 0.00051
Ga11 -0.00014 0.00101 -0.00089
Ga12 0.00045 0.00003 0.00027
Ga13 0.00034 0.00012 0.00068
Ga14 -0.01171 -0.00041 0.10240
Ga15 -0.00105 -0.00012 -0.00116
Ga16 0.00986 0.00031 -0.00686
Ga17 0.00179 0.00019 0.00093
Ga18 -0.00015 -0.00021 0.00065
Ga19 -0.00044 0.00023 0.00008
Ga20 0.00149 0.00003 -0.04363
Ga21 0.00104 0.00061 0.00004
Ga22 -0.00174 0.00030 0.00095
Ga23 0.00107 -0.00018 0.00085
Ga24 -0.00212 0.00005 0.00041
Ga25 -0.00024 -0.00032 -0.00005
Ga26 -0.00005 -0.00026 0.00009
Ba1 0.00161 -0.00029 0.00099
Ba2 -0.00089 -0.00021 -0.00001
Ba3 -0.00001 -0.00047 -0.00041
Ba4 -0.00031 0.00041 -0.00068
Ba5 0.00411 -0.00013 0.00054
Ba6 0.00057 0.00001 -0.00005
Ta1 0.00055 0.00032 0.00138
Ta2 -0.00292 -0.00019 -0.00035
Ta3 -0.00500 0.00038 -0.00930
Ta4 -0.00090 -0.00001 -0.00238
Ta5 -0.00031 -0.00036 -0.00029
Ta6 0.00279 -0.00049 -0.00872
Ta7 0.00401 0.00037 -0.00036
Ta8 -0.00046 -0.00007 -0.00068

Ga15 moved by 0.01494 -0.00137 0.00001
Ga1 -0.00051 -0.00025 0.00117
Ga2 0.01962 -0.00202 0.00885
Ga3 0.00018 -0.00004 0.00017
Ga4 -0.00009 0.00006 0.00013
Ga5 0.00074 -0.00012 0.00025
Ga6 0.00089 0.00012 -0.00133
Ga7 0.00170 -0.00056 -0.00075
Ga8 -0.00033 -0.00028 -0.00071
Ga9 0.00028 0.00004 -0.00012
Ga10 0.00062 0.00018 0.00050
Ga11 -0.00044 0.00101 -0.00089
Ga12 0.00071 -0.00002 0.00368
Ga13 0.02612 -0.00032 0.01323
Ga14 0.00037 -0.00040 -0.00050
Ga15 -0.09613 0.00370 0.00600
Ga16 -0.00015 0.00031 0.00011
Ga17 0.00145 0.00019 0.00008
Ga18 0.00039 -0.00030 -0.00044
Ga19 -0.00091 0.00022 -0.00011
Ga20 -0.00176 0.00003 -0.00042
Ga21 0.00054 0.00068 0.00049
Ga22 0.00140 0.00042 0.00149
Ga23 0.00111 -0.00016 -0.00055
Ga24 0.00003 0.00004 -0.00018
Ga25 0.03348 0.00028 -0.02088
Ga26 0.00093 -0.00026 0.00017
Ba1 -0.00006 -0.00029 0.00095
Ba2 0.00153 -0.00013 0.00032
Ba3 0.01450 -0.00164 -0.01030
Ba4 0.00051 0.00045 -0.00048
Ba5 -0.00046 -0.00013 0.00008
Ba6 -0.00214 -0.00064 0.00151
Ta1 0.00030 0.00031 -0.00004
Ta2 0.00133 -0.00027 0.00016
Ta3 -0.00116 0.00039 -0.00278
Ta4 -0.00171 0.00007 -0.00104
Ta5 -0.00245 -0.00046 -0.00123
Ta6 0.00018 -0.00049 0.00141
Ta7 -0.00033 0.00034 0.00143
Ta8 -0.00029 -0.00007 0.00057

Ga15 moved by -0.01494 0.00137 -0.00001
Ga1 -0.00092 -0.00027 0.00106
Ga2 -0.01891 0.00243 -0.00874
Ga3 0.00016 -0.00005 0.00037
Ga4 0.00031 0.00006 0.00026
Ga5 -0.00091 -0.00008 0.00054
Ga6 0.00354 0.00025 -0.00111
Ga7 0.00012 -0.00056 0.00011
Ga8 -0.00071 -0.00027 -0.00056
Ga9 0.00020 0.00008 -0.00002
Ga10 0.00025 0.00018 0.00077
Ga11 0.00011 0.00100 -0.00132
Ga12 0.00018 0.00008 -0.00309
Ga13 -0.02422 0.00060 -0.01140
Ga14 0.00009 -0.00042 -0.00057
Ga15 0.09456 -0.00409 -0.01035
Ga16 -0.00015 0.00031 0.00024
Ga17 0.00124 0.00019 0.00036
Ga18 -0.00146 -0.00012 0.00138
Ga19 -0.00095 0.00024 -0.00005
Ga20 -0.00250 0.00004 -0.00057
Ga21 0.00018 0.00056 -0.00014
Ga22 -0.00474 0.00017 0.00088
Ga23 0.00112 -0.00019 -0.00082
Ga24 0.00025 0.00005 0.00018
Ga25 -0.03598 -0.00096 0.02210
Ga26 0.00054 -0.00026 -0.00006
Ba1 -0.00011 -0.00028 0.00094
Ba2 -0.00220 -0.00029 -0.00089
Ba3 -0.01430 0.00063 0.00926
Ba4 -0.00119 0.00036 -0.00019
Ba5 -0.00015 -0.00013 0.00027
Ba6 0.00320 0.00067 -0.00169
Ta1 0.00045 0.00032 0.00263
Ta2 -0.00136 -0.00012 0.00071
Ta3 0.00064 0.00037 -0.00221
Ta4 -0.00099 -0.00007 -0.00151
Ta5 0.00336 -0.00029 0.00116
Ta6 0.00076 -0.00050 0.00097
Ta7 0.00090 0.00042 0.00133
Ta8 -0.00038 -0.00008 -0.00019

Ga15 moved by -0.00096 0.00000 0.01497
Ga1 -0.00074 -0.00026 0.00106
Ga2 0.00114 0.00009 -0.00169
Ga3 0.00047 -0.00004 0.00041
Ga4 0.00023 0.00006 0.00018
Ga5 -0.00011 -0.00010 0.00124
Ga6 0.00489 0.00019 -0.00166
Ga7 0.00000 -0.00056 -0.00088
Ga8 -0.00061 -0.00028 -0.00057
Ga9 0.00024 0.00006 0.00005
Ga10 0.00016 0.00018 0.00040
Ga11 -0.00018 0.00101 -0.00092
Ga12 0.00228 0.00003 0.00035
Ga13 0.01404 0.00012 0.01417
Ga14 0.00015 -0.00041 -0.00060
Ga15 0.01311 -0.00014 -0.07832
Ga16 -0.00002 0.00032 0.00025
Ga17 0.00127 0.00018 0.00036
Ga18 -0.00183 -0.00021 0.00300
Ga19 -0.00123 0.00023 -0.00020
Ga20 -0.00197 0.00003 -0.00049
Ga21 0.00129 0.00061 -0.00006
Ga22 -0.00528 0.00030 0.03575
Ga23 0.00101 -0.00017 -0.00087
Ga24 0.00007 0.00005 -0.00017
Ga25 -0.01056 -0.00031 0.01123
Ga26 0.00141 -0.00026 -0.00003
Ba1 -0.00023 -0.00029 0.00087
Ba2 -0.00214 -0.00021 0.00005
Ba3 -0.00988 -0.00046 0.00302
Ba4 -0.00212 0.00041 -0.00041
Ba5 -0.00016 -0.00013 0.00010
Ba6 -0.00093 0.00001 0.01478
Ta1 0.00101 0.00032 0.00126
Ta2 -0.00196 -0.00020 -0.00005
Ta3 -0.00037 0.00038 -0.00212
Ta4 -0.00126 0.00000 -0.00089
Ta5 -0.00201 -0.00037 -0.00103
Ta6 0.00055 -0.00050 0.00106
Ta7 0.00037 0.00037 0.00126
Ta8 -0.00011 -0.00007 0.00012

Ga15 moved by 0.00096 0.00000 -0.01497
Ga1 -0.00069 -0.00026 0.00116
Ga2 0.00013 0.00010 0.00196
Ga3 -0.00014 -0.00005 0.00012
Ga4 -0.00002 0.00006 0.00021
Ga5 -0.00008 -0.00010 -0.00041
Ga6 -0.00051 0.00019 -0.00075
Ga7 0.00176 -0.00056 0.00019
Ga8 -0.00044 -0.00027 -0.00070
Ga9 0.00024 0.00006 -0.00019
Ga10 0.00070 0.00017 0.00088
Ga11 -0.00014 0.00099 -0.00129
Ga12 -0.00141 0.00003 0.00029
Ga13 -0.01286 0.00013 -0.01318
Ga14 0.00031 -0.00041 -0.00047
Ga15 -0.01570 -0.00013 0.07781
Ga16 -0.00028 0.00031 0.00010
Ga17 0.00141 0.00019 0.00007
Ga18 0.00081 -0.00020 -0.00205
Ga19 -0.00064 0.00023 0.00005
Ga20 -0.00230 0.00003 -0.00050
Ga21 -0.00057 0.00063 0.00038
Ga22 0.00216 0.00030 -0.03606
Ga23 0.00123 -0.00018 -0.00049
Ga24 0.00021 0.00005 0.00016
Ga25 0.00915 -0.00032 -0.01107
Ga26 0.00006 -0.00026 0.00014
Ba1 0.00006 -0.00028 0.00103
Ba2 0.00153 -0.00021 -0.00063
Ba3 0.00998 -0.00047 -0.00384
Ba4 0.00154 0.00041 -0.00024
Ba5 -0.00045 -0.00013 0.00024
Ba6 0.00200 0.00001 -0.01456
Ta1 -0.00023 0.00032 0.00132
Ta2 0.00193 -0.00019 0.00093
Ta3 -0.00014 0.00038 -0.00289
Ta4 -0.00148 0.00001 -0.00168
Ta5 0.00282 -0.00038 0.00088
Ta6 0.00040 -0.00050 0.00131
Ta7 0.00021 0.00039 0.00150
Ta8 -0.00057 -0.00008 0.00026

Ga16 moved by 0.01494 -0.00137 0.00001
Ga1 -0.00634 -0.00210 0.00892
Ga2 0.00046 0.00010 0.00010
Ga3 0.00012 -0.00003 0.00022
Ga4 0.00320 0.00003 -0.00121
Ga5 -0.00014 -0.00010 0.00130
Ga6 0.00212 0.00015 -0.00137
Ga7 -0.00020 -0.00056 -0.00148
Ga8 0.00567 -0.00019 -0.00112
Ga9 0.00035 0.00006 0.00013
Ga10 0.00622 0.00010 -0.00403
Ga11 -0.00349 0.00086 -0.00226
Ga12 0.00037 0.00003 0.00032
Ga13 0.00052 0.00013 0.00045
Ga14 0.00652 -0.00367 -0.01035
Ga15 -0.00102 -0.00013 -0.00108
Ga16 -0.05074 0.01213 0.00171
Ga17 0.00199 0.00012 -0.00051
Ga18 -0.00047 -0.00021 0.00043
Ga19 -0.00112 0.00022 -0.00039
Ga20 -0.00182 0.00008 -0.00102
Ga21 0.00072 0.00068 0.00047
Ga22 -0.00175 0.00031 0.00104
Ga23 0.00061 -0.00014 -0.00028
Ga24 0.00234 -0.00015 0.00248
Ga25 -0.00046 -0.00032 0.00005
Ga26 0.00099 -0.00026 -0.00013
Ba1 0.00030 -0.00029 0.00138
Ba2 -0.00002 -0.00022 -0.00039
Ba3 0.00016 -0.00048 -0.00033
Ba4 -0.00009 0.00042 -0.00013
Ba5 -0.00198 -0.00013 0.00050
Ba6 0.00064 0.00000 0.00003
Ta1 0.00339 0.00062 0.00067
Ta2 -0.00027 -0.00006 -0.00196
Ta3 0.00005 0.00082 0.00967
Ta4 0.01097 -0.00041 0.00225
Ta5 -0.00213 -0.00030 -0.00023
Ta6 0.00035 0.00000 -0.00551
Ta7 0.02124 -0.00667 0.00398
Ta8 0.00274 -0.00045 -0.00230

Ga16 moved by -0.01494 0.00137 -0.00001
Ga1 0.00477 0.00151 -0.00663
Ga2 0.00070 0.00009 0.00020
Ga3 0.00022 -0.00006 0.00032
Ga4 -0.00295 0.00009 0.00156
Ga5 -0.00012 -0.00010 -0.00046
Ga6 0.00226 0.00023 -0.00105
Ga7 0.00193 -0.00056 0.00074
Ga8 -0.00663 -0.00034 -0.00013
Ga9 0.00013 0.00006 -0.00026
Ga10 -0.00542 0.00026 0.00551
Ga11 0.00310 0.00114 -0.00003
Ga12 0.00050 0.00003 0.00028
Ga13 0.00023 0.00012 0.00043
Ga14 -0.00617 0.00267 0.00906
Ga15 -0.00102 -0.00013 -0.00135
Ga16 0.05216 -0.01182 -0.00116
Ga17 0.00073 0.00026 0.00094
Ga18 -0.00051 -0.00020 0.00053
Ga19 -0.00075 0.00024 0.00023
Ga20 -0.00245 -0.00002 0.00004
Ga21 0.00006 0.00056 -0.00017
Ga22 -0.00154 0.00029 0.00111
Ga23 0.00163 -0.00020 -0.00109
Ga24 -0.00208 0.00025 -0.00254
Ga25 -0.00052 -0.00031 0.00004
Ga26 0.00047 -0.00026 0.00023
Ba1 -0.00041 -0.00028 0.00053
Ba2 -0.00059 -0.00021 -0.00021
Ba3 -0.00025 -0.00045 -0.00053
Ba4 -0.00054 0.00040 -0.00053
Ba5 0.00136 -0.00013 -0.00014
Ba6 0.00038 0.00002 -0.00017
Ta1 -0.00283 0.00002 0.00206
Ta2 0.00031 -0.00032 0.00282
Ta3 -0.00048 -0.00007 -0.01462
Ta4 -0.01488 0.00043 -0.00538
Ta5 0.00302 -0.00046 0.00008
Ta6 0.00044 -0.00099 0.00801
Ta7 -0.02086 0.00797 -0.00109
Ta8 -0.00337 0.00030 0.00281

Ga16 moved by -0.00096 0.00000 0.01497
Ga1 0.00487 -0.00026 0.00869
Ga2 0.00073 0.00009 0.00008
Ga3 -0.00014 -0.00005 0.00041
Ga4 -0.00149 0.00006 0.00090
Ga5 -0.00013 -0.00010 0.00045
Ga6 0.00212 0.00018 -0.00171
Ga7 0.00100 -0.00056 0.00047
Ga8 0.00619 -0.00029 0.00161
Ga9 0.00011 0.00006 -0.00009
Ga10 -0.00374 0.00018 0.00129
Ga11 0.00038 0.00100 -0.00086
Ga12 0.00055 0.00003 0.00030
Ga13 0.00022 0.00013 0.00043
Ga14 -0.01155 -0.00041 0.00632
Ga15 -0.00109 -0.00013 -0.00115
Ga16 0.00475 0.00032 -0.14520
Ga17 0.00046 0.00019 -0.00003
Ga18 -0.00061 -0.00021 0.00019
Ga19 -0.00105 0.00023 -0.00003
Ga20 -0.00182 0.00004 0.00161
Ga21 0.00001 0.00063 -0.00020
Ga22 -0.00181 0.00030 0.00112
Ga23 0.00140 -0.00018 -0.00098
Ga24 0.00188 0.00005 0.00319
Ga25 -0.00057 -0.00032 0.00032
Ga26 0.00129 -0.00026 0.00011
Ba1 -0.00007 -0.00029 0.00171
Ba2 0.00005 -0.00021 -0.00039
Ba3 -0.00043 -0.00046 -0.00040
Ba4 -0.00040 0.00041 -0.00008
Ba5 -0.00012 -0.00012 -0.00029
Ba6 0.00041 0.00001 -0.00011
Ta1 -0.00114 0.00032 0.00362
Ta2 0.00501 -0.00019 0.00102
Ta3 0.00094 0.00037 0.06583
Ta4 0.00045 0.00000 -0.00238
Ta5 0.00038 -0.00038 -0.00107
Ta6 -0.00430 -0.00049 0.05298
Ta7 0.00061 0.00039 -0.00656
Ta8 -0.00333 -0.00008 0.00889

Ga16 moved by 0.00096 0.00000 -0.01497
Ga1 -0.00615 -0.00026 -0.00641
Ga2 0.00043 0.00009 0.00022
Ga3 0.00047 -0.00004 0.00012
Ga4 0.00170 0.00006 -0.00051
Ga5 -0.00004 -0.00010 0.00040
Ga6 0.00226 0.00019 -0.00072
Ga7 0.00078 -0.00056 -0.00119
Ga8 -0.00709 -0.00027 -0.00282
Ga9 0.00038 0.00006 -0.00004
Ga10 0.00458 0.00018 -0.00002
Ga11 -0.00074 0.00100 -0.00139
Ga12 0.00032 0.00003 0.00029
Ga13 0.00052 0.00012 0.00046
Ga14 0.01221 -0.00041 -0.00743
Ga15 -0.00096 -0.00013 -0.00127
Ga16 -0.00498 0.00031 0.14622
Ga17 0.00224 0.00019 0.00047
Ga18 -0.00037 -0.00020 0.00078
Ga19 -0.00082 0.00023 -0.00013
Ga20 -0.00244 0.00003 -0.00257
Ga21 0.00073 0.00061 0.00052
Ga22 -0.00149 0.00030 0.00103
Ga23 0.00083 -0.00017 -0.00037
Ga24 -0.00160 0.00005 -0.00328
Ga25 -0.00040 -0.00032 -0.00023
Ga26 0.00016 -0.00025 0.00000
Ba1 -0.00011 -0.00028 0.00018
Ba2 -0.00067 -0.00021 -0.00020
Ba3 0.00034 -0.00047 -0.00045
Ba4 -0.00021 0.00041 -0.00058
Ba5 -0.00048 -0.00014 0.00063
Ba6 0.00061 0.00001 -0.00003
Ta1 0.00193 0.00032 -0.00103
Ta2 -0.00511 -0.00020 -0.00022
Ta3 -0.00186 0.00039 -0.07509
Ta4 -0.00317 0.00001 -0.00015
Ta5 0.00040 -0.00037 0.00094
Ta6 0.00501 -0.00050 -0.04693
Ta7 0.00023 0.00036 0.00927
Ta8 0.00258 -0.00007 -0.00848

Ga17 moved by 0.01494 -0.00137 0.00001
Ga1 -0.00111 -0.00009 0.00170
Ga2 0.00059 0.00010 0.00037
Ga3 0.00310 -0.00019 -0.00062
Ga4 -0.00180 0.00008 -0.00252
Ga5 -0.00002 -0.00010 0.00050
Ga6 0.00214 0.00020 -0.00117
Ga7 0.00088 -0.00055 -0.00056
Ga8 0.00074 -0.00045 -0.00124
Ga9 -0.00015 0.00006 0.00259
Ga10 0.00052 0.00019 0.00079
Ga11 0.00527 0.00071 -0.00083
Ga12 0.00043 0.00002 0.00009
Ga13 0.00043 0.00012 0.00047
Ga14 0.00087 -0.00046 -0.00096
Ga15 -0.00091 -0.00013 -0.00128
Ga16 0.00047 0.00026 -0.00068
Ga17 -0.06910 0.00271 0.02335
Ga18 -0.00060 -0.00020 0.00064
Ga19 0.01509 -0.00184 0.00938
Ga20 -0.00468 0.00005 0.00072
Ga21 0.00042 0.00058 0.00027
Ga22 -0.00152 0.00032 0.00108
Ga23 0.00352 -0.00004 -0.00331
Ga24 0.00056 0.00006 -0.00027
Ga25 -0.00043 -0.00032 -0.00013
Ga26 0.03265 0.00056 -0.02275
Ba1 -0.00279 -0.00075 0.00039
Ba2 0.00059 -0.00020 0.00003
Ba3 0.00002 -0.00047 -0.00031
Ba4 0.00161 0.00048 -0.00079
Ba5 0.01013 -0.00066 -0.00539
Ba6 0.00041 0.00001 -0.00013
Ta1 0.00014 0.00030 0.00130
Ta2 -0.00029 -0.00019 0.00018
Ta3 0.00045 0.00040 -0.00343
Ta4 -0.00148 -0.00005 -0.00120
Ta5 0.00014 -0.00035 -0.00017
Ta6 0.00242 -0.00050 0.00267
Ta7 0.00169 0.00038 0.00125
Ta8 -0.00041 -0.00004 -0.00003

Ga17 moved by -0.01494 0.00137 -0.00001
Ga1 -0.00034 -0.00043 0.00057
Ga2 0.00057 0.00009 -0.00006
Ga3 -0.00266 0.00010 0.00116
Ga4 0.00202 0.00003 0.00294
Ga5 -0.00014 -0.00009 0.00033
Ga6 0.00224 0.00018 -0.00124
Ga7 0.00090 -0.00058 -0.00014
Ga8 -0.00177 -0.00009 -0.00005
Ga9 0.00060 0.00005 -0.00267
Ga10 0.00034 0.00017 0.00048
Ga11 -0.00611 0.00129 -0.00171
Ga12 0.00043 0.00004 0.00050
Ga13 0.00031 0.00013 0.00042
Ga14 -0.00044 -0.00036 -0.00013
Ga15 -0.00113 -0.00013 -0.00116
Ga16 -0.00079 0.00037 0.00101
Ga17 0.07064 -0.00225 -0.02154
Ga18 -0.00039 -0.00021 0.00033
Ga19 -0.01651 0.00214 -0.00943
Ga20 0.00033 0.00001 -0.00171
Ga21 0.00030 0.00066 0.00005
Ga22 -0.00177 0.00029 0.00108
Ga23 -0.00128 -0.00031 0.00168
Ga24 -0.00028 0.00003 0.00026
Ga25 -0.00056 -0.00032 0.00022
Ga26 -0.02979 -0.00102 0.02170
Ba1 0.00262 0.00017 0.00148
Ba2 -0.00114 -0.00022 -0.00061
Ba3 -0.00010 -0.00046 -0.00055
Ba4 -0.00220 0.00033 0.00010
Ba5 -0.01108 0.00045 0.00595
Ba6 0.00062 0.00001 -0.00001
Ta1 0.00064 0.00034 0.00128
Ta2 0.00028 -0.00020 0.00071
Ta3 -0.00096 0.00035 -0.00161
Ta4 -0.00127 0.00005 -0.00135
Ta5 0.00062 -0.00040 0.00005
Ta6 -0.00139 -0.00049 -0.00023
Ta7 -0.00111 0.00038 0.00151
Ta8 -0.00024 -0.00011 0.00040

Ga17 moved by -0.00096 0.00000 0.01497
Ga1 -0.00094 -0.00028 0.00184
Ga2 0.00044 0.00009 -0.00008
Ga3 -0.00111 -0.00004 0.00299
Ga4 0.00193 0.00006 0.00038
Ga5 0.00003 -0.00010 0.00039
Ga6 0.00224 0.00020 -0.00122
Ga7 0.00107 -0.00056 -0.00055
Ga8 0.00114 -0.00026 0.00005
Ga9 0.00153 0.00005 -0.00074
Ga10 0.00021 0.00017 0.00040
Ga11 0.00053 0.00098 0.00112
Ga12 0.00031 0.00003 0.00058
Ga13 0.00036 0.00012 0.00046
Ga14 0.00023 -0.00041 -0.00122
Ga15 -0.00117 -0.00013 -0.00107
Ga16 -0.00092 0.00031 -0.00008
Ga17 0.02842 0.00019 -0.07332
Ga18 -0.00071 -0.00020 0.00030
Ga19 -0.00174 0.00022 -0.00215
Ga20 -0.00575 0.00002 -0.00040
Ga21 0.00012 0.00062 0.00020
Ga22 -0.00180 0.00030 0.00111
Ga23 -0.00468 -0.00017 0.04146
Ga24 0.00018 0.00005 -0.00024
Ga25 -0.00052 -0.00031 0.00011
Ga26 -0.01308 -0.00025 0.01329
Ba1 -0.00104 -0.00027 0.01275
Ba2 -0.00109 -0.00021 0.00060
Ba3 0.00013 -0.00047 -0.00034
Ba4 -0.00092 0.00042 -0.00015
Ba5 -0.00775 -0.00013 0.00148
Ba6 0.00046 0.00001 -0.00016
Ta1 0.00036 0.00031 0.00132
Ta2 0.00025 -0.00021 0.00083
Ta3 0.00040 0.00038 -0.00350
Ta4 -0.00166 0.00000 -0.00046
Ta5 0.00069 -0.00036 -0.00036
Ta6 0.00352 -0.00049 0.00289
Ta7 0.00127 0.00038 0.00146
Ta8 -0.00092 -0.00006 0.00004

Ga17 moved by 0.00096 0.00000 -0.01497
Ga1 -0.00050 -0.00024 0.00040
Ga2 0.00073 0.00010 0.00038
Ga3 0.00150 -0.00005 -0.00235
Ga4 -0.00172 0.00006 0.00001
Ga5 -0.00018 -0.00010 0.00045
Ga6 0.00214 0.00017 -0.00120
Ga7 0.00070 -0.00056 -0.00015
Ga8 -0.00217 -0.00029 -0.00132
Ga9 -0.00106 0.00007 0.00058
Ga10 0.00065 0.00019 0.00089
Ga11 -0.00099 0.00102 -0.00334
Ga12 0.00057 0.00003 0.00002
Ga13 0.00038 0.00013 0.00043
Ga14 0.00023 -0.00042 0.00014
Ga15 -0.00088 -0.00013 -0.00135
Ga16 0.00061 0.00032 0.00041
Ga17 -0.02568 0.00019 0.07172
Ga18 -0.00027 -0.00021 0.00067
Ga19 -0.00025 0.00024 0.00199
Ga20 0.00149 0.00005 -0.00059
Ga21 0.00060 0.00062 0.00012
Ga22 -0.00150 0.00030 0.00104
Ga23 0.00660 -0.00018 -0.04020
Ga24 0.00010 0.00004 0.00023
Ga25 -0.00045 -0.00032 -0.00002
Ga26 0.01514 -0.00026 -0.01339
Ba1 0.00084 -0.00030 -0.01121
Ba2 0.00046 -0.00021 -0.00120
Ba3 -0.00020 -0.00046 -0.00051
Ba4 0.00026 0.00040 -0.00053
Ba5 0.00706 -0.00013 -0.00117
Ba6 0.00057 0.00002 0.00002
Ta1 0.00043 0.00033 0.00126
Ta2 -0.00026 -0.00018 0.00004
Ta3 -0.00089 0.00038 -0.00152
Ta4 -0.00108 0.00000 -0.00211
Ta5 0.00006 -0.00039 0.00023
Ta6 -0.00261 -0.00050 -0.00049
Ta7 -0.00072 0.00037 0.00131
Ta8 0.00027 -0.00009 0.00032

Ga18 moved by 0.01494 -0.00137 0.00001
Ga1 -0.00119 -0.00026 0.00128
Ga2 0.00454 0.00021 0.00258
Ga3 0.00217 -0.00004 0.00107
Ga4 0.00029 0.00006 0.00024
Ga5 -0.00018 -0.00008 0.00070
Ga6 0.00224 0.00012 -0.00078
Ga7 0.00155 -0.00057 -0.00093
Ga8 -0.00043 -0.00028 -0.00047
Ga9 -0.00017 0.00005 0.00002
Ga10 0.00052 0.00016 0.00076
Ga11 -0.00007 0.00102 -0.00056
Ga12 -0.00649 -0.00363 0.00388
Ga13 0.00013 0.00021 0.00006
Ga14 0.00042 -0.00042 -0.00087
Ga15 -0.00009 -0.00021 -0.00247
Ga16 -0.00013 0.00030 0.00006
Ga17 0.00124 0.00019 -0.00001
Ga18 -0.05542 0.00527 -0.01492
Ga19 -0.00052 0.00024 -0.00056
Ga20 -0.00159 0.00004 -0.00046
Ga21 -0.00042 0.00061 -0.00018
Ga22 0.02973 0.00106 0.01485
Ga23 0.00138 -0.00019 -0.00104
Ga24 -0.00023 0.00005 0.00013
Ga25 -0.00378 -0.00103 -0.00029
Ga26 0.00289 -0.00025 0.00001
Ba1 -0.00053 -0.00028 0.00131
Ba2 0.00695 -0.00098 0.00368
Ba3 0.00165 -0.00053 -0.00091
Ba4 0.00281 0.00041 -0.00344
Ba5 -0.00020 -0.00012 -0.00009
Ba6 0.01134 -0.00100 -0.00293
Ta1 0.00152 0.00033 0.00103
Ta2 -0.00055 -0.00020 0.00126
Ta3 0.00008 0.00039 -0.00235
Ta4 -0.00111 0.00000 -0.00179
Ta5 0.00179 -0.00041 -0.00048
Ta6 0.00021 -0.00051 0.00080
Ta7 0.00019 0.00037 0.00149
Ta8 -0.00056 -0.00006 0.00034

Ga18 moved by -0.01494 0.00137 -0.00001
Ga1 -0.00024 -0.00026 0.00095
Ga2 -0.00338 -0.00001 -0.00227
Ga3 -0.00183 -0.00005 -0.00053
Ga4 -0.00008 0.00006 0.00015
Ga5 0.00003 -0.00011 0.00012
Ga6 0.00217 0.00026 -0.00164
Ga7 0.00021 -0.00055 0.00025
Ga8 -0.00061 -0.00027 -0.00080
Ga9 0.00067 0.00007 -0.00015
Ga10 0.00035 0.00019 0.00051
Ga11 -0.00025 0.00099 -0.00165
Ga12 0.00722 0.00364 -0.00337
Ga13 0.00060 0.00004 0.00083
Ga14 0.00004 -0.00040 -0.00021
Ga15 -0.00195 -0.00005 0.00003
Ga16 -0.00017 0.00033 0.00029
Ga17 0.00144 0.00019 0.00044
Ga18 0.05365 -0.00566 0.01488
Ga19 -0.00135 0.00022 0.00041
Ga20 -0.00267 0.00003 -0.00053
Ga21 0.00115 0.00063 0.00051
Ga22 -0.03205 -0.00043 -0.01163
Ga23 0.00084 -0.00016 -0.00033
Ga24 0.00052 0.00004 -0.00013
Ga25 0.00273 0.00040 0.00056
Ga26 -0.00142 -0.00026 0.00011
Ba1 0.00036 -0.00029 0.00058
Ba2 -0.00777 0.00062 -0.00451
Ba3 -0.00178 -0.00040 0.00004
Ba4 -0.00353 0.00040 0.00298
Ba5 -0.00041 -0.00014 0.00043
Ba6 -0.01009 0.00096 0.00267
Ta1 -0.00076 0.00031 0.00156
Ta2 0.00054 -0.00019 -0.00039
Ta3 -0.00061 0.00037 -0.00265
Ta4 -0.00160 0.00001 -0.00078
Ta5 -0.00097 -0.00034 0.00037
Ta6 0.00072 -0.00048 0.00158
Ta7 0.00038 0.00039 0.00128
Ta8 -0.00011 -0.00009 0.00004

Ga18 moved by -0.00096 0.00000 0.01497
Ga1 -0.00093 -0.00027 0.00121
Ga2 0.00106 0.00010 0.00011
Ga3 0.00067 -0.00005 0.00012
Ga4 0.00008 0.00006 0.00000
Ga5 -0.00020 -0.00009 0.00022
Ga6 0.00157 0.00018 -0.00210
Ga7 0.00094 -0.00056 -0.00067
Ga8 -0.00042 -0.00027 -0.00040
Ga9 0.00027 0.00007 0.00014
Ga10 0.00042 0.00017 0.00079
Ga11 -0.00035 0.00100 -0.00082
Ga12 -0.00596 0.00002 0.02838
Ga13 0.00050 0.00011 0.00058
Ga14 0.00023 -0.00041 -0.00068
Ga15 -0.00200 -0.00015 0.00129
Ga16 -0.00020 0.00032 -0.00012
Ga17 0.00150 0.00020 0.00005
Ga18 -0.01218 -0.00021 -0.09126
Ga19 -0.00069 0.00023 -0.00039
Ga20 -0.00211 0.00002 -0.00051
Ga21 0.00071 0.00062 0.00015
Ga22 0.02285 0.00031 0.01781
Ga23 0.00120 -0.00017 -0.00060
Ga24 0.00021 0.00004 0.00001
Ga25 -0.00273 -0.00032 0.03014
Ga26 0.00060 -0.00026 0.00056
Ba1 0.00000 -0.00029 0.00110
Ba2 0.00761 -0.00020 0.00335
Ba3 0.00262 -0.00047 0.00122
Ba4 -0.00887 0.00041 0.00990
Ba5 -0.00043 -0.00013 0.00011
Ba6 -0.00440 0.00001 0.00022
Ta1 -0.00021 0.00031 0.00137
Ta2 -0.00128 -0.00021 0.00120
Ta3 0.00059 0.00040 -0.00247
Ta4 -0.00179 -0.00002 -0.00150
Ta5 0.00061 -0.00036 -0.00093
Ta6 0.00051 -0.00051 0.00093
Ta7 0.00009 0.00040 0.00139
Ta8 -0.00013 -0.00005 0.00012

Ga18 moved by 0.00096 0.00000 -0.01497
Ga1 -0.00051 -0.00025 0.00102
Ga2 0.00012 0.00009 0.00020
Ga3 -0.00032 -0.00004 0.00041
Ga4 0.00014 0.00006 0.00039
Ga5 0.00004 -0.00010 0.00061
Ga6 0.00281 0.00019 -0.00032
Ga7 0.00083 -0.00056 -0.00001
Ga8 -0.00062 -0.00028 -0.00088
Ga9 0.00020 0.00005 -0.00028
Ga10 0.00044 0.00018 0.00049
Ga11 0.00004 0.00100 -0.00139
Ga12 0.00701 0.00003 -0.02739
Ga13 0.00022 0.00014 0.00033
Ga14 0.00023 -0.00041 -0.00039
Ga15 -0.00005 -0.00011 -0.00380
Ga16 -0.00010 0.00031 0.00047
Ga17 0.00118 0.00018 0.00038
Ga18 0.01049 -0.00020 0.09360
Ga19 -0.00119 0.00023 0.00024
Ga20 -0.00215 0.00004 -0.00048
Ga21 0.00001 0.00062 0.00017
Ga22 -0.02544 0.00029 -0.01532
Ga23 0.00104 -0.00018 -0.00076
Ga24 0.00007 0.00005 -0.00001
Ga25 0.00196 -0.00032 -0.03238
Ga26 0.00089 -0.00025 -0.00044
Ba1 -0.00018 -0.00028 0.00079
Ba2 -0.00831 -0.00022 -0.00396
Ba3 -0.00275 -0.00046 -0.00207
Ba4 0.00792 0.00040 -0.01028
Ba5 -0.00018 -0.00013 0.00024
Ba6 0.00544 0.00001 -0.00034
Ta1 0.00097 0.00032 0.00122
Ta2 0.00125 -0.00018 -0.00032
Ta3 -0.00109 0.00035 -0.00253
Ta4 -0.00096 0.00003 -0.00107
Ta5 0.00017 -0.00038 0.00082
Ta6 0.00044 -0.00048 0.00145
Ta7 0.00049 0.00036 0.00136
Ta8 -0.00053 -0.00010 0.00025

Ga19 moved by 0.01494 -0.00137 0.00001
Ga1 -0.00106 -0.00025 0.00166
Ga2 0.00057 0.00010 0.00045
Ga3 0.00304 0.00006 0.00075
Ga4 0.00011 0.00000 -0.00017
Ga5 -0.00008 -0.00010 0.00044
Ga6 0.00216 0.00019 -0.00135
Ga7 0.00091 -0.00057 -0.00027
Ga8 -0.00022 -0.00024 0.00006
Ga9 -0.00080 -0.00020 -0.00506
Ga10 0.00067 0.00017 0.00090
Ga11 -0.00063 0.00100 -0.00078
Ga12 0.00027 0.00003 0.00009
Ga13 0.00040 0.00013 0.00042
Ga14 0.00023 -0.00040 -0.00103
Ga15 -0.00100 -0.00013 -0.00151
Ga16 -0.00033 0.00031 0.00004
Ga17 0.01700 -0.00173 0.00047
Ga18 -0.00007 -0.00020 0.00076
Ga19 -0.02572 0.00708 -0.00842
Ga20 -0.00179 0.00001 -0.00031
Ga21 0.00052 0.00061 0.00020
Ga22 -0.00150 0.00029 0.00102
Ga23 0.00220 -0.00014 -0.00200
Ga24 0.00021 0.00005 -0.00012
Ga25 -0.00063 -0.00034 -0.00019
Ga26 -0.00568 -0.00441 0.00332
Ba1 0.00380 -0.00014 0.00682
Ba2 0.00821 -0.00110 0.00515
Ba3 -0.00035 -0.00046 -0.00041
Ba4 0.00224 0.00035 -0.00134
Ba5 -0.00287 0.00006 0.00059
Ba6 0.00055 0.00001 -0.00005
Ta1 0.00068 0.00031 0.00100
Ta2 -0.00029 -0.00018 0.00057
Ta3 0.00048 0.00041 -0.00273
Ta4 -0.00128 0.00001 -0.00158
Ta5 0.00026 -0.00037 0.00014
Ta6 -0.00037 -0.00056 0.00036
Ta7 0.00019 0.00037 0.00174
Ta8 -0.00001 -0.00006 0.00034

Ga19 moved by -0.01494 0.00137 -0.00001
Ga1 -0.00037 -0.00027 0.00057
Ga2 0.00060 0.00009 -0.00015
Ga3 -0.00272 -0.00014 -0.00024
Ga4 0.00009 0.00011 0.00055
Ga5 -0.00007 -0.00010 0.00040
Ga6 0.00222 0.00019 -0.00107
Ga7 0.00087 -0.00055 -0.00043
Ga8 -0.00080 -0.00031 -0.00135
Ga9 0.00135 0.00031 0.00473
Ga10 0.00020 0.00019 0.00037
Ga11 0.00026 0.00100 -0.00142
Ga12 0.00060 0.00002 0.00050
Ga13 0.00034 0.00012 0.00046
Ga14 0.00023 -0.00042 -0.00004
Ga15 -0.00104 -0.00013 -0.00093
Ga16 0.00003 0.00031 0.00030
Ga17 -0.01462 0.00226 -0.00007
Ga18 -0.00090 -0.00021 0.00021
Ga19 0.02414 -0.00663 0.00845
Ga20 -0.00248 0.00005 -0.00067
Ga21 0.00019 0.00063 0.00011
Ga22 -0.00180 0.00031 0.00113
Ga23 0.00003 -0.00020 0.00066
Ga24 0.00007 0.00005 0.00012
Ga25 -0.00035 -0.00030 0.00028
Ga26 0.00706 0.00379 -0.00313
Ba1 -0.00402 -0.00043 -0.00510
Ba2 -0.00870 0.00062 -0.00558
Ba3 0.00027 -0.00047 -0.00044
Ba4 -0.00283 0.00046 0.00062
Ba5 0.00221 -0.00031 -0.00023
Ba6 0.00047 0.00001 -0.00009
Ta1 0.00008 0.00033 0.00158
Ta2 0.00029 -0.00021 0.00031
Ta3 -0.00099 0.00035 -0.00229
Ta4 -0.00148 0.00000 -0.00099
Ta5 0.00050 -0.00038 -0.00025
Ta6 0.00133 -0.00043 0.00209
Ta7 0.00039 0.00038 0.00102
Ta8 -0.00065 -0.00008 0.00002

Ga19 moved by -0.00096 0.00000 0.01497
Ga1 -0.00131 -0.00027 0.00139
Ga2 0.00055 0.00009 0.00028
Ga3 0.00167 -0.00004 -0.00050
Ga4 -0.00093 0.00006 0.00060
Ga5 0.00005 -0.00010 0.00040
Ga6 0.00223 0.00020 -0.00125
Ga7 0.00098 -0.00056 -0.00033
Ga8 -0.00047 -0.00026 0.00019
Ga9 -0.00694 0.00006 0.05533
Ga10 0.00026 0.00017 0.00073
Ga11 -0.00013 0.00100 -0.00203
Ga12 0.00046 0.00003 0.00027
Ga13 0.00048 0.00012 0.00050
Ga14 0.00021 -0.00041 -0.00067
Ga15 -0.00105 -0.00012 -0.00132
Ga16 -0.00045 0.00031 0.00021
Ga17 0.00982 0.00019 -0.00124
Ga18 -0.00100 -0.00021 0.00013
Ga19 -0.00762 0.00023 -0.10160
Ga20 -0.00328 0.00003 -0.00068
Ga21 0.00060 0.00062 0.00030
Ga22 -0.00161 0.00030 0.00128
Ga23 -0.00086 -0.00018 -0.00118
Ga24 0.00038 0.00005 -0.00041
Ga25 -0.00067 -0.00031 0.00027
Ga26 -0.00705 -0.00025 0.02960
Ba1 0.00980 -0.00028 0.01700
Ba2 0.00634 -0.00022 0.00122
Ba3 -0.00022 -0.00047 -0.00040
Ba4 -0.00088 0.00041 0.00162
Ba5 0.00034 -0.00013 0.00043
Ba6 0.00044 0.00001 -0.00009
Ta1 0.00060 0.00032 0.00113
Ta2 -0.00034 -0.00019 0.00057
Ta3 -0.00043 0.00037 -0.00297
Ta4 -0.00138 0.00003 -0.00128
Ta5 0.00014 -0.00038 -0.00016
Ta6 0.00128 -0.00050 0.00068
Ta7 -0.00010 0.00037 0.00146
Ta8 0.00009 -0.00008 0.00053

Ga19 moved by 0.00096 0.00000 -0.01497
Ga1 -0.00015 -0.00025 0.00085
Ga2 0.00060 0.00010 0.00003
Ga3 -0.00137 -0.00005 0.00104
Ga4 0.00113 0.00007 -0.00020
Ga5 -0.00020 -0.00010 0.00043
Ga6 0.00215 0.00018 -0.00117
Ga7 0.00079 -0.00056 -0.00036
Ga8 -0.00054 -0.00029 -0.00147
Ga9 0.00714 0.00006 -0.05230
Ga10 0.00060 0.00018 0.00055
Ga11 -0.00020 0.00101 -0.00015
Ga12 0.00041 0.00003 0.00032
Ga13 0.00027 0.00012 0.00039
Ga14 0.00024 -0.00042 -0.00041
Ga15 -0.00100 -0.00014 -0.00111
Ga16 0.00014 0.00032 0.00013
Ga17 -0.00699 0.00019 0.00172
Ga18 0.00002 -0.00020 0.00085
Ga19 0.00590 0.00023 0.09894
Ga20 -0.00100 0.00003 -0.00031
Ga21 0.00013 0.00062 0.00002
Ga22 -0.00169 0.00030 0.00087
Ga23 0.00316 -0.00017 -0.00018
Ga24 -0.00010 0.00004 0.00040
Ga25 -0.00029 -0.00032 -0.00019
Ga26 0.00870 -0.00027 -0.02979
Ba1 -0.01033 -0.00029 -0.01547
Ba2 -0.00686 -0.00020 -0.00181
Ba3 0.00015 -0.00047 -0.00045
Ba4 0.00031 0.00041 -0.00234
Ba5 -0.00096 -0.00013 -0.00009
Ba6 0.00059 0.00002 -0.00005
Ta1 0.00018 0.00032 0.00145
Ta2 0.00031 -0.00020 0.00032
Ta3 -0.00009 0.00039 -0.00205
Ta4 -0.00136 -0.00002 -0.00129
Ta5 0.00060 -0.00037 0.00004
Ta6 -0.00031 -0.00049 0.00170
Ta7 0.00067 0.00038 0.00130
Ta8 -0.00074 -0.00007 -0.00015

Ga20 moved by 0.01494 -0.00137 0.00001
Ga1 -0.00324 -0.00033 -0.00264
Ga2 0.00043 0.00009 0.00027
Ga3 0.00006 -0.00006 0.00036
Ga4 -0.00030 -0.00005 0.00111
Ga5 0.00028 -0.00009 0.00019
Ga6 0.00209 0.00016 -0.00131
Ga7 0.00013 -0.00058 0.00003
Ga8 -0.00139 -0.00043 -0.00131
Ga9 0.00033 0.00007 0.00012
Ga10 0.00193 0.00020 0.00133
Ga11 0.01637 0.00117 0.00326
Ga12 0.00034 0.00003 0.00023
Ga13 -0.00006 0.00011 0.00057
Ga14 -0.00181 -0.00022 -0.00430
Ga15 -0.00066 -0.00013 -0.00103
Ga16 0.00017 0.00035 0.00050
Ga17 -0.00114 0.00022 -0.00355
Ga18 0.00005 -0.00021 0.00054
Ga19 -0.00059 0.00020 -0.00117
Ga20 -0.08340 0.00727 -0.01291
Ga21 0.00060 0.00060 0.00013
Ga22 -0.00169 0.00031 0.00089
Ga23 0.00185 -0.00025 -0.00101
Ga24 0.00357 0.00008 0.00052
Ga25 0.00016 -0.00032 -0.00003
Ga26 0.00297 -0.00024 0.00095
Ba1 -0.00141 -0.00024 0.00236
Ba2 -0.00080 -0.00021 -0.00084
Ba3 0.00011 -0.00045 -0.00009
Ba4 -0.00112 0.00041 0.00063
Ba5 0.00658 -0.00093 0.00348
Ba6 0.00082 0.00001 -0.00014
Ta1 -0.00119 0.00037 0.00141
Ta2 0.00267 -0.00024 -0.00110
Ta3 0.01411 -0.00278 -0.01310
Ta4 -0.00269 -0.00004 -0.00085
Ta5 0.00155 -0.00032 -0.00128
Ta6 0.00388 -0.00379 0.00569
Ta7 -0.00037 0.00036 -0.00040
Ta8 0.04083 -0.00010 0.02247

Ga20 moved by -0.01494 0.00137 -0.00001
Ga1 0.00168 -0.00017 0.00500
Ga2 0.00072 0.00010 0.00003
Ga3 0.00026 -0.00003 0.00016
Ga4 0.00058 0.00017 -0.00069
Ga5 -0.00044 -0.00011 0.00066
Ga6 0.00229 0.00021 -0.00111
Ga7 0.00163 -0.00054 -0.00073
Ga8 0.00030 -0.00012 0.00013
Ga9 0.00016 0.00005 -0.00027
Ga10 -0.00108 0.00015 -0.00011
Ga11 -0.01524 0.00086 -0.00631
Ga12 0.00053 0.00003 0.00037
Ga13 0.00082 0.00014 0.00031
Ga14 0.00235 -0.00059 0.00293
Ga15 -0.00140 -0.00013 -0.00140
Ga16 -0.00045 0.00028 -0.00016
Ga17 0.00386 0.00016 0.00399
Ga18 -0.00103 -0.00020 0.00043
Ga19 -0.00128 0.00025 0.00106
Ga20 0.07948 -0.00755 0.01353
Ga21 0.00013 0.00064 0.00021
Ga22 -0.00161 0.00029 0.00126
Ga23 0.00041 -0.00010 -0.00039
Ga24 -0.00331 0.00001 -0.00053
Ga25 -0.00114 -0.00031 0.00012
Ga26 -0.00155 -0.00028 -0.00082
Ba1 0.00122 -0.00033 -0.00044
Ba2 0.00018 -0.00022 0.00024
Ba3 -0.00020 -0.00048 -0.00077
Ba4 0.00052 0.00041 -0.00130
Ba5 -0.00690 0.00061 -0.00286
Ba6 0.00021 0.00001 0.00000
Ta1 0.00200 0.00027 0.00119
Ta2 -0.00269 -0.00014 0.00200
Ta3 -0.01477 0.00380 0.00839
Ta4 -0.00005 0.00004 -0.00174
Ta5 -0.00080 -0.00043 0.00118
Ta6 -0.00288 0.00294 -0.00342
Ta7 0.00098 0.00040 0.00317
Ta8 -0.04347 -0.00008 -0.02332

Ga20 moved by -0.00096 0.00000 0.01497
Ga1 -0.00181 -0.00026 0.02259
Ga2 0.00048 0.00009 0.00014
Ga3 0.00045 -0.00004 0.00008
Ga4 0.00104 0.00006 -0.00027
Ga5 -0.00004 -0.00010 0.00045
Ga6 0.00252 0.00019 -0.00112
Ga7 0.00077 -0.00056 -0.00034
Ga8 -0.00371 -0.00027 0.00099
Ga9 0.00054 0.00006 0.00004
Ga10 0.00275 0.00018 0.00105
Ga11 -0.01258 0.00101 0.00341
Ga12 0.00037 0.00003 0.00034
Ga13 0.00036 0.00012 0.00048
Ga14 0.00066 -0.00041 0.04286
Ga15 -0.00097 -0.00013 -0.00122
Ga16 -0.00073 0.00031 0.00225
Ga17 0.00273 0.00019 0.00064
Ga18 -0.00049 -0.00021 0.00047
Ga19 -0.00077 0.00023 -0.00017
Ga20 -0.00978 0.00003 -0.11252
Ga21 0.00016 0.00062 -0.00003
Ga22 -0.00171 0.00030 0.00107
Ga23 0.00072 -0.00018 -0.00097
Ga24 -0.00272 0.00005 -0.00051
Ga25 -0.00057 -0.00032 0.00007
Ga26 0.00023 -0.00026 0.00006
Ba1 0.00070 -0.00028 0.00035
Ba2 -0.00027 -0.00021 -0.00025
Ba3 0.00000 -0.00047 -0.00060
Ba4 0.00001 0.00041 -0.00054
Ba5 0.00452 -0.00013 0.00247
Ba6 0.00060 0.00001 -0.00006
Ta1 -0.00151 0.00032 0.00060
Ta2 -0.00215 -0.00020 -0.00125
Ta3 -0.01198 0.00039 0.01259
Ta4 -0.00165 0.00000 -0.00138
Ta5 0.00033 -0.00037 0.00091
Ta6 0.01683 -0.00050 0.01873
Ta7 -0.00098 0.00037 0.00165
Ta8 0.01767 -0.00007 0.00695

Ga20 moved by 0.00096 0.00000 -0.01497
Ga1 0.00039 -0.00026 -0.02177
Ga2 0.00068 0.00010 0.00017
Ga3 -0.00012 -0.00005 0.00044
Ga4 -0.00077 0.00006 0.00068
Ga5 -0.00013 -0.00010 0.00039
Ga6 0.00186 0.00019 -0.00130
Ga7 0.00101 -0.00056 -0.00038
Ga8 0.00273 -0.00028 -0.00229
Ga9 -0.00006 0.00006 -0.00017
Ga10 -0.00188 0.00018 0.00022
Ga11 0.01257 0.00100 -0.00568
Ga12 0.00050 0.00002 0.00025
Ga13 0.00038 0.00013 0.00041
Ga14 -0.00030 -0.00041 -0.04092
Ga15 -0.00108 -0.00014 -0.00121
Ga16 0.00038 0.00032 -0.00182
Ga17 -0.00002 0.00019 -0.00019
Ga18 -0.00049 -0.00020 0.00050
Ga19 -0.00110 0.00023 0.00003
Ga20 0.00604 0.00004 0.10998
Ga21 0.00056 0.00062 0.00034
Ga22 -0.00158 0.00030 0.00108
Ga23 0.00149 -0.00017 -0.00039
Ga24 0.00298 0.00004 0.00048
Ga25 -0.00040 -0.00032 0.00002
Ga26 0.00122 -0.00026 0.00007
Ba1 -0.00086 -0.00029 0.00154
Ba2 -0.00035 -0.00021 -0.00035
Ba3 -0.00008 -0.00046 -0.00025
Ba4 -0.00063 0.00040 -0.00013
Ba5 -0.00508 -0.00013 -0.00212
Ba6 0.00043 0.00001 -0.00008
Ta1 0.00230 0.00032 0.00196
Ta2 0.00220 -0.00019 0.00217
Ta3 0.01120 0.00037 -0.01749
Ta4 -0.00102 0.00001 -0.00120
Ta5 0.00037 -0.00038 -0.00100
Ta6 -0.01625 -0.00049 -0.01661
Ta7 0.00143 0.00039 0.00117
Ta8 -0.01850 -0.00008 -0.00656

Ga21 moved by 0.01494 -0.00137 0.00001
Ga1 -0.00086 -0.00018 0.00176
Ga2 0.00036 0.00007 -0.00037
Ga3 -0.00048 -0.00004 0.00014
Ga4 0.00000 0.00009 -0.00021
Ga5 0.00032 -0.00004 0.00021
Ga6 0.00179 0.00024 0.00115
Ga7 -0.00344 -0.00117 -0.00137
Ga8 -0.00042 -0.00033 -0.00058
Ga9 0.00059 0.00006 -0.00045
Ga10 0.00375 -0.00002 -0.00368
Ga11 -0.00062 0.00096 -0.00027
Ga12 0.00062 0.00002 0.00024
Ga13 0.00413 0.00036 0.00633
Ga14 -0.00006 -0.00046 -0.00125
Ga15 -0.00086 -0.00007 -0.00026
Ga16 0.00019 0.00036 -0.00017
Ga17 0.00141 0.00016 -0.00002
Ga18 -0.00127 -0.00022 0.00078
Ga19 -0.00077 0.00022 0.00017
Ga20 -0.00190 0.00001 -0.00069
Ga21 -0.05936 0.00822 0.00813
Ga22 -0.00131 0.00033 0.00052
Ga23 0.00140 -0.00018 -0.00057
Ga24 0.00507 -0.00013 0.00293
Ga25 0.00038 -0.00031 -0.00018
Ga26 0.00096 -0.00025 0.00026
Ba1 0.00014 -0.00031 0.00115
Ba2 -0.00027 -0.00020 -0.00014
Ba3 0.01187 -0.00144 0.00508
Ba4 -0.00051 0.00041 -0.00034
Ba5 -0.00037 -0.00012 0.00009
Ba6 0.00020 -0.00004 -0.00036
Ta1 0.00723 -0.00004 -0.02098
Ta2 0.01991 -0.00568 0.00423
Ta3 -0.00247 0.00039 -0.00026
Ta4 0.00226 -0.00031 0.00027
Ta5 -0.00376 0.00015 -0.00503
Ta6 -0.00106 -0.00018 -0.00015
Ta7 -0.00132 0.00050 0.00361
Ta8 0.01851 -0.00082 0.00027

Ga21 moved by -0.01494 0.00137 -0.00001
Ga1 -0.00059 -0.00033 0.00052
Ga2 0.00080 0.00012 0.00069
Ga3 0.00080 -0.00005 0.00041
Ga4 0.00021 0.00003 0.00061
Ga5 -0.00050 -0.00016 0.00062
Ga6 0.00267 0.00014 -0.00353
Ga7 0.00532 0.00009 0.00068
Ga8 -0.00062 -0.00022 -0.00070
Ga9 -0.00010 0.00006 0.00031
Ga10 -0.00286 0.00037 0.00489
Ga11 0.00029 0.00105 -0.00194
Ga12 0.00026 0.00003 0.00035
Ga13 -0.00346 -0.00013 -0.00559
Ga14 0.00051 -0.00035 0.00015
Ga15 -0.00121 -0.00019 -0.00214
Ga16 -0.00047 0.00026 0.00050
Ga17 0.00129 0.00022 0.00045
Ga18 0.00030 -0.00019 0.00019
Ga19 -0.00110 0.00024 -0.00032
Ga20 -0.00237 0.00005 -0.00031
Ga21 0.05911 -0.00662 -0.00749
Ga22 -0.00201 0.00027 0.00163
Ga23 0.00084 -0.00017 -0.00079
Ga24 -0.00468 0.00022 -0.00298
Ga25 -0.00138 -0.00032 0.00026
Ga26 0.00050 -0.00026 -0.00015
Ba1 -0.00031 -0.00026 0.00074
Ba2 -0.00035 -0.00023 -0.00047
Ba3 -0.01232 0.00058 -0.00604
Ba4 -0.00012 0.00041 -0.00031
Ba5 -0.00025 -0.00014 0.00026
Ba6 0.00074 0.00006 0.00026
Ta1 -0.00658 0.00070 0.02303
Ta2 -0.01951 0.00484 -0.00301
Ta3 0.00192 0.00037 -0.00478
Ta4 -0.00503 0.00032 -0.00286
Ta5 0.00455 -0.00091 0.00517
Ta6 0.00204 -0.00077 0.00250
Ta7 0.00177 0.00025 -0.00076
Ta8 -0.01812 0.00064 -0.00001

Ga21 moved by -0.00096 0.00000 0.01497
Ga1 -0.00132 -0.00025 0.00116
Ga2 0.00058 0.00009 0.00023
Ga3 0.00016 -0.00005 0.00035
Ga4 0.00004 0.00006 0.00025
Ga5 -0.00003 -0.00009 0.00155
Ga6 0.00351 0.00018 0.00167
Ga7 -0.00310 -0.00056 0.00592
Ga8 -0.00056 -0.00029 -0.00079
Ga9 0.00031 0.00006 -0.00028
Ga10 -0.00207 0.00018 0.00331
Ga11 -0.00038 0.00100 -0.00101
Ga12 0.00033 0.00003 0.00011
Ga13 -0.00491 0.00012 0.00044
Ga14 0.00002 -0.00041 -0.00039
Ga15 -0.00071 -0.00013 -0.00148
Ga16 0.00015 0.00031 -0.00015
Ga17 0.00145 0.00018 0.00028
Ga18 -0.00079 -0.00021 0.00043
Ga19 -0.00090 0.00023 0.00005
Ga20 -0.00218 0.00004 -0.00067
Ga21 0.01178 0.00062 -0.13378
Ga22 -0.00201 0.00030 0.00066
Ga23 0.00126 -0.00018 -0.00085
Ga24 0.00453 0.00004 0.00092
Ga25 -0.00002 -0.00031 0.00026
Ga26 0.00074 -0.00026 -0.00002
Ba1 -0.00024 -0.00028 0.00095
Ba2 -0.00057 -0.00022 -0.00022
Ba3 0.00144 -0.00045 -0.00036
Ba4 -0.00038 0.00042 -0.00053
Ba5 -0.00025 -0.00013 0.00008
Ba6 0.00016 0.00001 0.00037
Ta1 -0.00498 0.00031 0.06854
Ta2 0.00591 -0.00020 -0.00056
Ta3 -0.00091 0.00039 0.00053
Ta4 0.00201 -0.00001 0.00324
Ta5 -0.00029 -0.00038 0.04922
Ta6 0.00213 -0.00050 0.00084
Ta7 -0.00521 0.00038 0.00234
Ta8 -0.00471 -0.00007 -0.00264

Ga21 moved by 0.00096 0.00000 -0.01497
Ga1 -0.00009 -0.00027 0.00106
Ga2 0.00058 0.00010 0.00007
Ga3 0.00017 -0.00004 0.00019
Ga4 0.00016 0.00006 0.00014
Ga5 -0.00016 -0.00010 -0.00075
Ga6 0.00087 0.00020 -0.00412
Ga7 0.00478 -0.00056 -0.00654
Ga8 -0.00049 -0.00027 -0.00047
Ga9 0.00017 0.00006 0.00015
Ga10 0.00296 0.00018 -0.00207
Ga11 0.00005 0.00100 -0.00119
Ga12 0.00055 0.00003 0.00049
Ga13 0.00553 0.00013 0.00050
Ga14 0.00043 -0.00041 -0.00068
Ga15 -0.00133 -0.00013 -0.00095
Ga16 -0.00045 0.00031 0.00049
Ga17 0.00124 0.00019 0.00016
Ga18 -0.00019 -0.00020 0.00053
Ga19 -0.00097 0.00023 -0.00021
Ga20 -0.00207 0.00003 -0.00032
Ga21 -0.01175 0.00062 0.13598
Ga22 -0.00128 0.00030 0.00150
Ga23 0.00098 -0.00017 -0.00052
Ga24 -0.00416 0.00005 -0.00096
Ga25 -0.00095 -0.00032 -0.00018
Ga26 0.00073 -0.00026 0.00013
Ba1 0.00007 -0.00029 0.00094
Ba2 -0.00006 -0.00020 -0.00038
Ba3 -0.00163 -0.00048 -0.00051
Ba4 -0.00025 0.00040 -0.00012
Ba5 -0.00035 -0.00013 0.00026
Ba6 0.00086 0.00001 -0.00049
Ta1 0.00705 0.00032 -0.07051
Ta2 -0.00605 -0.00019 0.00129
Ta3 0.00033 0.00037 -0.00555
Ta4 -0.00467 0.00001 -0.00577
Ta5 0.00092 -0.00037 -0.04655
Ta6 -0.00117 -0.00049 0.00156
Ta7 0.00584 0.00037 0.00036
Ta8 0.00379 -0.00008 0.00303

Ga22 moved by 0.01494 -0.00137 0.00001
Ga1 -0.00079 -0.00026 0.00130
Ga2 0.00087 0.00003 -0.00356
Ga3 0.00012 -0.00004 0.00009
Ga4 -0.00002 0.00006 0.00021
Ga5 -0.00067 -0.00007 0.00136
Ga6 0.00939 -0.00025 -0.00209
Ga7 0.00100 -0.00065 -0.00053
Ga8 -0.00026 -0.00026 -0.00072
Ga9 0.00019 0.00006 0.00001
Ga10 0.00026 0.00019 0.00055
Ga11 -0.00020 0.00099 -0.00108
Ga12 0.01978 -0.00217 -0.00587
Ga13 -0.00017 0.00010 0.00198
Ga14 0.00015 -0.00041 -0.00046
Ga15 0.00206 -0.00001 -0.00480
Ga16 -0.00026 0.00032 0.00001
Ga17 0.00147 0.00021 0.00007
Ga18 0.02985 0.00053 0.02599
Ga19 -0.00079 0.00022 -0.00003
Ga20 -0.00217 0.00003 -0.00056
Ga21 0.00071 0.00063 -0.00019
Ga22 -0.07673 0.00417 -0.02593
Ga23 0.00114 -0.00017 -0.00057
Ga24 0.00066 0.00003 -0.00011
Ga25 0.00083 -0.00042 0.00075
Ga26 0.00031 -0.00026 0.00025
Ba1 0.00003 -0.00029 0.00088
Ba2 0.00185 -0.00015 -0.00013
Ba3 0.01474 -0.00171 0.01369
Ba4 0.00097 0.00041 -0.00061
Ba5 -0.00039 -0.00014 0.00019
Ba6 -0.00177 -0.00054 -0.00399
Ta1 0.00236 0.00026 0.00306
Ta2 0.00005 -0.00021 0.00077
Ta3 0.00006 0.00037 -0.00250
Ta4 -0.00190 0.00001 -0.00079
Ta5 -0.00289 -0.00046 0.00108
Ta6 0.00051 -0.00050 0.00120
Ta7 0.00002 0.00040 0.00103
Ta8 -0.00033 -0.00006 0.00006

Ga22 moved by -0.01494 0.00137 -0.00001
Ga1 -0.00065 -0.00026 0.00093
Ga2 0.00032 0.00017 0.00391
Ga3 0.00023 -0.00005 0.00045
Ga4 0.00024 0.00006 0.00018
Ga5 0.00053 -0.00013 -0.00053
Ga6 -0.00444 0.00063 -0.00056
Ga7 0.00076 -0.00047 -0.00015
Ga8 -0.00078 -0.00029 -0.00055
Ga9 0.00029 0.00006 -0.00014
Ga10 0.00060 0.00017 0.00072
Ga11 -0.00013 0.00101 -0.00112
Ga12 -0.01931 0.00242 0.00651
Ga13 0.00093 0.00015 -0.00108
Ga14 0.00031 -0.00041 -0.00062
Ga15 -0.00409 -0.00026 0.00216
Ga16 -0.00005 0.00031 0.00034
Ga17 0.00122 0.00017 0.00036
Ga18 -0.03190 -0.00099 -0.02621
Ga19 -0.00109 0.00024 -0.00013
Ga20 -0.00209 0.00003 -0.00043
Ga21 0.00000 0.00061 0.00049
Ga22 0.07408 -0.00363 0.02937
Ga23 0.00110 -0.00017 -0.00080
Ga24 -0.00038 0.00006 0.00011
Ga25 -0.00190 -0.00022 -0.00067
Ga26 0.00116 -0.00026 -0.00014
Ba1 -0.00020 -0.00028 0.00101
Ba2 -0.00249 -0.00027 -0.00051
Ba3 -0.01453 0.00070 -0.01427
Ba4 -0.00168 0.00040 -0.00003
Ba5 -0.00022 -0.00012 0.00016
Ba6 0.00281 0.00056 0.00383
Ta1 -0.00153 0.00038 -0.00046
Ta2 -0.00006 -0.00018 0.00010
Ta3 -0.00057 0.00039 -0.00250
Ta4 -0.00082 -0.00001 -0.00178
Ta5 0.00367 -0.00029 -0.00117
Ta6 0.00044 -0.00049 0.00119
Ta7 0.00056 0.00036 0.00172
Ta8 -0.00033 -0.00009 0.00031

Ga22 moved by -0.00096 0.00000 0.01497
Ga1 -0.00070 -0.00025 0.00098
Ga2 -0.00137 0.00009 -0.00040
Ga3 -0.00053 -0.00004 -0.00012
Ga4 0.00000 0.00006 0.00012
Ga5 0.00065 -0.00010 0.00073
Ga6 -0.00101 0.00019 0.00220
Ga7 0.00120 -0.00056 -0.00038
Ga8 -0.00058 -0.00028 -0.00077
Ga9 0.00039 0.00006 -0.00012
Ga10 0.00015 0.00018 0.00061
Ga11 -0.00020 0.00100 -0.00127
Ga12 0.00050 0.00003 -0.00165
Ga13 0.00010 0.00013 0.00110
Ga14 0.00028 -0.00041 -0.00041
Ga15 -0.00097 -0.00013 0.03615
Ga16 -0.00018 0.00032 0.00023
Ga17 0.00133 0.00019 0.00026
Ga18 0.01048 -0.00020 0.01610
Ga19 -0.00100 0.00023 0.00012
Ga20 -0.00231 0.00003 -0.00051
Ga21 -0.00021 0.00063 -0.00027
Ga22 -0.02433 0.00030 -0.07628
Ga23 0.00124 -0.00019 -0.00051
Ga24 -0.00043 0.00004 0.00029
Ga25 -0.00042 -0.00032 0.00292
Ga26 0.00046 -0.00025 0.00020
Ba1 0.00008 -0.00028 0.00092
Ba2 0.00149 -0.00021 0.00055
Ba3 0.01092 -0.00047 0.00225
Ba4 0.00094 0.00042 0.00023
Ba5 -0.00037 -0.00013 0.00024
Ba6 -0.00050 0.00001 0.01572
Ta1 0.00285 0.00033 0.00096
Ta2 -0.00068 -0.00018 0.00056
Ta3 0.00014 0.00037 -0.00263
Ta4 -0.00095 0.00002 -0.00151
Ta5 0.00258 -0.00038 0.00020
Ta6 0.00071 -0.00050 0.00201
Ta7 0.00028 0.00036 0.00132
Ta8 -0.00004 -0.00008 -0.00014

Ga22 moved by 0.00096 0.00000 -0.01497
Ga1 -0.00074 -0.00026 0.00125
Ga2 0.00253 0.00010 0.00066
Ga3 0.00088 -0.00005 0.00065
Ga4 0.00022 0.00006 0.00027
Ga5 -0.00082 -0.00010 0.00010
Ga6 0.00554 0.00019 -0.00464
Ga7 0.00056 -0.00056 -0.00030
Ga8 -0.00047 -0.00028 -0.00051
Ga9 0.00009 0.00006 -0.00001
Ga10 0.00072 0.00018 0.00067
Ga11 -0.00013 0.00100 -0.00093
Ga12 0.00049 0.00003 0.00232
Ga13 0.00060 0.00012 -0.00019
Ga14 0.00018 -0.00041 -0.00067
Ga15 -0.00114 -0.00014 -0.03615
Ga16 -0.00012 0.00031 0.00012
Ga17 0.00135 0.00019 0.00018
Ga18 -0.01203 -0.00021 -0.01537
Ga19 -0.00087 0.00023 -0.00027
Ga20 -0.00195 0.00003 -0.00048
Ga21 0.00094 0.00061 0.00059
Ga22 0.02123 0.00030 0.07665
Ga23 0.00100 -0.00016 -0.00086
Ga24 0.00071 0.00005 -0.00030
Ga25 -0.00057 -0.00031 -0.00281
Ga26 0.00102 -0.00026 -0.00008
Ba1 -0.00025 -0.00029 0.00097
Ba2 -0.00213 -0.00021 -0.00116
Ba3 -0.01084 -0.00046 -0.00316
Ba4 -0.00155 0.00040 -0.00089
Ba5 -0.00024 -0.00013 0.00010
Ba6 0.00164 0.00001 -0.01622
Ta1 -0.00211 0.00031 0.00162
Ta2 0.00065 -0.00021 0.00031
Ta3 -0.00066 0.00039 -0.00237
Ta4 -0.00180 -0.00001 -0.00106
Ta5 -0.00181 -0.00037 -0.00035
Ta6 0.00024 -0.00049 0.00036
Ta7 0.00029 0.00039 0.00144
Ta8 -0.00064 -0.00007 0.00052

Ga23 moved by 0.01494 -0.00137 0.00001
Ga1 0.00021 -0.00033 0.00044
Ga2 0.00063 0.00008 0.00024
Ga3 0.02924 0.00068 0.02424
Ga4 0.01454 -0.00026 -0.00180
Ga5 -0.00006 -0.00010 0.00048
Ga6 0.00212 0.00018 -0.00128
Ga7 0.00092 -0.00056 -0.00025
Ga8 -0.00113 -0.00031 -0.00052
Ga9 0.01863 -0.00205 -0.00791
Ga10 0.00055 0.00019 0.00086
Ga11 -0.00094 0.00100 0.00016
Ga12 0.00052 0.00003 0.00021
Ga13 0.00042 0.00012 0.00055
Ga14 -0.00087 -0.00046 -0.00053
Ga15 -0.00103 -0.00012 -0.00133
Ga16 -0.00067 0.00035 0.00042
Ga17 0.00370 0.00032 -0.00508
Ga18 -0.00022 -0.00021 0.00058
Ga19 0.00016 0.00027 -0.00202
Ga20 -0.00142 -0.00002 -0.00084
Ga21 0.00065 0.00063 0.00032
Ga22 -0.00163 0.00030 0.00120
Ga23 -0.07014 0.00302 -0.01569
Ga24 0.00005 0.00006 0.00002
Ga25 -0.00027 -0.00031 0.00000
Ga26 0.00298 -0.00040 0.00079
Ba1 -0.00263 -0.00101 -0.00106
Ba2 -0.00032 -0.00016 -0.00057
Ba3 -0.00002 -0.00046 -0.00055
Ba4 0.00128 0.00046 -0.00014
Ba5 0.00826 -0.00072 0.00764
Ba6 0.00041 0.00001 -0.00007
Ta1 0.00089 0.00034 0.00079
Ta2 -0.00044 -0.00023 0.00027
Ta3 -0.00060 0.00035 -0.00141
Ta4 -0.00139 0.00002 -0.00162
Ta5 -0.00025 -0.00038 -0.00003
Ta6 -0.00231 -0.00055 0.00230
Ta7 -0.00159 0.00031 0.00119
Ta8 0.00178 -0.00008 -0.00003

Ga23 moved by -0.01494 0.00137 -0.00001
Ga1 -0.00158 -0.00018 0.00173
Ga2 0.00053 0.00011 0.00006
Ga3 -0.02779 -0.00073 -0.02259
Ga4 -0.01525 0.00037 0.00262
Ga5 -0.00009 -0.00010 0.00035
Ga6 0.00226 0.00020 -0.00113
Ga7 0.00085 -0.00056 -0.00044
Ga8 0.00006 -0.00024 -0.00070
Ga9 -0.01767 0.00199 0.00770
Ga10 0.00032 0.00017 0.00041
Ga11 0.00058 0.00100 -0.00240
Ga12 0.00035 0.00003 0.00038
Ga13 0.00033 0.00013 0.00034
Ga14 0.00128 -0.00036 -0.00051
Ga15 -0.00102 -0.00014 -0.00110
Ga16 0.00035 0.00028 -0.00008
Ga17 -0.00110 0.00006 0.00580
Ga18 -0.00076 -0.00020 0.00039
Ga19 -0.00202 0.00019 0.00186
Ga20 -0.00287 0.00008 -0.00017
Ga21 0.00009 0.00061 0.00000
Ga22 -0.00167 0.00030 0.00095
Ga23 0.07201 -0.00327 0.01278
Ga24 0.00024 0.00004 -0.00003
Ga25 -0.00070 -0.00032 0.00008
Ga26 -0.00141 -0.00011 -0.00069
Ba1 0.00244 0.00043 0.00291
Ba2 -0.00029 -0.00026 -0.00004
Ba3 -0.00005 -0.00047 -0.00031
Ba4 -0.00188 0.00035 -0.00049
Ba5 -0.00907 0.00051 -0.00748
Ba6 0.00062 0.00001 -0.00007
Ta1 -0.00011 0.00030 0.00178
Ta2 0.00039 -0.00016 0.00060
Ta3 0.00007 0.00041 -0.00359
Ta4 -0.00136 -0.00002 -0.00096
Ta5 0.00098 -0.00036 -0.00009
Ta6 0.00323 -0.00045 0.00009
Ta7 0.00211 0.00044 0.00160
Ta8 -0.00241 -0.00007 0.00042

Ga23 moved by -0.00096 0.00000 0.01497
Ga1 -0.00170 -0.00025 0.00312
Ga2 0.00057 0.00009 0.00031
Ga3 0.00894 -0.00005 0.01289
Ga4 -0.00428 0.00006 0.00647
Ga5 -0.00007 -0.00010 0.00044
Ga6 0.00216 0.00019 -0.00116
Ga7 0.00084 -0.00055 -0.00045
Ga8 -0.00076 -0.00028 -0.00019
Ga9 -0.00059 0.00006 -0.00308
Ga10 0.00045 0.00018 0.00092
Ga11 -0.00319 0.00101 -0.00095
Ga12 0.00067 0.00003 0.00025
Ga13 0.00036 0.00012 0.00035
Ga14 0.00039 -0.00041 -0.00207
Ga15 -0.00089 -0.00014 -0.00139
Ga16 0.00029 0.00032 -0.00013
Ga17 -0.00123 0.00018 0.03990
Ga18 -0.00087 -0.00021 0.00054
Ga19 -0.00234 0.00023 -0.00052
Ga20 -0.00248 0.00004 -0.00079
Ga21 0.00045 0.00061 -0.00001
Ga22 -0.00154 0.00030 0.00125
Ga23 -0.00860 -0.00016 -0.07687
Ga24 0.00032 0.00005 -0.00009
Ga25 -0.00052 -0.00032 -0.00021
Ga26 0.00254 -0.00026 0.00253
Ba1 -0.00049 -0.00029 0.01594
Ba2 0.00158 -0.00021 0.00036
Ba3 -0.00019 -0.00046 -0.00045
Ba4 0.00038 0.00041 0.00001
Ba5 0.00766 -0.00014 0.00194
Ba6 0.00056 0.00001 -0.00010
Ta1 0.00001 0.00032 0.00086
Ta2 -0.00045 -0.00020 0.00079
Ta3 0.00012 0.00038 -0.00329
Ta4 -0.00115 0.00001 -0.00138
Ta5 0.00042 -0.00038 0.00057
Ta6 0.00180 -0.00049 0.00133
Ta7 0.00153 0.00038 0.00198
Ta8 -0.00071 -0.00007 0.00039

Ga23 moved by 0.00096 0.00000 -0.01497
Ga1 0.00025 -0.00026 -0.00088
Ga2 0.00059 0.00009 0.00000
Ga3 -0.00820 -0.00004 -0.01221
Ga4 0.00430 0.00006 -0.00607
Ga5 -0.00008 -0.00010 0.00039
Ga6 0.00222 0.00019 -0.00125
Ga7 0.00093 -0.00057 -0.00024
Ga8 -0.00028 -0.00027 -0.00110
Ga9 0.00096 0.00006 0.00292
Ga10 0.00041 0.00017 0.00036
Ga11 0.00285 0.00099 -0.00124
Ga12 0.00020 0.00003 0.00035
Ga13 0.00038 0.00013 0.00054
Ga14 0.00005 -0.00041 0.00098
Ga15 -0.00116 -0.00013 -0.00104
Ga16 -0.00059 0.00031 0.00047
Ga17 0.00415 0.00020 -0.04214
Ga18 -0.00012 -0.00020 0.00044
Ga19 0.00046 0.00023 0.00039
Ga20 -0.00178 0.00003 -0.00021
Ga21 0.00027 0.00063 0.00033
Ga22 -0.00176 0.00031 0.00090
Ga23 0.01063 -0.00019 0.07765
Ga24 -0.00003 0.00005 0.00008
Ga25 -0.00044 -0.00032 0.00029
Ga26 -0.00100 -0.00025 -0.00245
Ba1 0.00028 -0.00028 -0.01366
Ba2 -0.00222 -0.00021 -0.00097
Ba3 0.00012 -0.00047 -0.00040
Ba4 -0.00104 0.00041 -0.00064
Ba5 -0.00838 -0.00012 -0.00159
Ba6 0.00047 0.00001 -0.00004
Ta1 0.00077 0.00032 0.00172
Ta2 0.00043 -0.00019 0.00008
Ta3 -0.00062 0.00038 -0.00172
Ta4 -0.00160 0.00000 -0.00118
Ta5 0.00034 -0.00037 -0.00070
Ta6 -0.00085 -0.00050 0.00106
Ta7 -0.00096 0.00038 0.00079
Ta8 0.00004 -0.00008 -0.00001

Ga24 moved by 0.01494 -0.00137 0.00001
Ga1 0.00017 -0.00018 0.00082
Ga2 0.00036 0.00009 0.00040
Ga3 0.00012 -0.00005 0.00000
Ga4 0.00074 0.00003 0.00103
Ga5 0.00208 -0.00011 -0.00025
Ga6 0.00251 0.00016 -0.00044
Ga7 0.00392 -0.00058 -0.00041
Ga8 -0.00052 -0.00028 -0.00115
Ga9 0.00043 0.00006 -0.00051
Ga10 -0.00108 0.00024 0.00114
Ga11 -0.00023 0.00099 -0.00145
Ga12 0.00066 0.00003 0.00009
Ga13 0.00175 0.00018 0.00031
Ga14 0.00490 -0.00051 0.00203
Ga15 -0.00113 -0.00014 -0.00129
Ga16 0.00208 0.00010 0.00206
Ga17 0.00177 0.00020 0.00028
Ga18 -0.00087 -0.00021 0.00053
Ga19 -0.00086 0.00023 0.00016
Ga20 0.00133 0.00007 -0.00314
Ga21 0.00522 0.00045 0.00479
Ga22 -0.00114 0.00029 0.00054
Ga23 0.00103 -0.00016 -0.00052
Ga24 -0.13774 0.01499 0.03371
Ga25 -0.00018 -0.00031 -0.00006
Ga26 0.00056 -0.00026 0.00033
Ba1 0.00040 -0.00028 0.00086
Ba2 -0.00044 -0.00021 -0.00013
Ba3 -0.00012 -0.00044 -0.00121
Ba4 -0.00045 0.00042 -0.00040
Ba5 -0.00182 -0.00010 0.00026
Ba6 0.00043 0.00001 -0.00014
Ta1 0.00020 0.00035 0.00010
Ta2 0.00964 -0.00442 0.01413
Ta3 0.03336 -0.00532 -0.00521
Ta4 0.00903 -0.00458 -0.01820
Ta5 0.06672 -0.00034 -0.02041
Ta6 0.00294 -0.00038 0.00081
Ta7 -0.00042 0.00021 0.00700
Ta8 -0.00533 -0.00021 -0.01643

Ga24 moved by -0.01494 0.00137 -0.00001
Ga1 -0.00162 -0.00033 0.00143
Ga2 0.00081 0.00010 -0.00010
Ga3 0.00021 -0.00004 0.00054
Ga4 -0.00051 0.00009 -0.00061
Ga5 -0.00226 -0.00009 0.00112
Ga6 0.00190 0.00021 -0.00199
Ga7 -0.00224 -0.00053 -0.00027
Ga8 -0.00053 -0.00028 -0.00014
Ga9 0.00005 0.00006 0.00038
Ga10 0.00192 0.00011 0.00011
Ga11 -0.00010 0.00102 -0.00076
Ga12 0.00021 0.00003 0.00050
Ga13 -0.00101 0.00007 0.00057
Ga14 -0.00433 -0.00031 -0.00306
Ga15 -0.00092 -0.00012 -0.00113
Ga16 -0.00234 0.00052 -0.00171
Ga17 0.00093 0.00018 0.00015
Ga18 -0.00011 -0.00020 0.00044
Ga19 -0.00101 0.00023 -0.00032
Ga20 -0.00556 -0.00001 0.00210
Ga21 -0.00453 0.00079 -0.00451
Ga22 -0.00217 0.00031 0.00161
Ga23 0.00121 -0.00019 -0.00085
Ga24 0.14126 -0.01481 -0.03489
Ga25 -0.00080 -0.00032 0.00015
Ga26 0.00089 -0.00026 -0.00021
Ba1 -0.00056 -0.00029 0.00102
Ba2 -0.00018 -0.00021 -0.00046
Ba3 0.00004 -0.00048 0.00035
Ba4 -0.00017 0.00040 -0.00026
Ba5 0.00121 -0.00016 0.00009
Ba6 0.00060 0.00002 -0.00001
Ta1 0.00072 0.00030 0.00249
Ta2 -0.00928 0.00422 -0.01346
Ta3 -0.03345 0.00562 0.00006
Ta4 -0.01155 0.00483 0.01582
Ta5 -0.06994 -0.00048 0.02166
Ta6 -0.00202 -0.00062 0.00161
Ta7 0.00080 0.00054 -0.00430
Ta8 0.00440 0.00010 0.01686

Ga24 moved by -0.00096 0.00000 0.01497
Ga1 0.00052 -0.00027 0.00135
Ga2 0.00072 0.00010 0.00008
Ga3 0.00037 -0.00005 0.00036
Ga4 -0.00020 0.00006 0.00024
Ga5 -0.00095 -0.00010 0.00014
Ga6 0.00310 0.00021 -0.00121
Ga7 0.00047 -0.00055 0.00047
Ga8 -0.00045 -0.00027 -0.00035
Ga9 0.00013 0.00006 0.00030
Ga10 -0.00111 0.00018 0.00329
Ga11 -0.00029 0.00099 0.00011
Ga12 0.00034 0.00003 0.00032
Ga13 -0.00014 0.00011 0.00042
Ga14 0.00381 -0.00041 -0.00086
Ga15 -0.00120 -0.00013 -0.00139
Ga16 0.00225 0.00032 0.00347
Ga17 0.00106 0.00020 -0.00004
Ga18 -0.00034 -0.00020 0.00050
Ga19 -0.00106 0.00023 -0.00050
Ga20 -0.00185 0.00002 -0.00078
Ga21 0.00299 0.00061 0.00097
Ga22 -0.00179 0.00030 0.00139
Ga23 0.00115 -0.00017 -0.00078
Ga24 0.04340 0.00005 -0.20660
Ga25 -0.00053 -0.00032 0.00007
Ga26 0.00092 -0.00026 -0.00005
Ba1 -0.00064 -0.00029 0.00084
Ba2 -0.00018 -0.00021 -0.00035
Ba3 -0.00031 -0.00047 -0.00119
Ba4 -0.00036 0.00040 -0.00014
Ba5 -0.00035 -0.00013 -0.00027
Ba6 0.00061 0.00001 -0.00023
Ta1 -0.00333 0.00031 0.00205
Ta2 0.01275 -0.00020 0.01686
Ta3 -0.00580 0.00038 -0.00458
Ta4 -0.02210 -0.00001 0.02020
Ta5 -0.02104 -0.00037 0.00382
Ta6 -0.00369 -0.00050 0.00415
Ta7 0.01260 0.00040 0.07589
Ta8 -0.01948 -0.00007 0.08201

Ga24 moved by 0.00096 0.00000 -0.01497
Ga1 -0.00196 -0.00025 0.00091
Ga2 0.00044 0.00009 0.00022
Ga3 -0.00005 -0.00004 0.00018
Ga4 0.00042 0.00006 0.00015
Ga5 0.00079 -0.00010 0.00070
Ga6 0.00130 0.00017 -0.00119
Ga7 0.00130 -0.00057 -0.00117
Ga8 -0.00060 -0.00028 -0.00092
Ga9 0.00035 0.00006 -0.00044
Ga10 0.00193 0.00018 -0.00205
Ga11 -0.00004 0.00101 -0.00231
Ga12 0.00054 0.00003 0.00027
Ga13 0.00091 0.00013 0.00048
Ga14 -0.00338 -0.00041 -0.00023
Ga15 -0.00086 -0.00013 -0.00104
Ga16 -0.00248 0.00031 -0.00308
Ga17 0.00164 0.00018 0.00047
Ga18 -0.00064 -0.00021 0.00047
Ga19 -0.00081 0.00023 0.00035
Ga20 -0.00245 0.00004 -0.00020
Ga21 -0.00230 0.00063 -0.00069
Ga22 -0.00150 0.00030 0.00075
Ga23 0.00109 -0.00018 -0.00059
Ga24 -0.04363 0.00005 0.20683
Ga25 -0.00044 -0.00032 0.00001
Ga26 0.00054 -0.00026 0.00016
Ba1 0.00048 -0.00028 0.00104
Ba2 -0.00045 -0.00021 -0.00025
Ba3 0.00022 -0.00046 0.00033
Ba4 -0.00026 0.00041 -0.00052
Ba5 -0.00026 -0.00013 0.00060
Ba6 0.00041 0.00001 0.00009
Ta1 0.00401 0.00033 0.00055
Ta2 -0.01303 -0.00019 -0.01614
Ta3 0.00500 0.00038 -0.00040
Ta4 0.01882 0.00002 -0.02249
Ta5 0.02159 -0.00038 -0.00412
Ta6 0.00472 -0.00049 -0.00169
Ta7 -0.01139 0.00035 -0.06869
Ta8 0.02002 -0.00008 -0.08638

Ga25 moved by 0.01494 -0.00137 0.00001
Ga1 -0.00102 -0.00026 0.00120
Ga2 -0.00741 -0.00352 -0.00777
Ga3 0.00134 -0.00003 0.00067
Ga4 0.00018 0.00005 0.00000
Ga5 0.00068 -0.00011 0.00029
Ga6 0.00143 0.00019 -0.00111
Ga7 0.00054 -0.00055 0.00006
Ga8 -0.00048 -0.00026 -0.00048
Ga9 0.00067 0.00006 0.00025
Ga10 0.00074 0.00017 0.00077
Ga11 -0.00012 0.00099 -0.00047
Ga12 0.00424 0.00017 -0.00113
Ga13 0.00246 0.00000 -0.00086
Ga14 0.00022 -0.00041 -0.00079
Ga15 0.03442 0.00051 -0.00930
Ga16 -0.00013 0.00031 0.00009
Ga17 0.00141 0.00021 0.00018
Ga18 -0.00377 -0.00093 -0.00214
Ga19 -0.00107 0.00021 -0.00027
Ga20 -0.00148 0.00002 -0.00054
Ga21 0.00124 0.00062 0.00068
Ga22 -0.00026 0.00021 0.00125
Ga23 0.00133 -0.00018 -0.00071
Ga24 0.00045 0.00005 -0.00002
Ga25 -0.05694 0.00512 0.01700
Ga26 0.00351 -0.00025 0.00001
Ba1 -0.00061 -0.00029 0.00107
Ba2 0.00904 -0.00105 -0.00458
Ba3 0.00140 -0.00051 -0.00004
Ba4 0.00093 0.00039 0.00206
Ba5 -0.00014 -0.00012 -0.00013
Ba6 0.00930 -0.00077 0.00392
Ta1 -0.00083 0.00031 0.00135
Ta2 -0.00084 -0.00016 -0.00011
Ta3 -0.00015 0.00037 -0.00209
Ta4 -0.00146 -0.00002 -0.00135
Ta5 0.00095 -0.00035 0.00067
Ta6 0.00010 -0.00050 0.00054
Ta7 0.00050 0.00039 0.00150
Ta8 -0.00037 -0.00008 0.00032

Ga25 moved by -0.01494 0.00137 -0.00001
Ga1 -0.00041 -0.00025 0.00103
Ga2 0.00835 0.00360 0.00805
Ga3 -0.00099 -0.00006 -0.00013
Ga4 0.00004 0.00007 0.00039
Ga5 -0.00084 -0.00009 0.00053
Ga6 0.00298 0.00018 -0.00132
Ga7 0.00125 -0.00057 -0.00074
Ga8 -0.00055 -0.00029 -0.00080
Ga9 -0.00018 0.00006 -0.00039
Ga10 0.00012 0.00018 0.00051
Ga11 -0.00020 0.00102 -0.00173
Ga12 -0.00333 -0.00011 0.00175
Ga13 -0.00165 0.00025 0.00167
Ga14 0.00024 -0.00041 -0.00029
Ga15 -0.03502 -0.00074 0.00590
Ga16 -0.00018 0.00032 0.00026
Ga17 0.00127 0.00017 0.00024
Ga18 0.00274 0.00052 0.00290
Ga19 -0.00078 0.00025 0.00012
Ga20 -0.00278 0.00004 -0.00045
Ga21 -0.00052 0.00062 -0.00036
Ga22 -0.00299 0.00040 0.00092
Ga23 0.00090 -0.00017 -0.00065
Ga24 -0.00017 0.00004 0.00002
Ga25 0.05484 -0.00570 -0.01591
Ga26 -0.00203 -0.00027 0.00010
Ba1 0.00044 -0.00028 0.00082
Ba2 -0.00999 0.00071 0.00421
Ba3 -0.00154 -0.00043 -0.00079
Ba4 -0.00160 0.00041 -0.00282
Ba5 -0.00047 -0.00014 0.00047
Ba6 -0.00817 0.00074 -0.00399
Ta1 0.00156 0.00032 0.00123
Ta2 0.00081 -0.00023 0.00098
Ta3 -0.00036 0.00039 -0.00291
Ta4 -0.00128 0.00003 -0.00122
Ta5 -0.00010 -0.00040 -0.00076
Ta6 0.00083 -0.00049 0.00185
Ta7 0.00009 0.00037 0.00126
Ta8 -0.00030 -0.00007 0.00005

Ga25 moved by -0.00096 0.00000 0.01497
Ga1 -0.00064 -0.00026 0.00114
Ga2 0.00263 0.00008 0.02535
Ga3 0.00001 -0.00004 0.00079
Ga4 0.00014 0.00006 0.00045
Ga5 -0.00011 -0.00010 0.00041
Ga6 0.00367 0.00019 -0.00127
Ga7 0.00115 -0.00056 0.00044
Ga8 -0.00061 -0.00027 -0.00087
Ga9 0.00019 0.00005 -0.00043
Ga10 0.00053 0.00018 0.00048
Ga11 0.00010 0.00099 -0.00146
Ga12 -0.00012 0.00003 0.00029
Ga13 0.00048 0.00013 -0.00125
Ga14 0.00026 -0.00041 -0.00043
Ga15 -0.02447 -0.00011 0.00895
Ga16 -0.00015 0.00031 0.00046
Ga17 0.00116 0.00019 0.00027
Ga18 -0.00076 -0.00020 0.03305
Ga19 -0.00116 0.00022 0.00015
Ga20 -0.00225 0.00003 -0.00048
Ga21 0.00009 0.00062 0.00034
Ga22 -0.00104 0.00029 0.00404
Ga23 0.00107 -0.00017 -0.00094
Ga24 0.00002 0.00005 0.00002
Ga25 0.01945 -0.00031 -0.08693
Ga26 0.00026 -0.00025 -0.00015
Ba1 -0.00005 -0.00028 0.00099
Ba2 -0.00905 -0.00022 0.00248
Ba3 -0.00303 -0.00047 0.00006
Ba4 0.00727 0.00040 0.01182
Ba5 -0.00020 -0.00013 0.00024
Ba6 0.00480 0.00001 0.00078
Ta1 -0.00037 0.00032 0.00146
Ta2 0.00126 -0.00017 -0.00025
Ta3 -0.00117 0.00036 -0.00259
Ta4 -0.00098 0.00003 -0.00108
Ta5 0.00098 -0.00039 0.00091
Ta6 0.00053 -0.00048 0.00135
Ta7 0.00070 0.00037 0.00135
Ta8 -0.00062 -0.00010 0.00008

Ga25 moved by 0.00096 0.00000 -0.01497
Ga1 -0.00080 -0.00026 0.00109
Ga2 -0.00121 0.00010 -0.02538
Ga3 0.00034 -0.00005 -0.00026
Ga4 0.00008 0.00006 -0.00005
Ga5 -0.00005 -0.00009 0.00041
Ga6 0.00073 0.00018 -0.00116
Ga7 0.00062 -0.00056 -0.00113
Ga8 -0.00044 -0.00028 -0.00041
Ga9 0.00030 0.00007 0.00029
Ga10 0.00034 0.00018 0.00080
Ga11 -0.00042 0.00101 -0.00074
Ga12 0.00102 0.00002 0.00030
Ga13 0.00022 0.00011 0.00210
Ga14 0.00020 -0.00041 -0.00065
Ga15 0.02308 -0.00015 -0.01156
Ga16 -0.00015 0.00032 -0.00011
Ga17 0.00152 0.00019 0.00016
Ga18 -0.00028 -0.00021 -0.02974
Ga19 -0.00071 0.00024 -0.00031
Ga20 -0.00201 0.00003 -0.00052
Ga21 0.00064 0.00062 -0.00001
Ga22 -0.00228 0.00031 -0.00176
Ga23 0.00117 -0.00017 -0.00043
Ga24 0.00027 0.00004 -0.00003
Ga25 -0.02086 -0.00032 0.08547
Ga26 0.00124 -0.00026 0.00027
Ba1 -0.00014 -0.00029 0.00089
Ba2 0.00833 -0.00020 -0.00306
Ba3 0.00292 -0.00046 -0.00093
Ba4 -0.00820 0.00041 -0.01281
Ba5 -0.00041 -0.00013 0.00010
Ba6 -0.00376 0.00001 -0.00092
Ta1 0.00112 0.00032 0.00111
Ta2 -0.00129 -0.00022 0.00113
Ta3 0.00065 0.00040 -0.00240
Ta4 -0.00177 -0.00002 -0.00149
Ta5 -0.00021 -0.00036 -0.00101
Ta6 0.00041 -0.00051 0.00102
Ta7 -0.00012 0.00038 0.00141
Ta8 -0.00004 -0.00005 0.00029

Ga26 moved by 0.01494 -0.00137 0.00001
Ga1 0.00017 -0.00024 -0.00010
Ga2 -0.00012 0.00009 -0.00026
Ga3 -0.00386 -0.00074 -0.00091
Ga4 0.00021 0.00007 0.00135
Ga5 -0.00004 -0.00009 0.00036
Ga6 0.00242 0.00019 -0.00133
Ga7 0.00076 -0.00055 0.00010
Ga8 -0.00096 -0.00033 -0.00183
Ga9 0.00520 0.00016 -0.00262
Ga10 0.00056 0.00019 0.00055
Ga11 0.00038 0.00105 0.00031
Ga12 0.00053 0.00002 0.00091
Ga13 0.00047 0.00013 0.00036
Ga14 0.00018 -0.00043 0.00025
Ga15 -0.00083 -0.00013 -0.00053
Ga16 0.00011 0.00030 0.00075
Ga17 0.03192 0.00096 -0.01133
Ga18 0.00166 -0.00020 0.00048
Ga19 -0.00721 -0.00384 -0.00834
Ga20 0.00010 0.00003 -0.00084
Ga21 0.00059 0.00063 0.00018
Ga22 -0.00207 0.00031 0.00076
Ga23 0.00329 -0.00031 0.00120
Ga24 -0.00002 0.00006 0.00018
Ga25 0.00228 -0.00032 -0.00027
Ga26 -0.05044 0.00592 0.01397
Ba1 0.00961 -0.00168 0.00836
Ba2 0.00072 -0.00011 0.00219
Ba3 0.00043 -0.00047 -0.00049
Ba4 0.00689 -0.00039 -0.00276
Ba5 0.00115 -0.00023 -0.00088
Ba6 0.00065 0.00001 -0.00011
Ta1 0.00047 0.00033 0.00099
Ta2 -0.00024 -0.00021 -0.00015
Ta3 -0.00127 0.00037 -0.00144
Ta4 -0.00115 0.00000 -0.00150
Ta5 0.00036 -0.00038 0.00034
Ta6 -0.00184 -0.00042 0.00072
Ta7 -0.00106 0.00038 0.00134
Ta8 0.00002 -0.00007 0.00003

Ga26 moved by -0.01494 0.00137 -0.00001
Ga1 -0.00162 -0.00028 0.00234
Ga2 0.00127 0.00010 0.00056
Ga3 0.00424 0.00064 0.00155
Ga4 0.00002 0.00005 -0.00096
Ga5 -0.00012 -0.00011 0.00047
Ga6 0.00196 0.00019 -0.00109
Ga7 0.00101 -0.00057 -0.00079
Ga8 -0.00008 -0.00022 0.00055
Ga9 -0.00474 -0.00005 0.00250
Ga10 0.00030 0.00017 0.00073
Ga11 -0.00072 0.00096 -0.00255
Ga12 0.00032 0.00003 -0.00031
Ga13 0.00027 0.00012 0.00052
Ga14 0.00027 -0.00039 -0.00132
Ga15 -0.00122 -0.00013 -0.00190
Ga16 -0.00041 0.00033 -0.00040
Ga17 -0.03050 -0.00061 0.01281
Ga18 -0.00265 -0.00021 0.00049
Ga19 0.00552 0.00439 0.00816
Ga20 -0.00442 0.00003 -0.00014
Ga21 0.00013 0.00061 0.00014
Ga22 -0.00122 0.00030 0.00138
Ga23 -0.00110 -0.00004 -0.00260
Ga24 0.00031 0.00003 -0.00018
Ga25 -0.00325 -0.00032 0.00035
Ga26 0.05289 -0.00650 -0.01471
Ba1 -0.00991 0.00119 -0.00664
Ba2 -0.00132 -0.00030 -0.00266
Ba3 -0.00050 -0.00046 -0.00037
Ba4 -0.00728 0.00114 0.00190
Ba5 -0.00172 -0.00002 0.00124
Ba6 0.00038 0.00001 -0.00003
Ta1 0.00032 0.00031 0.00159
Ta2 0.00023 -0.00017 0.00102
Ta3 0.00077 0.00039 -0.00359
Ta4 -0.00160 0.00001 -0.00107
Ta5 0.00039 -0.00036 -0.00045
Ta6 0.00279 -0.00057 0.00170
Ta7 0.00164 0.00038 0.00142
Ta8 -0.00068 -0.00008 0.00036

Ga26 moved by -0.00096 0.00000 0.01497
Ga1 -0.00063 -0.00026 0.00062
Ga2 0.00065 0.00009 0.00047
Ga3 -0.00144 -0.00005 0.02223
Ga4 0.00050 0.00006 -0.00053
Ga5 -0.00004 -0.00010 0.00044
Ga6 0.00222 0.00018 -0.00115
Ga7 0.00084 -0.00056 -0.00035
Ga8 -0.00083 -0.00028 -0.00049
Ga9 0.00022 0.00006 -0.00086
Ga10 0.00060 0.00018 0.00078
Ga11 0.00013 0.00101 -0.00102
Ga12 0.00062 0.00003 -0.00013
Ga13 0.00045 0.00012 0.00034
Ga14 0.00002 -0.00041 -0.00063
Ga15 -0.00093 -0.00013 -0.00134
Ga16 -0.00035 0.00031 0.00018
Ga17 -0.02330 0.00019 0.01304
Ga18 -0.00068 -0.00020 0.00098
Ga19 0.00256 0.00023 0.03054
Ga20 -0.00140 0.00004 -0.00042
Ga21 0.00055 0.00061 0.00009
Ga22 -0.00143 0.00030 0.00125
Ga23 0.00171 -0.00017 0.00167
Ga24 0.00042 0.00004 -0.00010
Ga25 -0.00071 -0.00032 -0.00015
Ga26 0.01879 -0.00026 -0.08285
Ba1 0.00728 -0.00029 0.00364
Ba2 0.00627 -0.00021 0.01090
Ba3 -0.00002 -0.00046 -0.00047
Ba4 -0.00931 0.00041 0.00218
Ba5 -0.00181 -0.00013 0.00046
Ba6 0.00049 0.00001 0.00003
Ta1 0.00000 0.00032 0.00110
Ta2 -0.00042 -0.00019 0.00014
Ta3 0.00038 0.00038 -0.00191
Ta4 -0.00123 0.00000 -0.00140
Ta5 0.00024 -0.00037 0.00010
Ta6 -0.00066 -0.00050 0.00074
Ta7 0.00007 0.00038 0.00163
Ta8 0.00021 -0.00007 0.00027

Ga26 moved by 0.00096 0.00000 -0.01497
Ga1 -0.00081 -0.00026 0.00161
Ga2 0.00052 0.00010 -0.00017
Ga3 0.00185 -0.00004 -0.02355
Ga4 -0.00026 0.00006 0.00095
Ga5 -0.00011 -0.00010 0.00040
Ga6 0.00216 0.00019 -0.00126
Ga7 0.00093 -0.00056 -0.00035
Ga8 -0.00020 -0.00027 -0.00078
Ga9 0.00023 0.00006 0.00075
Ga10 0.00026 0.00018 0.00050
Ga11 -0.00043 0.00100 -0.00119
Ga12 0.00025 0.00003 0.00073
Ga13 0.00029 0.00013 0.00055
Ga14 0.00043 -0.00041 -0.00044
Ga15 -0.00113 -0.00013 -0.00109
Ga16 0.00005 0.00031 0.00017
Ga17 0.02527 0.00019 -0.01233
Ga18 -0.00031 -0.00021 -0.00001
Ga19 -0.00467 0.00023 -0.03034
Ga20 -0.00288 0.00002 -0.00057
Ga21 0.00017 0.00063 0.00023
Ga22 -0.00187 0.00030 0.00090
Ga23 0.00052 -0.00018 -0.00316
Ga24 -0.00013 0.00005 0.00010
Ga25 -0.00027 -0.00032 0.00023
Ga26 -0.01674 -0.00026 0.08389
Ba1 -0.00749 -0.00028 -0.00172
Ba2 -0.00661 -0.00021 -0.01119
Ba3 -0.00005 -0.00047 -0.00039
Ba4 0.00874 0.00040 -0.00282
Ba5 0.00124 -0.00013 -0.00010
Ba6 0.00054 0.00001 -0.00017
Ta1 0.00077 0.00031 0.00148
Ta2 0.00041 -0.00020 0.00074
Ta3 -0.00088 0.00038 -0.00310
Ta4 -0.00152 0.00001 -0.00116
Ta5 0.00052 -0.00037 -0.00022
Ta6 0.00160 -0.00049 0.00167
Ta7 0.00049 0.00037 0.00113
Ta8 -0.00087 -0.00008 0.00010

Ba1 moved by 0.01494 -0.00137 0.00001
Ga1 0.00074 -0.00017 0.00263
Ga2 0.00076 0.00010 0.00019
Ga3 0.01170 -0.00136 -0.00651
Ga4 0.01044 -0.00037 0.00496
Ga5 0.00009 -0.00009 0.00050
Ga6 0.00215 0.00018 -0.00108
Ga7 0.00070 -0.00054 -0.00055
Ga8 0.03323 -0.00044 0.00012
Ga9 0.00717 0.00017 -0.01246
Ga10 0.00005 0.00018 0.00015
Ga11 0.01129 0.00057 -0.00566
Ga12 0.00060 0.00002 0.00024
Ga13 0.00040 0.00012 0.00040
Ga14 -0.00122 -0.00049 -0.00231
Ga15 -0.00099 -0.00014 -0.00136
Ga16 0.00021 0.00031 0.00022
Ga17 -0.00135 -0.00026 -0.00093
Ga18 -0.00095 -0.00020 0.00055
Ga19 0.00297 0.00039 0.01031
Ga20 -0.00346 0.00008 0.00020
Ga21 0.00059 0.00059 0.00001
Ga22 -0.00153 0.00030 0.00126
Ga23 -0.00143 -0.00089 -0.00118
Ga24 0.00062 0.00004 -0.00053
Ga25 -0.00102 -0.00032 0.00006
Ga26 0.01055 -0.00174 0.00818
Ba1 -0.10057 0.00490 0.00123
Ba2 0.00205 -0.00034 -0.00007
Ba3 -0.00003 -0.00045 -0.00027
Ba4 0.00655 0.00031 -0.00036
Ba5 0.00233 -0.00031 0.00015
Ba6 0.00041 0.00001 -0.00019
Ta1 0.00038 0.00031 0.00161
Ta2 -0.00079 -0.00019 0.00112
Ta3 -0.00057 0.00035 -0.00356
Ta4 -0.00125 0.00000 -0.00122
Ta5 0.00022 -0.00037 0.00005
Ta6 0.00696 -0.00058 0.00203
Ta7 0.00182 0.00034 0.00102
Ta8 0.00017 -0.00002 0.00106

Ba1 moved by -0.01494 0.00137 -0.00001
Ga1 -0.00235 -0.00035 -0.00044
Ga2 0.00039 0.00009 0.00011
Ga3 -0.01113 0.00119 0.00679
Ga4 -0.01048 0.00053 -0.00474
Ga5 -0.00024 -0.00011 0.00034
Ga6 0.00224 0.00019 -0.00133
Ga7 0.00107 -0.00058 -0.00016
Ga8 -0.03584 -0.00011 -0.00155
Ga9 -0.00662 -0.00004 0.01210
Ga10 0.00082 0.00018 0.00113
Ga11 -0.01192 0.00148 0.00361
Ga12 0.00027 0.00004 0.00035
Ga13 0.00034 0.00013 0.00049
Ga14 0.00166 -0.00033 0.00126
Ga15 -0.00105 -0.00012 -0.00108
Ga16 -0.00050 0.00032 0.00013
Ga17 0.00406 0.00065 0.00127
Ga18 -0.00006 -0.00021 0.00041
Ga19 -0.00484 0.00008 -0.01030
Ga20 -0.00084 -0.00002 -0.00119
Ga21 0.00014 0.00065 0.00030
Ga22 -0.00176 0.00030 0.00091
Ga23 0.00365 0.00054 -0.00011
Ga24 -0.00034 0.00005 0.00052
Ga25 0.00003 -0.00032 0.00004
Ga26 -0.00897 0.00114 -0.00782
Ba1 0.10232 -0.00541 0.00088
Ba2 -0.00266 -0.00009 -0.00052
Ba3 -0.00005 -0.00048 -0.00059
Ba4 -0.00701 0.00050 -0.00030
Ba5 -0.00295 0.00005 0.00021
Ba6 0.00062 0.00001 0.00005
Ta1 0.00037 0.00033 0.00097
Ta2 0.00078 -0.00020 -0.00025
Ta3 0.00009 0.00041 -0.00143
Ta4 -0.00150 0.00001 -0.00135
Ta5 0.00052 -0.00038 -0.00016
Ta6 -0.00609 -0.00041 0.00039
Ta7 -0.00130 0.00041 0.00174
Ta8 -0.00087 -0.00013 -0.00070

Ba1 moved by -0.00096 0.00000 0.01497
Ga1 -0.00015 -0.00025 0.00066
Ga2 0.00044 0.00010 0.00012
Ga3 -0.00635 -0.00005 0.00159
Ga4 0.00794 0.00006 0.00233
Ga5 -0.00009 -0.00010 0.00045
Ga6 0.00220 0.00019 -0.00130
Ga7 0.00082 -0.00056 -0.00016
Ga8 -0.00177 -0.00028 -0.00036
Ga9 -0.00641 0.00006 0.01593
Ga10 0.00059 0.00017 0.00087
Ga11 -0.00753 0.00101 0.00060
Ga12 0.00038 0.00003 0.00020
Ga13 0.00043 0.00013 0.00046
Ga14 -0.00046 -0.00041 -0.00052
Ga15 -0.00102 -0.00014 -0.00129
Ga16 0.00025 0.00031 0.00096
Ga17 0.00100 0.00017 0.01242
Ga18 -0.00010 -0.00021 0.00066
Ga19 0.00494 0.00023 0.01608
Ga20 -0.00068 0.00003 -0.00104
Ga21 0.00056 0.00062 0.00019
Ga22 -0.00172 0.00031 0.00104
Ga23 -0.00067 -0.00018 0.01380
Ga24 0.00004 0.00004 -0.00008
Ga25 -0.00033 -0.00032 0.00010
Ga26 0.00763 -0.00025 0.00270
Ba1 0.00631 -0.00028 -0.07378
Ba2 -0.00117 -0.00021 0.00092
Ba3 0.00002 -0.00047 -0.00042
Ba4 -0.00035 0.00041 0.00012
Ba5 -0.00074 -0.00012 0.00691
Ba6 0.00050 0.00001 0.00003
Ta1 0.00018 0.00031 0.00139
Ta2 -0.00046 -0.00019 0.00000
Ta3 -0.00039 0.00039 -0.00216
Ta4 -0.00125 0.00001 -0.00165
Ta5 0.00020 -0.00037 -0.00022
Ta6 -0.00273 -0.00050 0.00011
Ta7 0.00061 0.00038 0.00152
Ta8 -0.00067 -0.00008 0.00083

Ba1 moved by 0.00096 0.00000 -0.01497
Ga1 -0.00132 -0.00027 0.00158
Ga2 0.00072 0.00009 0.00018
Ga3 0.00667 -0.00004 -0.00104
Ga4 -0.00784 0.00006 -0.00194
Ga5 -0.00006 -0.00010 0.00039
Ga6 0.00218 0.00018 -0.00112
Ga7 0.00096 -0.00056 -0.00053
Ga8 0.00092 -0.00027 -0.00094
Ga9 0.00728 0.00006 -0.01652
Ga10 0.00027 0.00018 0.00041
Ga11 0.00711 0.00100 -0.00288
Ga12 0.00049 0.00003 0.00040
Ga13 0.00031 0.00012 0.00043
Ga14 0.00090 -0.00041 -0.00057
Ga15 -0.00103 -0.00013 -0.00114
Ga16 -0.00055 0.00032 -0.00062
Ga17 0.00176 0.00021 -0.01161
Ga18 -0.00089 -0.00020 0.00032
Ga19 -0.00648 0.00023 -0.01584
Ga20 -0.00365 0.00003 0.00006
Ga21 0.00017 0.00061 0.00013
Ga22 -0.00157 0.00030 0.00112
Ga23 0.00301 -0.00017 -0.01562
Ga24 0.00026 0.00005 0.00006
Ga25 -0.00065 -0.00032 -0.00002
Ga26 -0.00614 -0.00026 -0.00260
Ba1 -0.00725 -0.00029 0.07591
Ba2 0.00057 -0.00021 -0.00152
Ba3 -0.00010 -0.00046 -0.00044
Ba4 -0.00029 0.00041 -0.00077
Ba5 0.00007 -0.00014 -0.00656
Ba6 0.00053 0.00001 -0.00016
Ta1 0.00059 0.00033 0.00119
Ta2 0.00044 -0.00020 0.00088
Ta3 -0.00011 0.00037 -0.00286
Ta4 -0.00150 0.00000 -0.00092
Ta5 0.00055 -0.00038 0.00011
Ta6 0.00370 -0.00049 0.00228
Ta7 -0.00005 0.00038 0.00125
Ta8 0.00001 -0.00007 -0.00045

Ba2 moved by 0.01494 -0.00137 0.00001
Ga1 0.00025 -0.00027 0.00083
Ga2 0.00375 -0.00004 0.00005
Ga3 0.00375 -0.00002 -0.00800
Ga4 0.00079 0.00009 -0.00006
Ga5 -0.00034 -0.00011 0.00048
Ga6 0.00219 0.00018 -0.00080
Ga7 0.00048 -0.00057 -0.00022
Ga8 -0.00146 -0.00026 -0.00133
Ga9 0.00958 -0.00054 -0.00562
Ga10 0.00026 0.00018 0.00060
Ga11 0.00011 0.00101 -0.00140
Ga12 0.00323 -0.00008 0.00078
Ga13 0.00027 0.00011 0.00068
Ga14 0.00045 -0.00040 0.00005
Ga15 0.00088 -0.00006 -0.00295
Ga16 0.00013 0.00032 0.00055
Ga17 0.00218 0.00019 -0.00048
Ga18 0.00697 -0.00103 0.00904
Ga19 0.00740 -0.00061 0.00699
Ga20 -0.00262 0.00003 -0.00049
Ga21 0.00040 0.00063 -0.00010
Ga22 0.00054 0.00037 0.00304
Ga23 0.00109 -0.00012 0.00118
Ga24 0.00001 0.00005 0.00012
Ga25 0.00919 -0.00123 -0.00815
Ga26 0.00172 -0.00016 0.00649
Ba1 0.00225 -0.00040 0.00023
Ba2 -0.05465 0.00348 -0.00112
Ba3 -0.00152 -0.00057 -0.00027
Ba4 -0.00162 0.00016 -0.00127
Ba5 -0.00002 -0.00014 0.00058
Ba6 0.00518 -0.00009 -0.00022
Ta1 0.00046 0.00031 0.00129
Ta2 0.00095 -0.00020 0.00004
Ta3 -0.00105 0.00037 -0.00268
Ta4 -0.00137 0.00002 -0.00130
Ta5 -0.00003 -0.00039 0.00006
Ta6 0.00092 -0.00049 0.00188
Ta7 -0.00007 0.00038 0.00142
Ta8 -0.00066 -0.00008 0.00008

Ba2 moved by -0.01494 0.00137 -0.00001
Ga1 -0.00169 -0.00024 0.00140
Ga2 -0.00251 0.00022 0.00021
Ga3 -0.00352 -0.00008 0.00877
Ga4 -0.00057 0.00003 0.00046
Ga5 0.00018 -0.00009 0.00036
Ga6 0.00220 0.00020 -0.00161
Ga7 0.00129 -0.00055 -0.00047
Ga8 0.00042 -0.00029 0.00006
Ga9 -0.00937 0.00072 0.00558
Ga10 0.00059 0.00018 0.00067
Ga11 -0.00043 0.00099 -0.00080
Ga12 -0.00230 0.00014 -0.00014
Ga13 0.00047 0.00013 0.00021
Ga14 0.00000 -0.00042 -0.00113
Ga15 -0.00286 -0.00020 0.00047
Ga16 -0.00044 0.00031 -0.00020
Ga17 0.00045 0.00019 0.00095
Ga18 -0.00774 0.00056 -0.00781
Ga19 -0.00950 0.00113 -0.00729
Ga20 -0.00164 0.00003 -0.00051
Ga21 0.00032 0.00061 0.00041
Ga22 -0.00379 0.00023 -0.00085
Ga23 0.00112 -0.00023 -0.00261
Ga24 0.00028 0.00004 -0.00013
Ga25 -0.00984 0.00053 0.00797
Ga26 -0.00031 -0.00036 -0.00651
Ba1 -0.00246 -0.00016 0.00166
Ba2 0.05390 -0.00386 0.00050
Ba3 0.00144 -0.00036 -0.00058
Ba4 0.00099 0.00065 0.00062
Ba5 -0.00061 -0.00012 -0.00024
Ba6 -0.00404 0.00011 0.00009
Ta1 0.00032 0.00032 0.00130
Ta2 -0.00095 -0.00019 0.00084
Ta3 0.00053 0.00038 -0.00233
Ta4 -0.00138 -0.00001 -0.00127
Ta5 0.00079 -0.00036 -0.00018
Ta6 0.00002 -0.00050 0.00050
Ta7 0.00065 0.00037 0.00132
Ta8 -0.00001 -0.00007 0.00030

Ba2 moved by -0.00096 0.00000 0.01497
Ga1 -0.00080 -0.00027 0.00156
Ga2 -0.00036 0.00009 0.00105
Ga3 -0.00418 -0.00005 0.01130
Ga4 0.00010 0.00006 0.00030
Ga5 -0.00007 -0.00010 0.00030
Ga6 0.00167 0.00019 -0.00072
Ga7 0.00088 -0.00056 -0.00039
Ga8 -0.00015 -0.00026 -0.00044
Ga9 -0.00421 0.00006 0.00053
Ga10 0.00042 0.00018 0.00064
Ga11 -0.00040 0.00099 -0.00130
Ga12 0.00147 0.00003 0.00204
Ga13 0.00026 0.00012 0.00078
Ga14 0.00042 -0.00041 -0.00084
Ga15 -0.00052 -0.00012 -0.00073
Ga16 -0.00026 0.00031 0.00005
Ga17 0.00161 0.00021 0.00119
Ga18 0.00316 -0.00021 0.00387
Ga19 0.00386 0.00023 0.00135
Ga20 -0.00264 0.00003 -0.00048
Ga21 0.00053 0.00062 0.00027
Ga22 -0.00158 0.00030 0.00182
Ga23 0.00084 -0.00017 -0.00016
Ga24 0.00031 0.00004 -0.00005
Ga25 -0.00547 -0.00032 0.00304
Ga26 0.00294 -0.00026 0.01066
Ba1 0.00000 -0.00029 0.00223
Ba2 0.00262 -0.00021 -0.04926
Ba3 0.00006 -0.00047 -0.00024
Ba4 -0.00088 0.00041 0.00987
Ba5 -0.00036 -0.00013 0.00058
Ba6 0.00070 0.00001 0.00001
Ta1 0.00052 0.00032 0.00145
Ta2 0.00011 -0.00020 0.00052
Ta3 -0.00006 0.00038 -0.00286
Ta4 -0.00152 0.00000 -0.00110
Ta5 0.00011 -0.00038 0.00011
Ta6 0.00080 -0.00048 0.00146
Ta7 0.00060 0.00039 0.00141
Ta8 -0.00053 -0.00009 0.00017

Ba2 moved by 0.00096 0.00000 -0.01497
Ga1 -0.00062 -0.00025 0.00066
Ga2 0.00158 0.00010 -0.00079
Ga3 0.00417 -0.00004 -0.01044
Ga4 0.00011 0.00006 0.00009
Ga5 -0.00009 -0.00010 0.00053
Ga6 0.00272 0.00019 -0.00169
Ga7 0.00090 -0.00056 -0.00031
Ga8 -0.00090 -0.00029 -0.00084
Ga9 0.00465 0.00006 -0.00071
Ga10 0.00044 0.00017 0.00064
Ga11 0.00007 0.00101 -0.00092
Ga12 -0.00055 0.00003 -0.00139
Ga13 0.00048 0.00013 0.00010
Ga14 0.00004 -0.00041 -0.00022
Ga15 -0.00149 -0.00014 -0.00170
Ga16 -0.00004 0.00031 0.00030
Ga17 0.00108 0.00017 -0.00075
Ga18 -0.00408 -0.00020 -0.00288
Ga19 -0.00580 0.00023 -0.00145
Ga20 -0.00162 0.00004 -0.00051
Ga21 0.00019 0.00061 0.00005
Ga22 -0.00169 0.00030 0.00034
Ga23 0.00137 -0.00018 -0.00121
Ga24 -0.00003 0.00005 0.00005
Ga25 0.00456 -0.00032 -0.00297
Ga26 -0.00177 -0.00025 -0.01090
Ba1 -0.00014 -0.00028 -0.00034
Ba2 -0.00284 -0.00021 0.04865
Ba3 -0.00015 -0.00046 -0.00061
Ba4 0.00028 0.00041 -0.01052
Ba5 -0.00023 -0.00013 -0.00024
Ba6 0.00031 0.00001 -0.00015
Ta1 0.00026 0.00032 0.00114
Ta2 -0.00011 -0.00019 0.00035
Ta3 -0.00047 0.00038 -0.00215
Ta4 -0.00122 0.00001 -0.00147
Ta5 0.00067 -0.00037 -0.00021
Ta6 0.00015 -0.00051 0.00094
Ta7 -0.00003 0.00036 0.00135
Ta8 -0.00015 -0.00006 0.00020

Ba3 moved by 0.01494 -0.00137 0.00001
Ga1 -0.00084 -0.00027 0.00091
Ga2 -0.00047 0.00011 0.00014
Ga3 0.00058 -0.00004 0.00035
Ga4 0.00015 0.00006 0.00009
Ga5 0.00867 -0.00022 -0.01400
Ga6 0.00118 -0.00052 -0.00477
Ga7 0.00762 -0.00030 0.01448
Ga8 -0.00072 -0.00026 -0.00063
Ga9 0.00003 0.00006 0.00005
Ga10 0.00102 0.00015 0.00150
Ga11 -0.00035 0.00100 -0.00107
Ga12 -0.00025 0.00004 0.00006
Ga13 -0.00099 -0.00045 -0.00088
Ga14 0.00022 -0.00040 -0.00058
Ga15 0.01320 -0.00121 -0.01008
Ga16 0.00006 0.00031 -0.00021
Ga17 0.00141 0.00019 0.00039
Ga18 0.00122 -0.00028 0.00325
Ga19 -0.00124 0.00023 -0.00028
Ga20 -0.00198 0.00005 -0.00045
Ga21 0.01265 -0.00043 0.00258
Ga22 0.01285 -0.00085 0.01275
Ga23 0.00113 -0.00018 -0.00083
Ga24 0.00006 0.00006 -0.00028
Ga25 0.00098 -0.00035 -0.00281
Ga26 0.00120 -0.00024 0.00010
Ba1 -0.00007 -0.00029 0.00100
Ba2 -0.00180 -0.00031 -0.00029
Ba3 -0.06219 0.00497 0.00110
Ba4 0.00001 0.00038 -0.00037
Ba5 -0.00021 -0.00013 0.00022
Ba6 0.00201 -0.00013 -0.00049
Ta1 0.00362 0.00015 0.00134
Ta2 -0.00054 -0.00016 0.00268
Ta3 0.00071 0.00035 -0.00315
Ta4 0.00042 -0.00010 -0.00190
Ta5 -0.00164 -0.00061 -0.00356
Ta6 0.00062 -0.00048 0.00154
Ta7 0.00063 0.00035 0.00132
Ta8 0.00106 -0.00022 0.00079

Ba3 moved by -0.01494 0.00137 -0.00001
Ga1 -0.00060 -0.00025 0.00132
Ga2 0.00155 0.00009 0.00018
Ga3 -0.00025 -0.00005 0.00019
Ga4 0.00007 0.00006 0.00029
Ga5 -0.00872 0.00003 0.01450
Ga6 0.00316 0.00088 0.00245
Ga7 -0.00588 -0.00081 -0.01502
Ga8 -0.00031 -0.00029 -0.00065
Ga9 0.00046 0.00006 -0.00019
Ga10 -0.00018 0.00021 -0.00021
Ga11 0.00002 0.00100 -0.00113
Ga12 0.00103 0.00003 0.00053
Ga13 0.00180 0.00070 0.00167
Ga14 0.00023 -0.00042 -0.00050
Ga15 -0.01560 0.00103 0.00787
Ga16 -0.00036 0.00032 0.00054
Ga17 0.00128 0.00019 0.00005
Ga18 -0.00220 -0.00012 -0.00233
Ga19 -0.00062 0.00023 0.00013
Ga20 -0.00229 0.00002 -0.00054
Ga21 -0.01155 0.00160 -0.00204
Ga22 -0.01643 0.00155 -0.01086
Ga23 0.00110 -0.00017 -0.00053
Ga24 0.00022 0.00003 0.00026
Ga25 -0.00196 -0.00028 0.00294
Ga26 0.00026 -0.00027 0.00001
Ba1 -0.00010 -0.00028 0.00089
Ba2 0.00116 -0.00011 -0.00031
Ba3 0.06213 -0.00600 -0.00191
Ba4 -0.00066 0.00044 -0.00028
Ba5 -0.00041 -0.00013 0.00012
Ba6 -0.00096 0.00015 0.00039
Ta1 -0.00260 0.00047 0.00114
Ta2 0.00062 -0.00024 -0.00173
Ta3 -0.00122 0.00041 -0.00186
Ta4 -0.00311 0.00011 -0.00068
Ta5 0.00235 -0.00013 0.00337
Ta6 0.00031 -0.00051 0.00086
Ta7 -0.00011 0.00040 0.00147
Ta8 -0.00164 0.00006 -0.00041

Ba3 moved by -0.00096 0.00000 0.01497
Ga1 -0.00070 -0.00025 0.00130
Ga2 0.00157 0.00009 0.00011
Ga3 0.00022 -0.00005 0.00021
Ga4 0.00017 0.00006 0.00014
Ga5 -0.01054 -0.00010 0.01967
Ga6 -0.00577 0.00017 0.01472
Ga7 0.01552 -0.00056 0.02828
Ga8 -0.00071 -0.00027 -0.00066
Ga9 0.00012 0.00007 -0.00006
Ga10 -0.00065 0.00018 -0.00076
Ga11 -0.00042 0.00101 -0.00104
Ga12 -0.00058 0.00003 0.00043
Ga13 0.00049 0.00012 0.01491
Ga14 0.00031 -0.00041 -0.00055
Ga15 -0.01181 -0.00013 0.00213
Ga16 -0.00006 0.00031 0.00022
Ga17 0.00146 0.00019 0.00029
Ga18 -0.00109 -0.00021 0.00191
Ga19 -0.00089 0.00023 -0.00003
Ga20 -0.00180 0.00003 -0.00065
Ga21 0.00510 0.00062 0.00045
Ga22 0.01136 0.00031 0.00399
Ga23 0.00100 -0.00018 -0.00070
Ga24 -0.00063 0.00004 -0.00079
Ga25 -0.00022 -0.00032 0.00075
Ga26 0.00064 -0.00026 0.00001
Ba1 0.00008 -0.00029 0.00097
Ba2 -0.00008 -0.00021 -0.00011
Ba3 0.00505 -0.00046 -0.10863
Ba4 -0.00050 0.00041 -0.00043
Ba5 -0.00038 -0.00013 0.00016
Ba6 -0.00024 0.00001 0.01241
Ta1 0.00077 0.00031 0.00489
Ta2 -0.00278 -0.00018 0.00143
Ta3 0.00009 0.00038 -0.00202
Ta4 -0.00119 0.00000 -0.00013
Ta5 -0.00322 -0.00037 0.00355
Ta6 0.00056 -0.00050 0.00124
Ta7 -0.00015 0.00038 0.00126
Ta8 -0.00012 -0.00008 0.00113

Ba3 moved by 0.00096 0.00000 -0.01497
Ga1 -0.00073 -0.00026 0.00092
Ga2 -0.00042 0.00009 0.00021
Ga3 0.00010 -0.00004 0.00033
Ga4 0.00004 0.00006 0.00025
Ga5 0.01091 -0.00010 -0.01941
Ga6 0.01041 0.00020 -0.01763
Ga7 -0.01310 -0.00056 -0.02813
Ga8 -0.00034 -0.00028 -0.00061
Ga9 0.00036 0.00005 -0.00008
Ga10 0.00152 0.00018 0.00204
Ga11 0.00009 0.00100 -0.00116
Ga12 0.00143 0.00003 0.00016
Ga13 0.00034 0.00013 -0.01360
Ga14 0.00014 -0.00041 -0.00052
Ga15 0.00965 -0.00013 -0.00463
Ga16 -0.00023 0.00032 0.00012
Ga17 0.00123 0.00019 0.00014
Ga18 0.00009 -0.00020 -0.00095
Ga19 -0.00097 0.00023 -0.00012
Ga20 -0.00247 0.00003 -0.00034
Ga21 -0.00447 0.00062 -0.00012
Ga22 -0.01476 0.00030 -0.00170
Ga23 0.00124 -0.00017 -0.00065
Ga24 0.00092 0.00005 0.00079
Ga25 -0.00079 -0.00032 -0.00066
Ga26 0.00083 -0.00026 0.00010
Ba1 -0.00024 -0.00028 0.00093
Ba2 -0.00057 -0.00021 -0.00050
Ba3 -0.00615 -0.00047 0.10756
Ba4 -0.00012 0.00041 -0.00022
Ba5 -0.00024 -0.00013 0.00018
Ba6 0.00120 0.00001 -0.01253
Ta1 0.00000 0.00032 -0.00236
Ta2 0.00269 -0.00021 -0.00052
Ta3 -0.00059 0.00038 -0.00297
Ta4 -0.00145 0.00001 -0.00246
Ta5 0.00391 -0.00038 -0.00377
Ta6 0.00038 -0.00049 0.00113
Ta7 0.00069 0.00038 0.00151
Ta8 -0.00052 -0.00007 -0.00074

Ba4 moved by 0.01494 -0.00137 0.00001
Ga1 -0.00073 -0.00027 0.00120
Ga2 0.00831 -0.00049 0.00653
Ga3 0.00742 -0.00077 0.00894
Ga4 0.00000 0.00004 0.00015
Ga5 -0.00023 -0.00011 0.00022
Ga6 0.00231 0.00023 -0.00154
Ga7 0.00094 -0.00056 -0.00055
Ga8 -0.00168 -0.00027 -0.00041
Ga9 0.00255 -0.00002 0.00035
Ga10 0.00033 0.00019 0.00077
Ga11 -0.00018 0.00099 -0.00199
Ga12 0.00992 -0.00068 -0.00537
Ga13 0.00074 0.00017 0.00067
Ga14 0.00007 -0.00041 -0.00055
Ga15 -0.00015 -0.00009 -0.00300
Ga16 0.00007 0.00031 0.00009
Ga17 0.00321 0.00026 -0.00022
Ga18 0.00275 -0.00020 -0.00778
Ga19 0.00155 0.00019 -0.00047
Ga20 -0.00295 0.00005 -0.00023
Ga21 0.00016 0.00061 0.00008
Ga22 -0.00030 0.00031 0.00242
Ga23 0.00267 -0.00012 0.00010
Ga24 0.00000 0.00004 -0.00006
Ga25 0.00080 -0.00033 0.00792
Ga26 0.00769 -0.00100 -0.00838
Ba1 0.00663 -0.00038 0.00134
Ba2 -0.00162 -0.00045 -0.00095
Ba3 0.00030 -0.00048 -0.00060
Ba4 -0.05249 0.00359 0.00028
Ba5 -0.00112 -0.00018 0.00040
Ba6 0.00264 -0.00008 0.00017
Ta1 0.00005 0.00031 0.00141
Ta2 -0.00094 -0.00019 0.00086
Ta3 0.00005 0.00038 -0.00255
Ta4 -0.00109 0.00003 -0.00159
Ta5 0.00096 -0.00039 -0.00028
Ta6 0.00152 -0.00051 0.00134
Ta7 0.00020 0.00037 0.00101
Ta8 -0.00036 -0.00007 0.00030

Ba4 moved by -0.01494 0.00137 -0.00001
Ga1 -0.00069 -0.00025 0.00102
Ga2 -0.00696 0.00063 -0.00610
Ga3 -0.00727 0.00074 -0.00865
Ga4 0.00022 0.00008 0.00025
Ga5 0.00007 -0.00009 0.00061
Ga6 0.00207 0.00015 -0.00088
Ga7 0.00083 -0.00056 -0.00015
Ga8 0.00065 -0.00028 -0.00087
Ga9 -0.00214 0.00015 -0.00052
Ga10 0.00054 0.00017 0.00051
Ga11 -0.00014 0.00101 -0.00021
Ga12 -0.00878 0.00068 0.00584
Ga13 -0.00001 0.00008 0.00023
Ga14 0.00039 -0.00042 -0.00052
Ga15 -0.00186 -0.00016 0.00054
Ga16 -0.00038 0.00031 0.00025
Ga17 -0.00059 0.00012 0.00072
Ga18 -0.00360 -0.00021 0.00855
Ga19 -0.00352 0.00027 0.00038
Ga20 -0.00132 0.00001 -0.00076
Ga21 0.00056 0.00063 0.00023
Ga22 -0.00294 0.00030 -0.00024
Ga23 -0.00049 -0.00023 -0.00152
Ga24 0.00028 0.00005 0.00006
Ga25 -0.00172 -0.00030 -0.00769
Ga26 -0.00649 0.00055 0.00872
Ba1 -0.00693 -0.00019 0.00053
Ba2 0.00099 0.00003 0.00036
Ba3 -0.00037 -0.00045 -0.00026
Ba4 0.05195 -0.00280 -0.00086
Ba5 0.00053 -0.00007 -0.00006
Ba6 -0.00158 0.00010 -0.00030
Ta1 0.00070 0.00033 0.00117
Ta2 0.00094 -0.00020 0.00002
Ta3 -0.00057 0.00038 -0.00245
Ta4 -0.00165 -0.00002 -0.00098
Ta5 -0.00018 -0.00036 0.00015
Ta6 -0.00059 -0.00048 0.00106
Ta7 0.00037 0.00038 0.00175
Ta8 -0.00031 -0.00008 0.00007

Ba4 moved by -0.00096 0.00000 0.01497
Ga1 -0.00053 -0.00025 0.00062
Ga2 0.00474 0.00010 0.00114
Ga3 0.00340 -0.00005 0.00347
Ga4 -0.00009 0.00006 0.00081
Ga5 -0.00004 -0.00010 0.00045
Ga6 0.00217 0.00018 -0.00108
Ga7 0.00086 -0.00056 -0.00024
Ga8 -0.00097 -0.00029 -0.00112
Ga9 0.00100 0.00006 0.00092
Ga10 0.00034 0.00018 0.00070
Ga11 0.00049 0.00101 -0.00004
Ga12 -0.00392 0.00003 0.00101
Ga13 0.00050 0.00013 0.00098
Ga14 -0.00017 -0.00041 -0.00021
Ga15 -0.00122 -0.00013 -0.00120
Ga16 0.00003 0.00031 0.00044
Ga17 0.00075 0.00018 0.00042
Ga18 -0.00376 -0.00021 0.01073
Ga19 -0.00212 0.00023 0.00189
Ga20 -0.00112 0.00004 -0.00065
Ga21 0.00036 0.00061 -0.00004
Ga22 -0.00203 0.00030 0.00154
Ga23 0.00117 -0.00018 -0.00041
Ga24 0.00008 0.00005 0.00019
Ga25 0.00201 -0.00032 0.01221
Ga26 -0.00210 -0.00026 0.00296
Ba1 -0.00054 -0.00028 0.00136
Ba2 -0.00118 -0.00020 0.00988
Ba3 -0.00012 -0.00046 -0.00053
Ba4 0.00347 0.00041 -0.04804
Ba5 -0.00021 -0.00012 -0.00052
Ba6 0.00026 0.00002 0.00198
Ta1 0.00088 0.00032 0.00149
Ta2 -0.00001 -0.00018 0.00023
Ta3 -0.00047 0.00037 -0.00173
Ta4 -0.00127 0.00001 -0.00159
Ta5 0.00024 -0.00037 -0.00014
Ta6 -0.00048 -0.00050 0.00076
Ta7 -0.00027 0.00036 0.00124
Ta8 -0.00014 -0.00008 0.00014

Ba4 moved by 0.00096 0.00000 -0.01497
Ga1 -0.00089 -0.00027 0.00160
Ga2 -0.00355 0.00009 -0.00088
Ga3 -0.00312 -0.00004 -0.00295
Ga4 0.00031 0.00006 -0.00042
Ga5 -0.00011 -0.00010 0.00038
Ga6 0.00222 0.00020 -0.00133
Ga7 0.00091 -0.00056 -0.00044
Ga8 -0.00007 -0.00026 -0.00016
Ga9 -0.00058 0.00006 -0.00110
Ga10 0.00052 0.00018 0.00057
Ga11 -0.00082 0.00099 -0.00217
Ga12 0.00482 0.00003 -0.00036
Ga13 0.00024 0.00012 -0.00008
Ga14 0.00062 -0.00041 -0.00086
Ga15 -0.00082 -0.00013 -0.00124
Ga16 -0.00034 0.00031 -0.00010
Ga17 0.00190 0.00020 0.00004
Ga18 0.00311 -0.00020 -0.01008
Ga19 0.00017 0.00023 -0.00199
Ga20 -0.00316 0.00003 -0.00033
Ga21 0.00036 0.00063 0.00036
Ga22 -0.00127 0.00030 0.00063
Ga23 0.00102 -0.00017 -0.00098
Ga24 0.00021 0.00004 -0.00019
Ga25 -0.00269 -0.00031 -0.01173
Ga26 0.00349 -0.00026 -0.00284
Ba1 0.00040 -0.00029 0.00053
Ba2 0.00057 -0.00022 -0.01047
Ba3 0.00001 -0.00047 -0.00033
Ba4 -0.00448 0.00040 0.04730
Ba5 -0.00039 -0.00014 0.00087
Ba6 0.00076 0.00000 -0.00212
Ta1 -0.00011 0.00032 0.00110
Ta2 0.00001 -0.00021 0.00064
Ta3 -0.00006 0.00039 -0.00328
Ta4 -0.00147 0.00000 -0.00098
Ta5 0.00053 -0.00038 0.00003
Ta6 0.00143 -0.00049 0.00164
Ta7 0.00085 0.00039 0.00152
Ta8 -0.00053 -0.00007 0.00023

Ba5 moved by 0.01494 -0.00137 0.00001
Ga1 0.00041 -0.00024 0.00086
Ga2 0.00050 0.00009 -0.00001
Ga3 0.00073 -0.00008 0.00154
Ga4 -0.00260 -0.00059 0.00008
Ga5 -0.00021 -0.00011 0.00038
Ga6 0.00218 0.00020 -0.00127
Ga7 0.00108 -0.00057 -0.00022
Ga8 0.00207 -0.00035 -0.00058
Ga9 -0.00136 0.00015 -0.00008
Ga10 0.00036 0.00017 0.00026
Ga11 -0.00045 0.00003 -0.00565
Ga12 0.00037 0.00003 0.00044
Ga13 0.00033 0.00012 0.00048
Ga14 0.01296 -0.00122 -0.00403
Ga15 -0.00118 -0.00013 -0.00108
Ga16 -0.00183 0.00030 0.00023
Ga17 0.01210 -0.00040 -0.00654
Ga18 -0.00038 -0.00020 0.00037
Ga19 -0.00347 0.00042 0.00042
Ga20 0.00447 -0.00071 0.00464
Ga21 0.00031 0.00062 0.00021
Ga22 -0.00174 0.00030 0.00100
Ga23 0.00988 -0.00080 0.00796
Ga24 -0.00136 0.00007 -0.00015
Ga25 -0.00031 -0.00031 0.00016
Ga26 0.00217 -0.00038 -0.00140
Ba1 0.00257 -0.00046 0.00071
Ba2 -0.00001 -0.00023 -0.00034
Ba3 0.00006 -0.00047 -0.00049
Ba4 -0.00114 0.00035 -0.00030
Ba5 -0.04877 0.00489 0.00201
Ba6 0.00032 0.00001 -0.00006
Ta1 0.00089 0.00034 0.00148
Ta2 0.00044 -0.00015 0.00056
Ta3 0.00824 0.00013 0.00062
Ta4 -0.00083 0.00002 -0.00181
Ta5 0.00027 -0.00041 -0.00062
Ta6 0.00164 -0.00071 -0.00007
Ta7 0.00242 0.00034 0.00119
Ta8 -0.00112 -0.00007 -0.00091

Ba5 moved by -0.01494 0.00137 -0.00001
Ga1 -0.00188 -0.00028 0.00139
Ga2 0.00066 0.00010 0.00031
Ga3 -0.00038 -0.00001 -0.00096
Ga4 0.00282 0.00072 0.00024
Ga5 0.00006 -0.00009 0.00046
Ga6 0.00221 0.00018 -0.00115
Ga7 0.00069 -0.00055 -0.00048
Ga8 -0.00314 -0.00020 -0.00070
Ga9 0.00186 -0.00003 -0.00006
Ga10 0.00052 0.00018 0.00103
Ga11 0.00008 0.00197 0.00351
Ga12 0.00049 0.00003 0.00016
Ga13 0.00042 0.00013 0.00041
Ga14 -0.01284 0.00047 0.00310
Ga15 -0.00087 -0.00013 -0.00135
Ga16 0.00152 0.00032 0.00009
Ga17 -0.00910 0.00072 0.00686
Ga18 -0.00060 -0.00021 0.00060
Ga19 0.00160 0.00004 -0.00055
Ga20 -0.00900 0.00083 -0.00582
Ga21 0.00043 0.00062 0.00011
Ga22 -0.00156 0.00031 0.00114
Ga23 -0.00744 0.00040 -0.00917
Ga24 0.00168 0.00002 0.00014
Ga25 -0.00065 -0.00033 -0.00007
Ga26 -0.00069 -0.00014 0.00146
Ba1 -0.00271 -0.00011 0.00118
Ba2 -0.00059 -0.00020 -0.00026
Ba3 -0.00014 -0.00046 -0.00036
Ba4 0.00051 0.00046 -0.00037
Ba5 0.04883 -0.00519 -0.00165
Ba6 0.00071 0.00001 -0.00008
Ta1 -0.00012 0.00029 0.00110
Ta2 -0.00047 -0.00023 0.00028
Ta3 -0.00912 0.00065 -0.00563
Ta4 -0.00192 -0.00001 -0.00076
Ta5 0.00048 -0.00034 0.00049
Ta6 -0.00076 -0.00028 0.00242
Ta7 -0.00195 0.00041 0.00164
Ta8 0.00039 -0.00008 0.00129

Ba5 moved by -0.00096 0.00000 0.01497
Ga1 -0.00245 -0.00026 0.00482
Ga2 0.00066 0.00009 0.00018
Ga3 0.00058 -0.00004 0.00086
Ga4 -0.00150 0.00006 0.01638
Ga5 0.00009 -0.00010 0.00031
Ga6 0.00208 0.00020 -0.00113
Ga7 0.00122 -0.00056 -0.00060
Ga8 0.00022 -0.00028 -0.00273
Ga9 -0.00124 0.00006 0.00020
Ga10 0.00018 0.00018 0.00075
Ga11 -0.00019 0.00100 0.01423
Ga12 0.00044 0.00003 0.00033
Ga13 0.00032 0.00012 0.00050
Ga14 -0.00793 -0.00042 -0.00114
Ga15 -0.00111 -0.00014 -0.00130
Ga16 0.00029 0.00032 -0.00026
Ga17 -0.00500 0.00019 0.00164
Ga18 -0.00076 -0.00020 0.00041
Ga19 -0.00035 0.00023 0.00017
Ga20 0.00058 0.00003 0.00167
Ga21 0.00028 0.00062 0.00006
Ga22 -0.00163 0.00030 0.00115
Ga23 0.00816 -0.00018 0.00099
Ga24 0.00033 0.00004 -0.00043
Ga25 -0.00079 -0.00032 0.00009
Ga26 -0.00041 -0.00026 0.00037
Ba1 -0.00028 -0.00029 0.00771
Ba2 0.00008 -0.00021 0.00014
Ba3 0.00000 -0.00047 -0.00043
Ba4 -0.00003 0.00041 -0.00101
Ba5 0.00471 -0.00013 -0.05172
Ba6 0.00036 0.00001 -0.00009
Ta1 0.00033 0.00032 0.00133
Ta2 -0.00030 -0.00020 0.00090
Ta3 -0.00008 0.00038 -0.00184
Ta4 -0.00026 0.00000 -0.00068
Ta5 0.00060 -0.00037 -0.00024
Ta6 0.00310 -0.00049 0.00500
Ta7 0.00002 0.00039 0.00309
Ta8 -0.00031 -0.00007 0.00034

Ba5 moved by 0.00096 0.00000 -0.01497
Ga1 0.00101 -0.00026 -0.00257
Ga2 0.00050 0.00009 0.00012
Ga3 -0.00024 -0.00005 -0.00032
Ga4 0.00161 0.00006 -0.01557
Ga5 -0.00025 -0.00009 0.00053
Ga6 0.00230 0.00018 -0.00129
Ga7 0.00055 -0.00056 -0.00009
Ga8 -0.00123 -0.00027 0.00139
Ga9 0.00173 0.00006 -0.00032
Ga10 0.00068 0.00017 0.00052
Ga11 -0.00016 0.00100 -0.01697
Ga12 0.00043 0.00003 0.00027
Ga13 0.00043 0.00013 0.00040
Ga14 0.00836 -0.00040 0.00001
Ga15 -0.00094 -0.00012 -0.00113
Ga16 -0.00056 0.00031 0.00062
Ga17 0.00772 0.00018 -0.00115
Ga18 -0.00022 -0.00021 0.00056
Ga19 -0.00151 0.00023 -0.00033
Ga20 -0.00490 0.00003 -0.00266
Ga21 0.00045 0.00062 0.00026
Ga22 -0.00167 0.00030 0.00100
Ga23 -0.00587 -0.00017 -0.00241
Ga24 -0.00004 0.00005 0.00042
Ga25 -0.00017 -0.00032 0.00000
Ga26 0.00190 -0.00025 -0.00025
Ba1 0.00014 -0.00028 -0.00579
Ba2 -0.00070 -0.00021 -0.00074
Ba3 -0.00008 -0.00046 -0.00043
Ba4 -0.00059 0.00041 0.00036
Ba5 -0.00533 -0.00013 0.05221
Ba6 0.00067 0.00001 -0.00005
Ta1 0.00045 0.00032 0.00124
Ta2 0.00028 -0.00019 -0.00004
Ta3 -0.00033 0.00038 -0.00317
Ta4 -0.00248 0.00001 -0.00188
Ta5 0.00015 -0.00037 0.00011
Ta6 -0.00221 -0.00050 -0.00261
Ta7 0.00050 0.00036 -0.00029
Ta8 -0.00037 -0.00008 0.00004

Ba6 moved by 0.01494 -0.00137 0.00001
Ga1 -0.00049 -0.00026 0.00110
Ga2 0.00497 0.00009 0.00896
Ga3 -0.00008 -0.00004 0.00026
Ga4 0.00010 0.00005 0.00013
Ga5 0.00056 0.00003 -0.00024
Ga6 0.01493 -0.00110 0.00835
Ga7 0.00275 -0.00029 -0.00144
Ga8 -0.00056 -0.00027 -0.00055
Ga9 0.00046 0.00006 -0.00008
Ga10 0.00113 0.00016 0.00099
Ga11 -0.00036 0.00101 -0.00087
Ga12 0.00629 0.00012 -0.00999
Ga13 0.01749 -0.00221 -0.01241
Ga14 0.00041 -0.00043 -0.00058
Ga15 -0.00370 -0.00077 -0.00278
Ga16 -0.00002 0.00031 0.00008
Ga17 0.00124 0.00019 0.00015
Ga18 0.01012 -0.00115 -0.00363
Ga19 -0.00089 0.00023 -0.00015
Ga20 -0.00183 0.00003 -0.00039
Ga21 0.00009 0.00056 -0.00021
Ga22 -0.00393 -0.00026 -0.00019
Ga23 0.00101 -0.00018 -0.00064
Ga24 0.00006 0.00003 0.00009
Ga25 0.00818 -0.00104 0.00479
Ga26 0.00087 -0.00025 0.00004
Ba1 -0.00019 -0.00028 0.00092
Ba2 0.00423 -0.00032 0.00019
Ba3 0.00144 -0.00061 -0.00105
Ba4 0.00180 0.00032 -0.00044
Ba5 -0.00050 -0.00014 0.00001
Ba6 -0.06603 0.00661 0.00528
Ta1 0.00296 0.00020 -0.00040
Ta2 -0.00077 -0.00017 0.00206
Ta3 -0.00056 0.00035 -0.00263
Ta4 0.00038 0.00000 -0.00201
Ta5 -0.00001 -0.00042 0.00344
Ta6 0.00061 -0.00049 0.00106
Ta7 -0.00148 0.00038 0.00196
Ta8 -0.00067 -0.00005 0.00085

Ba6 moved by -0.01494 0.00137 -0.00001
Ga1 -0.00094 -0.00025 0.00112
Ga2 -0.00386 0.00009 -0.00884
Ga3 0.00042 -0.00005 0.00029
Ga4 0.00012 0.00007 0.00025
Ga5 -0.00057 -0.00022 0.00110
Ga6 -0.01028 0.00139 -0.01051
Ga7 -0.00078 -0.00083 0.00068
Ga8 -0.00049 -0.00028 -0.00072
Ga9 0.00003 0.00006 -0.00005
Ga10 -0.00027 0.00019 0.00029
Ga11 0.00003 0.00099 -0.00133
Ga12 -0.00556 -0.00007 0.01083
Ga13 -0.01644 0.00233 0.01296
Ga14 0.00005 -0.00039 -0.00049
Ga15 0.00163 0.00051 0.00046
Ga16 -0.00029 0.00031 0.00027
Ga17 0.00144 0.00019 0.00028
Ga18 -0.01132 0.00080 0.00481
Ga19 -0.00097 0.00023 0.00000
Ga20 -0.00243 0.00003 -0.00060
Ga21 0.00063 0.00068 0.00052
Ga22 0.00065 0.00087 0.00222
Ga23 0.00122 -0.00017 -0.00072
Ga24 0.00023 0.00006 -0.00009
Ga25 -0.00929 0.00046 -0.00488
Ga26 0.00060 -0.00026 0.00007
Ba1 0.00001 -0.00029 0.00097
Ba2 -0.00499 -0.00010 -0.00080
Ba3 -0.00153 -0.00032 0.00017
Ba4 -0.00243 0.00050 -0.00021
Ba5 -0.00011 -0.00012 0.00033
Ba6 0.06678 -0.00648 -0.00540
Ta1 -0.00214 0.00043 0.00296
Ta2 0.00080 -0.00022 -0.00117
Ta3 0.00003 0.00041 -0.00239
Ta4 -0.00309 0.00000 -0.00056
Ta5 0.00068 -0.00033 -0.00351
Ta6 0.00034 -0.00050 0.00133
Ta7 0.00205 0.00037 0.00082
Ta8 0.00000 -0.00010 -0.00047

Ba6 moved by -0.00096 0.00000 0.01497
Ga1 -0.00085 -0.00025 0.00109
Ga2 0.00379 0.00009 0.01298
Ga3 0.00036 -0.00005 0.00033
Ga4 0.00008 0.00006 0.00027
Ga5 0.00013 -0.00011 0.00072
Ga6 0.01318 0.00019 0.00027
Ga7 0.00141 -0.00057 0.00049
Ga8 -0.00040 -0.00028 -0.00073
Ga9 0.00027 0.00006 -0.00018
Ga10 0.00061 0.00018 0.00085
Ga11 -0.00014 0.00100 -0.00123
Ga12 -0.00718 0.00003 0.01481
Ga13 -0.01399 0.00013 0.00395
Ga14 0.00024 -0.00041 -0.00055
Ga15 0.00070 -0.00013 0.01344
Ga16 -0.00006 0.00031 0.00014
Ga17 0.00129 0.00017 0.00013
Ga18 -0.00399 -0.00021 0.00085
Ga19 -0.00091 0.00023 -0.00009
Ga20 -0.00222 0.00004 -0.00050
Ga21 0.00008 0.00062 0.00059
Ga22 -0.00552 0.00031 0.01711
Ga23 0.00113 -0.00017 -0.00071
Ga24 0.00008 0.00004 -0.00017
Ga25 0.00294 -0.00032 0.00085
Ga26 0.00068 -0.00026 0.00016
Ba1 -0.00020 -0.00028 0.00103
Ba2 -0.00076 -0.00021 -0.00026
Ba3 -0.00056 -0.00046 0.01206
Ba4 -0.00022 0.00041 0.00175
Ba5 -0.00028 -0.00012 0.00017
Ba6 0.01040 0.00002 -0.08054
Ta1 0.00126 0.00033 0.00203
Ta2 0.00015 -0.00019 0.00090
Ta3 -0.00003 0.00037 -0.00243
Ta4 -0.00212 0.00001 -0.00126
Ta5 0.00011 -0.00038 -0.00111
Ta6 0.00071 -0.00048 0.00121
Ta7 0.00006 0.00036 0.00151
Ta8 -0.00026 -0.00008 0.00008

Ba6 moved by 0.00096 0.00000 -0.01497
Ga1 -0.00058 -0.00027 0.00113
Ga2 -0.00288 0.00009 -0.01310
Ga3 -0.00003 -0.00004 0.00020
Ga4 0.00013 0.00006 0.00012
Ga5 -0.00025 -0.00009 0.00013
Ga6 -0.00867 0.00019 -0.00276
Ga7 0.00039 -0.00055 -0.00123
Ga8 -0.00064 -0.00027 -0.00055
Ga9 0.00021 0.00007 0.00004
Ga10 0.00024 0.00018 0.00042
Ga11 -0.00019 0.00100 -0.00097
Ga12 0.00767 0.00003 -0.01386
Ga13 0.01487 0.00012 -0.00299
Ga14 0.00022 -0.00041 -0.00052
Ga15 -0.00283 -0.00013 -0.01632
Ga16 -0.00025 0.00031 0.00020
Ga17 0.00140 0.00021 0.00030
Ga18 0.00301 -0.00020 0.00010
Ga19 -0.00095 0.00023 -0.00006
Ga20 -0.00204 0.00003 -0.00049
Ga21 0.00067 0.00062 -0.00028
Ga22 0.00204 0.00029 -0.01448
Ga23 0.00111 -0.00018 -0.00065
Ga24 0.00020 0.00005 0.00017
Ga25 -0.00386 -0.00032 -0.00073
Ga26 0.00078 -0.00025 -0.00004
Ba1 0.00003 -0.00029 0.00086
Ba2 0.00015 -0.00021 -0.00033
Ba3 0.00053 -0.00047 -0.01290
Ba4 -0.00041 0.00040 -0.00240
Ba5 -0.00033 -0.00014 0.00018
Ba6 -0.00899 0.00001 0.08049
Ta1 -0.00049 0.00031 0.00057
Ta2 -0.00016 -0.00020 -0.00002
Ta3 -0.00048 0.00039 -0.00259
Ta4 -0.00066 0.00000 -0.00130
Ta5 0.00067 -0.00037 0.00097
Ta6 0.00025 -0.00051 0.00119
Ta7 0.00053 0.00039 0.00125
Ta8 -0.00040 -0.00007 0.00028

Ta1 moved by 0.01494 -0.00137 0.00001
Ga1 -0.00039 -0.00030 0.00485
Ga2 0.00128 0.00011 0.00135
Ga3 -0.00005 -0.00005 0.00094
Ga4 -0.00001 0.00008 0.00076
Ga5 0.00523 -0.00577 0.00845
Ga6 0.01962 0.00032 -0.00243
Ga7 0.00036 -0.00021 -0.00059
Ga8 -0.00037 -0.00031 -0.00021
Ga9 0.00044 0.00006 -0.00049
Ga10 0.03135 -0.00571 0.01256
Ga11 -0.00046 0.00100 -0.00082
Ga12 0.00164 -0.00004 0.00037
Ga13 -0.00025 -0.00007 -0.00096
Ga14 -0.00143 -0.00053 -0.00086
Ga15 -0.00109 -0.00013 -0.00060
Ga16 0.00306 0.00061 -0.00124
Ga17 0.00110 0.00016 0.00016
Ga18 0.00065 -0.00019 -0.00004
Ga19 -0.00064 0.00023 0.00016
Ga20 -0.00371 0.00009 -0.00247
Ga21 0.00734 0.00023 -0.00528
Ga22 0.00023 0.00025 0.00367
Ga23 0.00163 -0.00015 -0.00103
Ga24 -0.00004 0.00006 -0.00372
Ga25 -0.00169 -0.00033 -0.00078
Ga26 0.00082 -0.00026 -0.00032
Ba1 -0.00008 -0.00030 0.00074
Ba2 -0.00025 -0.00022 -0.00017
Ba3 0.00290 -0.00063 0.00018
Ba4 -0.00064 0.00042 0.00014
Ba5 0.00020 -0.00012 0.00015
Ba6 0.00304 -0.00012 0.00098
Ta1 -0.14444 0.01585 0.00129
Ta2 -0.00112 -0.00096 -0.00636
Ta3 -0.00306 0.00026 0.00116
Ta4 0.00870 -0.00234 -0.00856
Ta5 0.00936 -0.00062 0.00116
Ta6 0.01620 -0.00084 0.00224
Ta7 0.04044 0.00048 -0.01050
Ta8 0.00413 -0.00004 0.00613

Ta1 moved by -0.01494 0.00137 -0.00001
Ga1 -0.00098 -0.00022 -0.00256
Ga2 -0.00012 0.00008 -0.00105
Ga3 0.00036 -0.00004 -0.00041
Ga4 0.00022 0.00004 -0.00040
Ga5 -0.00548 0.00586 -0.00818
Ga6 -0.01652 0.00006 -0.00051
Ga7 0.00142 -0.00091 -0.00023
Ga8 -0.00071 -0.00024 -0.00107
Ga9 0.00004 0.00006 0.00034
Ga10 -0.02982 0.00563 -0.01101
Ga11 0.00011 0.00100 -0.00135
Ga12 -0.00077 0.00009 0.00023
Ga13 0.00096 0.00032 0.00168
Ga14 0.00190 -0.00029 -0.00033
Ga15 -0.00094 -0.00013 -0.00184
Ga16 -0.00315 0.00003 0.00142
Ga17 0.00160 0.00022 0.00026
Ga18 -0.00163 -0.00022 0.00099
Ga19 -0.00123 0.00023 -0.00030
Ga20 -0.00052 -0.00002 0.00154
Ga21 -0.00645 0.00099 0.00571
Ga22 -0.00366 0.00035 -0.00153
Ga23 0.00063 -0.00020 -0.00033
Ga24 0.00048 0.00002 0.00363
Ga25 0.00070 -0.00030 0.00086
Ga26 0.00067 -0.00026 0.00044
Ba1 -0.00009 -0.00027 0.00114
Ba2 -0.00039 -0.00020 -0.00044
Ba3 -0.00332 -0.00028 -0.00100
Ba4 0.00001 0.00039 -0.00080
Ba5 -0.00082 -0.00015 0.00021
Ba6 -0.00205 0.00014 -0.00109
Ta1 0.14320 -0.01502 0.00231
Ta2 0.00085 0.00056 0.00746
Ta3 0.00264 0.00050 -0.00616
Ta4 -0.01155 0.00228 0.00608
Ta5 -0.00899 -0.00012 -0.00068
Ta6 -0.01491 -0.00017 0.00032
Ta7 -0.03694 0.00031 0.01225
Ta8 -0.00477 -0.00011 -0.00562

Ta1 moved by -0.00096 0.00000 0.01497
Ga1 -0.00207 -0.00024 0.00175
Ga2 0.00042 0.00010 0.00005
Ga3 0.00052 -0.00005 0.00023
Ga4 0.00023 0.00006 0.00059
Ga5 0.01272 -0.00010 0.02117
Ga6 0.00325 0.00017 0.00304
Ga7 0.00549 -0.00058 0.00522
Ga8 -0.00179 -0.00029 -0.00179
Ga9 0.00019 0.00006 0.00026
Ga10 0.00693 0.00018 -0.00133
Ga11 -0.00037 0.00100 -0.00138
Ga12 0.00030 0.00003 0.00034
Ga13 0.00434 0.00012 0.00690
Ga14 -0.00024 -0.00041 -0.00065
Ga15 -0.00235 -0.00014 -0.00136
Ga16 -0.00096 0.00031 0.00252
Ga17 0.00138 0.00018 0.00026
Ga18 -0.00083 -0.00020 0.00056
Ga19 -0.00125 0.00023 -0.00027
Ga20 -0.00190 0.00004 -0.00103
Ga21 -0.02269 0.00065 0.07078
Ga22 -0.00001 0.00030 0.00071
Ga23 0.00059 -0.00017 -0.00112
Ga24 -0.00101 0.00004 0.00087
Ga25 -0.00036 -0.00031 0.00029
Ga26 0.00042 -0.00027 -0.00013
Ba1 0.00024 -0.00030 0.00107
Ba2 -0.00032 -0.00021 -0.00015
Ba3 -0.00023 -0.00046 0.00324
Ba4 -0.00020 0.00040 -0.00016
Ba5 -0.00015 -0.00011 0.00024
Ba6 -0.00137 0.00003 0.00046
Ta1 0.00984 0.00032 -0.17683
Ta2 -0.00567 -0.00020 -0.00437
Ta3 -0.00385 0.00038 -0.00308
Ta4 -0.01061 -0.00003 0.02187
Ta5 0.00288 -0.00035 0.03324
Ta6 0.00299 -0.00050 0.00120
Ta7 -0.00261 0.00039 0.00942
Ta8 0.00808 -0.00008 0.00738

Ta1 moved by 0.00096 0.00000 -0.01497
Ga1 0.00063 -0.00027 0.00053
Ga2 0.00077 0.00008 0.00028
Ga3 -0.00014 -0.00004 0.00031
Ga4 -0.00003 0.00006 -0.00025
Ga5 -0.01351 -0.00010 -0.02038
Ga6 0.00143 0.00021 -0.00526
Ga7 -0.00395 -0.00054 -0.00612
Ga8 0.00069 -0.00027 0.00048
Ga9 0.00027 0.00006 -0.00039
Ga10 -0.00610 0.00018 0.00258
Ga11 -0.00001 0.00100 -0.00080
Ga12 0.00060 0.00003 0.00022
Ga13 -0.00342 0.00012 -0.00603
Ga14 0.00072 -0.00041 -0.00043
Ga15 0.00031 -0.00012 -0.00104
Ga16 0.00084 0.00031 -0.00221
Ga17 0.00133 0.00019 0.00019
Ga18 -0.00014 -0.00021 0.00038
Ga19 -0.00063 0.00023 0.00011
Ga20 -0.00232 0.00003 0.00005
Ga21 0.02244 0.00059 -0.06614
Ga22 -0.00328 0.00030 0.00147
Ga23 0.00164 -0.00018 -0.00024
Ga24 0.00135 0.00005 -0.00096
Ga25 -0.00063 -0.00032 -0.00019
Ga26 0.00104 -0.00025 0.00024
Ba1 -0.00040 -0.00027 0.00080
Ba2 -0.00030 -0.00021 -0.00044
Ba3 -0.00002 -0.00047 -0.00394
Ba4 -0.00048 0.00041 -0.00051
Ba5 -0.00047 -0.00015 0.00013
Ba6 0.00233 -0.00001 -0.00065
Ta1 -0.00798 0.00032 0.17993
Ta2 0.00530 -0.00019 0.00552
Ta3 0.00354 0.00038 -0.00189
Ta4 0.00800 0.00004 -0.02480
Ta5 -0.00258 -0.00040 -0.03751
Ta6 -0.00191 -0.00049 0.00125
Ta7 0.00402 0.00036 -0.00706
Ta8 -0.00893 -0.00007 -0.00724

Ta2 moved by 0.01494 -0.00137 0.00001
Ga1 0.00078 -0.00026 0.00218
Ga2 0.00168 0.00009 0.00087
Ga3 0.00158 -0.00007 0.00060
Ga4 0.00015 0.00009 0.00120
Ga5 -0.00203 -0.00005 0.00209
Ga6 0.00324 0.00022 -0.00064
Ga7 0.03891 -0.00027 -0.01021
Ga8 -0.00066 -0.00025 -0.00071
Ga9 -0.00051 0.00009 0.00033
Ga10 0.00582 0.00022 -0.02080
Ga11 0.00041 0.00099 -0.00202
Ga12 0.00160 0.00003 -0.00018
Ga13 0.00188 0.00020 -0.00371
Ga14 0.00089 -0.00035 0.00247
Ga15 0.00031 -0.00024 -0.00308
Ga16 -0.00043 0.00045 0.00527
Ga17 0.00105 0.00019 0.00045
Ga18 -0.00105 -0.00019 -0.00082
Ga19 -0.00123 0.00024 -0.00043
Ga20 0.00064 -0.00006 -0.00260
Ga21 0.01978 -0.00439 0.00720
Ga22 -0.00159 0.00028 0.00043
Ga23 0.00073 -0.00018 -0.00117
Ga24 0.00960 -0.00440 0.01344
Ga25 -0.00132 -0.00031 0.00128
Ga26 0.00053 -0.00027 -0.00037
Ba1 -0.00086 -0.00027 0.00042
Ba2 0.00064 -0.00022 -0.00014
Ba3 -0.00080 -0.00045 -0.00325
Ba4 -0.00127 0.00039 -0.00039
Ba5 0.00018 -0.00009 -0.00011
Ba6 -0.00032 0.00002 0.00002
Ta1 -0.00056 -0.00042 -0.00420
Ta2 -0.17636 0.01585 0.02283
Ta3 0.03358 0.00100 -0.00048
Ta4 0.00570 -0.00134 0.01316
Ta5 0.01379 -0.00122 -0.00449
Ta6 0.00609 -0.00220 -0.00179
Ta7 0.00780 0.00066 -0.00816
Ta8 0.03163 -0.00351 -0.00449

Ta2 moved by -0.01494 0.00137 -0.00001
Ga1 -0.00226 -0.00025 0.00028
Ga2 -0.00049 0.00010 -0.00056
Ga3 -0.00129 -0.00002 -0.00004
Ga4 0.00008 0.00003 -0.00081
Ga5 0.00186 -0.00015 -0.00122
Ga6 0.00116 0.00015 -0.00184
Ga7 -0.03920 -0.00090 0.01062
Ga8 -0.00053 -0.00031 -0.00064
Ga9 0.00096 0.00003 -0.00047
Ga10 -0.00518 0.00014 0.02150
Ga11 -0.00081 0.00101 -0.00004
Ga12 -0.00068 0.00003 0.00077
Ga13 -0.00119 0.00006 0.00463
Ga14 -0.00053 -0.00046 -0.00349
Ga15 -0.00238 -0.00002 0.00063
Ga16 0.00016 0.00019 -0.00479
Ga17 0.00162 0.00019 -0.00003
Ga18 0.00003 -0.00022 0.00176
Ga19 -0.00065 0.00022 0.00026
Ga20 -0.00471 0.00013 0.00139
Ga21 -0.01964 0.00608 -0.00728
Ga22 -0.00170 0.00032 0.00175
Ga23 0.00155 -0.00017 -0.00024
Ga24 -0.00932 0.00426 -0.01352
Ga25 0.00034 -0.00032 -0.00116
Ga26 0.00100 -0.00025 0.00048
Ba1 0.00071 -0.00030 0.00143
Ba2 -0.00125 -0.00020 -0.00047
Ba3 0.00036 -0.00048 0.00228
Ba4 0.00061 0.00042 -0.00025
Ba5 -0.00073 -0.00017 0.00040
Ba6 0.00125 0.00001 -0.00019
Ta1 0.00141 0.00110 0.00688
Ta2 0.17677 -0.01621 -0.02309
Ta3 -0.03184 -0.00030 -0.00366
Ta4 -0.00852 0.00139 -0.01584
Ta5 -0.01345 0.00047 0.00513
Ta6 -0.00493 0.00117 0.00412
Ta7 -0.00711 0.00010 0.01110
Ta8 -0.03146 0.00311 0.00420

Ta2 moved by -0.00096 0.00000 0.01497
Ga1 -0.00297 -0.00024 0.00317
Ga2 0.00021 0.00010 0.00020
Ga3 0.00032 -0.00004 0.00048
Ga4 0.00080 0.00005 0.00072
Ga5 -0.00219 -0.00010 0.00439
Ga6 -0.00001 0.00018 -0.00318
Ga7 -0.01325 -0.00056 0.00309
Ga8 0.00010 -0.00027 -0.00177
Ga9 0.00022 0.00006 0.00005
Ga10 -0.01488 0.00017 0.06558
Ga11 0.00048 0.00101 -0.00337
Ga12 -0.00008 0.00003 0.00084
Ga13 0.00041 0.00013 0.00046
Ga14 -0.00033 -0.00040 0.00004
Ga15 -0.00140 -0.00014 -0.00162
Ga16 -0.00250 0.00031 0.00034
Ga17 0.00110 0.00018 0.00057
Ga18 0.00036 -0.00020 0.00136
Ga19 -0.00078 0.00023 0.00008
Ga20 -0.00377 0.00002 -0.00220
Ga21 0.00288 0.00062 -0.00105
Ga22 -0.00130 0.00029 0.00126
Ga23 0.00099 -0.00016 -0.00031
Ga24 0.01366 0.00005 0.01671
Ga25 -0.00098 -0.00032 -0.00074
Ga26 0.00018 -0.00025 -0.00025
Ba1 0.00064 -0.00029 0.00059
Ba2 -0.00077 -0.00020 -0.00025
Ba3 0.00212 -0.00045 0.00078
Ba4 0.00014 0.00039 -0.00050
Ba5 -0.00020 -0.00014 0.00066
Ba6 0.00216 0.00001 0.00047
Ta1 -0.00651 0.00034 -0.00387
Ta2 0.03343 -0.00017 -0.17819
Ta3 0.01539 0.00037 0.00416
Ta4 -0.00662 0.00005 0.04738
Ta5 0.00045 -0.00040 0.00254
Ta6 -0.00251 -0.00050 0.00215
Ta7 0.00292 0.00032 0.01696
Ta8 -0.01793 -0.00007 0.02227

Ta2 moved by 0.00096 0.00000 -0.01497
Ga1 0.00157 -0.00027 -0.00091
Ga2 0.00098 0.00009 0.00014
Ga3 0.00000 -0.00005 0.00007
Ga4 -0.00059 0.00008 -0.00038
Ga5 0.00183 -0.00009 -0.00339
Ga6 0.00435 0.00019 0.00078
Ga7 0.01458 -0.00055 -0.00372
Ga8 -0.00117 -0.00028 0.00045
Ga9 0.00027 0.00006 -0.00021
Ga10 0.01679 0.00018 -0.06829
Ga11 -0.00086 0.00099 0.00125
Ga12 0.00099 0.00003 -0.00026
Ga13 0.00037 0.00012 0.00043
Ga14 0.00082 -0.00042 -0.00111
Ga15 -0.00067 -0.00013 -0.00085
Ga16 0.00226 0.00032 0.00006
Ga17 0.00160 0.00020 -0.00016
Ga18 -0.00135 -0.00021 -0.00043
Ga19 -0.00109 0.00023 -0.00023
Ga20 -0.00032 0.00004 0.00115
Ga21 -0.00183 0.00061 0.00127
Ga22 -0.00197 0.00031 0.00088
Ga23 0.00127 -0.00018 -0.00106
Ga24 -0.01276 0.00004 -0.01634
Ga25 0.00000 -0.00031 0.00087
Ga26 0.00132 -0.00026 0.00037
Ba1 -0.00084 -0.00028 0.00131
Ba2 0.00015 -0.00022 -0.00036
Ba3 -0.00237 -0.00048 -0.00181
Ba4 -0.00082 0.00042 -0.00015
Ba5 -0.00041 -0.00012 -0.00033
Ba6 -0.00118 0.00001 -0.00064
Ta1 0.00721 0.00030 0.00621
Ta2 -0.03567 -0.00021 0.17963
Ta3 -0.01533 0.00039 -0.00869
Ta4 0.00392 -0.00004 -0.04717
Ta5 0.00012 -0.00035 -0.00222
Ta6 0.00310 -0.00049 0.00038
Ta7 -0.00199 0.00043 -0.01392
Ta8 0.01770 -0.00007 -0.02262

Ta3 moved by 0.01494 -0.00137 0.00001
Ga1 -0.00097 -0.00013 -0.00141
Ga2 0.00055 0.00010 0.00012
Ga3 0.00098 -0.00001 -0.00071
Ga4 -0.00029 0.00011 -0.00049
Ga5 -0.00224 -0.00009 0.00080
Ga6 0.00142 0.00025 -0.00066
Ga7 0.00146 -0.00045 -0.00416
Ga8 0.00199 -0.00044 -0.00217
Ga9 0.00065 0.00001 0.00022
Ga10 -0.00279 0.00029 0.00451
Ga11 0.00170 0.00088 -0.00218
Ga12 0.00027 0.00002 0.00047
Ga13 0.00077 0.00010 -0.00041
Ga14 0.01148 -0.00222 0.00491
Ga15 -0.00192 -0.00010 -0.00141
Ga16 0.00017 0.00077 0.00143
Ga17 0.00206 0.00021 0.00096
Ga18 -0.00015 -0.00019 0.00133
Ga19 -0.00020 0.00026 -0.00019
Ga20 0.01245 -0.00337 -0.01125
Ga21 -0.00184 0.00058 -0.00064
Ga22 -0.00132 0.00027 0.00149
Ga23 0.00080 -0.00020 -0.00034
Ga24 0.03330 -0.00519 -0.00330
Ga25 -0.00040 -0.00033 -0.00085
Ga26 -0.00031 -0.00028 0.00062
Ba1 -0.00038 -0.00033 0.00077
Ba2 -0.00110 -0.00021 -0.00014
Ba3 0.00092 -0.00049 -0.00005
Ba4 0.00000 0.00042 -0.00052
Ba5 0.00855 -0.00038 0.00092
Ba6 0.00021 0.00000 0.00013
Ta1 -0.00251 0.00021 -0.00265
Ta2 0.03162 0.00049 0.01726
Ta3 -0.13874 0.01295 -0.00583
Ta4 0.01086 -0.00009 -0.01080
Ta5 0.01803 -0.00062 0.00247
Ta6 0.00678 -0.00082 0.00115
Ta7 -0.00349 -0.00027 0.01285
Ta8 0.01166 -0.00171 -0.00223

Ta3 moved by -0.01494 0.00137 -0.00001
Ga1 -0.00048 -0.00039 0.00358
Ga2 0.00064 0.00008 0.00022
Ga3 -0.00068 -0.00008 0.00124
Ga4 0.00051 0.00000 0.00104
Ga5 0.00207 -0.00011 0.00011
Ga6 0.00297 0.00012 -0.00172
Ga7 0.00027 -0.00068 0.00351
Ga8 -0.00305 -0.00011 0.00065
Ga9 -0.00016 0.00011 -0.00039
Ga10 0.00371 0.00006 -0.00336
Ga11 -0.00196 0.00112 -0.00026
Ga12 0.00064 0.00004 0.00012
Ga13 0.00001 0.00016 0.00127
Ga14 -0.01064 0.00125 -0.00586
Ga15 -0.00013 -0.00016 -0.00106
Ga16 -0.00039 -0.00013 -0.00150
Ga17 0.00065 0.00017 -0.00042
Ga18 -0.00084 -0.00022 -0.00038
Ga19 -0.00166 0.00020 0.00006
Ga20 -0.01642 0.00322 0.01000
Ga21 0.00255 0.00064 0.00088
Ga22 -0.00195 0.00032 0.00065
Ga23 0.00147 -0.00015 -0.00103
Ga24 -0.03350 0.00576 0.00318
Ga25 -0.00062 -0.00031 0.00095
Ga26 0.00173 -0.00024 -0.00050
Ba1 0.00029 -0.00024 0.00110
Ba2 0.00048 -0.00021 -0.00045
Ba3 -0.00102 -0.00044 -0.00085
Ba4 -0.00062 0.00040 -0.00015
Ba5 -0.00881 0.00012 -0.00045
Ba6 0.00079 0.00003 -0.00028
Ta1 0.00319 0.00046 0.00509
Ta2 -0.03380 -0.00088 -0.01763
Ta3 0.14037 -0.01233 0.00160
Ta4 -0.01435 0.00011 0.00866
Ta5 -0.01768 -0.00012 -0.00230
Ta6 -0.00538 -0.00022 0.00180
Ta7 0.00420 0.00104 -0.00972
Ta8 -0.01239 0.00159 0.00264

Ta3 moved by -0.00096 0.00000 0.01497
Ga1 -0.00289 -0.00026 -0.00032
Ga2 0.00039 0.00009 -0.00001
Ga3 -0.00100 -0.00005 -0.00004
Ga4 -0.00189 0.00007 0.00206
Ga5 0.00171 -0.00010 -0.00113
Ga6 0.00265 0.00019 -0.00075
Ga7 0.00037 -0.00056 0.00139
Ga8 -0.00562 -0.00028 0.00180
Ga9 0.00044 0.00006 0.00020
Ga10 0.00172 0.00018 -0.00045
Ga11 -0.00163 0.00101 0.00432
Ga12 0.00019 0.00003 0.00033
Ga13 0.00142 0.00012 -0.00013
Ga14 0.00317 -0.00042 0.00622
Ga15 -0.00126 -0.00013 -0.00084
Ga16 0.01230 0.00031 0.07330
Ga17 0.00041 0.00019 -0.00084
Ga18 -0.00037 -0.00021 0.00047
Ga19 -0.00122 0.00023 -0.00054
Ga20 -0.01367 0.00004 0.01453
Ga21 0.00275 0.00062 0.00339
Ga22 -0.00166 0.00030 0.00091
Ga23 0.00223 -0.00018 -0.00142
Ga24 -0.00453 0.00004 -0.00206
Ga25 -0.00008 -0.00032 0.00004
Ga26 0.00187 -0.00027 0.00067
Ba1 -0.00112 -0.00028 0.00123
Ba2 -0.00043 -0.00021 -0.00067
Ba3 -0.00075 -0.00048 -0.00001
Ba4 -0.00038 0.00043 0.00045
Ba5 0.00224 -0.00013 0.00100
Ba6 0.00040 0.00001 -0.00002
Ta1 0.00413 0.00032 0.00116
Ta2 -0.00069 -0.00018 0.00569
Ta3 0.00445 0.00037 -0.17632
Ta4 -0.00513 -0.00001 0.00400
Ta5 -0.00652 -0.00035 -0.00264
Ta6 -0.00070 -0.00050 0.03608
Ta7 0.00233 0.00039 0.00852
Ta8 0.00638 -0.00009 0.02047

Ta3 moved by 0.00096 0.00000 -0.01497
Ga1 0.00150 -0.00026 0.00245
Ga2 0.00079 0.00009 0.00032
Ga3 0.00134 -0.00004 0.00059
Ga4 0.00212 0.00005 -0.00160
Ga5 -0.00186 -0.00009 0.00205
Ga6 0.00172 0.00018 -0.00169
Ga7 0.00137 -0.00056 -0.00216
Ga8 0.00452 -0.00027 -0.00332
Ga9 0.00005 0.00006 -0.00034
Ga10 -0.00090 0.00018 0.00164
Ga11 0.00121 0.00099 -0.00657
Ga12 0.00068 0.00003 0.00025
Ga13 -0.00068 0.00013 0.00103
Ga14 -0.00260 -0.00040 -0.00690
Ga15 -0.00080 -0.00013 -0.00160
Ga16 -0.01191 0.00031 -0.06901
Ga17 0.00231 0.00019 0.00133
Ga18 -0.00062 -0.00020 0.00050
Ga19 -0.00068 0.00023 0.00039
Ga20 0.00974 0.00002 -0.01553
Ga21 -0.00206 0.00062 -0.00308
Ga22 -0.00162 0.00030 0.00123
Ga23 0.00000 -0.00017 0.00005
Ga24 0.00506 0.00005 0.00204
Ga25 -0.00089 -0.00032 0.00006
Ga26 -0.00041 -0.00024 -0.00058
Ba1 0.00098 -0.00029 0.00065
Ba2 -0.00018 -0.00021 0.00008
Ba3 0.00067 -0.00045 -0.00083
Ba4 -0.00025 0.00038 -0.00113
Ba5 -0.00290 -0.00013 -0.00064
Ba6 0.00061 0.00001 -0.00014
Ta1 -0.00359 0.00031 0.00138
Ta2 0.00038 -0.00021 -0.00511
Ta3 -0.00639 0.00039 0.17001
Ta4 0.00253 0.00002 -0.00661
Ta5 0.00723 -0.00039 0.00256
Ta6 0.00258 -0.00049 -0.03619
Ta7 -0.00171 0.00036 -0.00513
Ta8 -0.00730 -0.00006 -0.02047

Ta4 moved by 0.01494 -0.00137 0.00001
Ga1 -0.00091 -0.00025 -0.00072
Ga2 0.00058 0.00012 0.00042
Ga3 0.00006 -0.00003 0.00033
Ga4 0.00068 0.00000 0.00010
Ga5 0.06382 -0.00013 -0.02135
Ga6 0.00462 0.00026 -0.00455
Ga7 0.00843 -0.00062 0.00756
Ga8 0.00014 -0.00031 -0.00130
Ga9 0.00029 0.00006 -0.00017
Ga10 -0.00633 0.00018 0.00612
Ga11 -0.00040 0.00096 -0.00133
Ga12 0.00034 0.00004 0.00021
Ga13 0.00057 0.00013 0.00154
Ga14 0.00590 -0.00058 -0.00066
Ga15 -0.00140 -0.00007 -0.00111
Ga16 0.01343 -0.00014 0.00292
Ga17 0.00124 0.00015 -0.00010
Ga18 -0.00024 -0.00023 0.00009
Ga19 -0.00084 0.00023 -0.00008
Ga20 -0.00342 0.00002 -0.00090
Ga21 0.00405 0.00034 0.00371
Ga22 -0.00217 0.00032 0.00145
Ga23 0.00111 -0.00018 -0.00044
Ga24 0.01045 -0.00480 -0.01991
Ga25 -0.00057 -0.00033 0.00044
Ga26 0.00097 -0.00026 0.00022
Ba1 0.00004 -0.00030 0.00109
Ba2 -0.00031 -0.00020 -0.00045
Ba3 0.00170 -0.00056 -0.00020
Ba4 -0.00003 0.00042 -0.00021
Ba5 0.00023 -0.00012 0.00133
Ba6 0.00222 0.00001 -0.00068
Ta1 0.01052 -0.00199 -0.00748
Ta2 0.00689 -0.00161 -0.00413
Ta3 0.01282 0.00028 -0.00556
Ta4 -0.22804 0.01942 0.00804
Ta5 0.05323 -0.00627 0.01591
Ta6 0.00056 -0.00052 -0.00048
Ta7 0.03943 -0.00366 0.01536
Ta8 0.00035 0.00019 0.00500

Ta4 moved by -0.01494 0.00137 -0.00001
Ga1 -0.00048 -0.00027 0.00289
Ga2 0.00058 0.00007 -0.00012
Ga3 0.00023 -0.00006 0.00021
Ga4 -0.00048 0.00012 0.00028
Ga5 -0.06718 -0.00007 0.02344
Ga6 -0.00050 0.00014 0.00228
Ga7 -0.00697 -0.00045 -0.00849
Ga8 -0.00124 -0.00023 -0.00004
Ga9 0.00020 0.00006 0.00002
Ga10 0.00712 0.00018 -0.00482
Ga11 0.00004 0.00104 -0.00083
Ga12 0.00051 0.00001 0.00039
Ga13 0.00024 0.00013 -0.00066
Ga14 -0.00517 -0.00026 -0.00047
Ga15 -0.00067 -0.00019 -0.00128
Ga16 -0.01241 0.00073 -0.00236
Ga17 0.00145 0.00023 0.00050
Ga18 -0.00073 -0.00018 0.00087
Ga19 -0.00103 0.00023 -0.00007
Ga20 -0.00078 0.00005 -0.00010
Ga21 -0.00324 0.00091 -0.00344
Ga22 -0.00109 0.00028 0.00067
Ga23 0.00115 -0.00018 -0.00089
Ga24 -0.01013 0.00463 0.01956
Ga25 -0.00039 -0.00030 -0.00034
Ga26 0.00053 -0.00026 -0.00009
Ba1 -0.00020 -0.00027 0.00083
Ba2 -0.00032 -0.00022 -0.00015
Ba3 -0.00183 -0.00037 -0.00069
Ba4 -0.00059 0.00040 -0.00044
Ba5 -0.00086 -0.00014 -0.00096
Ba6 -0.00126 0.00001 0.00055
Ta1 -0.00975 0.00261 0.00975
Ta2 -0.00736 0.00121 0.00539
Ta3 -0.01238 0.00042 0.00045
Ta4 0.22874 -0.01934 -0.01189
Ta5 -0.05485 0.00601 -0.01676
Ta6 0.00036 -0.00048 0.00268
Ta7 -0.03828 0.00414 -0.01127
Ta8 -0.00100 -0.00033 -0.00458

Ta4 moved by -0.00096 0.00000 0.01497
Ga1 -0.00113 -0.00026 0.00124
Ga2 0.00062 0.00009 0.00055
Ga3 0.00055 -0.00004 0.00033
Ga4 0.00030 0.00006 -0.00014
Ga5 -0.03186 -0.00011 0.00583
Ga6 0.00429 0.00020 0.00104
Ga7 0.00503 -0.00057 0.00437
Ga8 0.00115 -0.00027 -0.00079
Ga9 -0.00009 0.00006 -0.00011
Ga10 0.00528 0.00017 0.07872
Ga11 -0.00043 0.00099 -0.00154
Ga12 0.00087 0.00003 0.00010
Ga13 0.00023 0.00014 0.00068
Ga14 -0.00040 -0.00041 0.00058
Ga15 -0.00078 -0.00012 -0.00082
Ga16 0.00301 0.00030 -0.00087
Ga17 0.00143 0.00019 0.00105
Ga18 -0.00100 -0.00021 0.00027
Ga19 -0.00123 0.00023 -0.00009
Ga20 -0.00158 0.00002 -0.00057
Ga21 0.00165 0.00064 0.00450
Ga22 -0.00111 0.00031 0.00085
Ga23 0.00080 -0.00017 -0.00081
Ga24 -0.01734 0.00006 0.02139
Ga25 -0.00054 -0.00032 0.00022
Ga26 0.00051 -0.00026 -0.00008
Ba1 -0.00003 -0.00028 0.00058
Ba2 -0.00032 -0.00021 -0.00011
Ba3 -0.00081 -0.00048 0.00065
Ba4 -0.00064 0.00040 -0.00066
Ba5 -0.00089 -0.00013 0.00065
Ba6 -0.00032 0.00000 -0.00005
Ta1 -0.00781 0.00032 0.02484
Ta2 0.01385 -0.00018 0.04763
Ta3 -0.01062 0.00037 0.00236
Ta4 0.02352 -0.00001 -0.27685
Ta5 0.01229 -0.00037 0.03292
Ta6 0.00233 -0.00047 0.00209
Ta7 0.01125 0.00039 0.02830
Ta8 -0.01002 -0.00009 0.02174

Ta4 moved by 0.00096 0.00000 -0.01497
Ga1 -0.00033 -0.00026 0.00097
Ga2 0.00054 0.00010 -0.00027
Ga3 -0.00023 -0.00005 0.00021
Ga4 -0.00008 0.00006 0.00051
Ga5 0.03074 -0.00009 -0.00494
Ga6 -0.00003 0.00018 -0.00346
Ga7 -0.00357 -0.00055 -0.00525
Ga8 -0.00224 -0.00028 -0.00053
Ga9 0.00057 0.00006 -0.00004
Ga10 -0.00411 0.00019 -0.07291
Ga11 0.00007 0.00101 -0.00059
Ga12 -0.00002 0.00002 0.00051
Ga13 0.00058 0.00011 0.00022
Ga14 0.00083 -0.00041 -0.00160
Ga15 -0.00131 -0.00014 -0.00163
Ga16 -0.00295 0.00033 0.00120
Ga17 0.00127 0.00019 -0.00065
Ga18 0.00004 -0.00020 0.00071
Ga19 -0.00063 0.00023 -0.00007
Ga20 -0.00263 0.00004 -0.00050
Ga21 -0.00101 0.00060 -0.00425
Ga22 -0.00218 0.00029 0.00129
Ga23 0.00145 -0.00017 -0.00054
Ga24 0.01812 0.00004 -0.02165
Ga25 -0.00043 -0.00031 -0.00013
Ga26 0.00098 -0.00026 0.00021
Ba1 -0.00015 -0.00029 0.00131
Ba2 -0.00030 -0.00021 -0.00050
Ba3 0.00065 -0.00045 -0.00157
Ba4 0.00001 0.00041 0.00001
Ba5 0.00024 -0.00013 -0.00032
Ba6 0.00136 0.00002 -0.00007
Ta1 0.00822 0.00032 -0.02200
Ta2 -0.01424 -0.00020 -0.04940
Ta3 0.01051 0.00039 -0.00736
Ta4 -0.02631 0.00002 0.27065
Ta5 -0.01161 -0.00038 -0.03242
Ta6 -0.00168 -0.00053 0.00017
Ta7 -0.00983 0.00037 -0.02394
Ta8 0.00969 -0.00006 -0.02140

Ta5 moved by 0.01494 -0.00137 0.00001
Ga1 -0.00089 -0.00025 0.00035
Ga2 0.00100 0.00002 -0.00137
Ga3 0.00092 -0.00003 0.00024
Ga4 0.00046 0.00006 0.00004
Ga5 -0.00132 -0.00336 -0.01009
Ga6 0.01991 0.00027 -0.01876
Ga7 0.01331 -0.01113 0.02164
Ga8 -0.00078 -0.00024 -0.00085
Ga9 0.00006 0.00004 0.00032
Ga10 -0.00003 0.00018 0.00075
Ga11 0.00018 0.00102 -0.00147
Ga12 -0.00086 0.00006 0.00168
Ga13 0.04447 0.00109 0.02549
Ga14 0.00116 -0.00036 0.00020
Ga15 -0.00398 -0.00024 -0.00381
Ga16 -0.00264 0.00040 -0.00005
Ga17 0.00113 0.00023 0.00051
Ga18 0.00090 -0.00025 0.00080
Ga19 -0.00105 0.00025 -0.00031
Ga20 -0.00099 0.00007 -0.00043
Ga21 -0.00379 0.00117 -0.00072
Ga22 -0.00489 0.00020 0.00301
Ga23 0.00053 -0.00018 -0.00067
Ga24 0.07054 0.00015 -0.01757
Ga25 0.00007 -0.00031 0.00067
Ga26 0.00072 -0.00028 -0.00007
Ba1 -0.00023 -0.00028 0.00076
Ba2 -0.00074 -0.00022 -0.00060
Ba3 -0.00202 -0.00072 -0.00416
Ba4 0.00026 0.00040 -0.00044
Ba5 -0.00041 -0.00016 0.00040
Ba6 0.00015 -0.00003 -0.00034
Ta1 0.00967 0.00009 0.00453
Ta2 0.01345 -0.00107 0.00171
Ta3 0.01773 0.00012 -0.00826
Ta4 0.05403 -0.00636 0.01455
Ta5 -0.23381 0.02126 -0.01670
Ta6 0.00138 -0.00051 0.00259
Ta7 0.01197 -0.00090 0.01099
Ta8 -0.00555 -0.00020 -0.00456

Ta5 moved by -0.01494 0.00137 -0.00001
Ga1 -0.00054 -0.00026 0.00191
Ga2 0.00014 0.00018 0.00166
Ga3 -0.00062 -0.00006 0.00029
Ga4 -0.00024 0.00006 0.00035
Ga5 0.00107 0.00330 0.01082
Ga6 -0.01629 0.00011 0.01721
Ga7 -0.01103 0.01042 -0.02249
Ga8 -0.00028 -0.00031 -0.00046
Ga9 0.00043 0.00008 -0.00047
Ga10 0.00097 0.00018 0.00065
Ga11 -0.00053 0.00099 -0.00071
Ga12 0.00171 0.00000 -0.00108
Ga13 -0.04573 -0.00089 -0.02596
Ga14 -0.00073 -0.00045 -0.00133
Ga15 0.00182 -0.00003 0.00138
Ga16 0.00251 0.00022 0.00031
Ga17 0.00160 0.00015 -0.00009
Ga18 -0.00186 -0.00016 0.00019
Ga19 -0.00081 0.00021 0.00017
Ga20 -0.00333 -0.00001 -0.00054
Ga21 0.00452 0.00010 0.00095
Ga22 0.00167 0.00040 -0.00094
Ga23 0.00176 -0.00017 -0.00068
Ga24 -0.06611 0.00000 0.01620
Ga25 -0.00098 -0.00033 -0.00059
Ga26 0.00075 -0.00024 0.00021
Ba1 0.00007 -0.00029 0.00113
Ba2 0.00008 -0.00020 0.00001
Ba3 0.00198 -0.00021 0.00320
Ba4 -0.00088 0.00042 -0.00023
Ba5 -0.00020 -0.00010 -0.00004
Ba6 0.00084 0.00004 0.00027
Ta1 -0.00868 0.00056 -0.00214
Ta2 -0.01378 0.00069 -0.00038
Ta3 -0.01799 0.00062 0.00317
Ta4 -0.05406 0.00589 -0.01633
Ta5 0.22967 -0.02208 0.01769
Ta6 -0.00049 -0.00049 -0.00008
Ta7 -0.01147 0.00165 -0.00817
Ta8 0.00505 0.00005 0.00496

Ta5 moved by -0.00096 0.00000 0.01497
Ga1 -0.00109 -0.00027 -0.00046
Ga2 0.00074 0.00009 0.00059
Ga3 -0.00006 -0.00004 0.00021
Ga4 0.00036 0.00005 0.00046
Ga5 -0.00038 -0.00010 0.01190
Ga6 -0.01163 0.00020 0.00827
Ga7 0.01574 -0.00055 0.00889
Ga8 -0.00107 -0.00027 -0.00141
Ga9 0.00039 0.00005 -0.00009
Ga10 0.00191 0.00018 0.00337
Ga11 0.00004 0.00100 -0.00083
Ga12 0.00068 0.00003 0.00016
Ga13 0.01953 0.00012 0.00183
Ga14 0.00010 -0.00040 -0.00033
Ga15 -0.00209 -0.00013 -0.00210
Ga16 -0.00011 0.00032 -0.00081
Ga17 0.00126 0.00019 -0.00011
Ga18 -0.00100 -0.00020 -0.00043
Ga19 -0.00073 0.00023 -0.00015
Ga20 -0.00343 0.00002 0.00035
Ga21 -0.00443 0.00061 0.04638
Ga22 -0.00028 0.00030 0.00128
Ga23 0.00120 -0.00017 -0.00004
Ga24 -0.02514 0.00004 0.00381
Ga25 0.00021 -0.00032 0.00100
Ga26 0.00114 -0.00026 0.00025
Ba1 0.00004 -0.00027 0.00080
Ba2 -0.00017 -0.00020 -0.00010
Ba3 -0.00341 -0.00046 0.00330
Ba4 -0.00057 0.00040 -0.00043
Ba5 -0.00084 -0.00013 -0.00004
Ba6 0.00399 0.00000 -0.00086
Ta1 0.00131 0.00033 0.03839
Ta2 -0.00564 -0.00020 0.00242
Ta3 0.00099 0.00038 -0.00456
Ta4 0.01162 0.00004 0.03133
Ta5 -0.00222 -0.00038 -0.16440
Ta6 -0.00041 -0.00050 0.00593
Ta7 0.00071 0.00035 0.00463
Ta8 0.00280 -0.00007 0.00158

Ta5 moved by 0.00096 0.00000 -0.01497
Ga1 -0.00033 -0.00025 0.00268
Ga2 0.00042 0.00009 -0.00028
Ga3 0.00039 -0.00005 0.00033
Ga4 -0.00012 0.00007 -0.00009
Ga5 -0.00010 -0.00010 -0.01101
Ga6 0.01550 0.00017 -0.01031
Ga7 -0.01429 -0.00057 -0.00961
Ga8 0.00000 -0.00028 0.00011
Ga9 0.00009 0.00007 -0.00005
Ga10 -0.00097 0.00018 -0.00214
Ga11 -0.00037 0.00100 -0.00135
Ga12 0.00018 0.00003 0.00045
Ga13 -0.01858 0.00013 -0.00085
Ga14 0.00036 -0.00042 -0.00070
Ga15 -0.00007 -0.00013 -0.00037
Ga16 -0.00014 0.00031 0.00120
Ga17 0.00145 0.00019 0.00054
Ga18 0.00003 -0.00021 0.00142
Ga19 -0.00113 0.00023 0.00000
Ga20 -0.00082 0.00004 -0.00138
Ga21 0.00533 0.00063 -0.04884
Ga22 -0.00296 0.00030 0.00084
Ga23 0.00106 -0.00018 -0.00132
Ga24 0.02581 0.00005 -0.00359
Ga25 -0.00116 -0.00031 -0.00093
Ga26 0.00034 -0.00026 -0.00013
Ba1 -0.00020 -0.00030 0.00109
Ba2 -0.00048 -0.00022 -0.00048
Ba3 0.00329 -0.00047 -0.00405
Ba4 -0.00006 0.00041 -0.00024
Ba5 0.00026 -0.00013 0.00040
Ba6 -0.00302 0.00002 0.00072
Ta1 0.00068 0.00031 -0.03205
Ta2 0.00577 -0.00019 -0.00158
Ta3 -0.00150 0.00038 -0.00041
Ta4 -0.01409 -0.00003 -0.03414
Ta5 0.00213 -0.00036 0.16275
Ta6 0.00129 -0.00049 -0.00345
Ta7 -0.00019 0.00040 -0.00196
Ta8 -0.00377 -0.00008 -0.00121

Ta6 moved by 0.01494 -0.00137 0.00001
Ga1 0.01884 -0.00870 -0.02407
Ga2 0.00047 0.00009 0.00011
Ga3 0.00002 -0.00004 0.00018
Ga4 0.00574 0.00013 0.00086
Ga5 0.00062 -0.00005 0.00181
Ga6 0.00153 0.00010 -0.00118
Ga7 0.00083 -0.00068 -0.00213
Ga8 0.02990 0.00009 -0.01350
Ga9 0.00024 0.00008 -0.00035
Ga10 0.05313 0.00003 0.01962
Ga11 0.00063 0.00150 -0.00293
Ga12 0.00045 0.00004 0.00031
Ga13 0.00099 0.00015 0.00010
Ga14 -0.00182 -0.00029 -0.00304
Ga15 -0.00132 -0.00012 -0.00116
Ga16 -0.00010 0.00080 -0.00442
Ga17 0.00324 0.00018 0.00339
Ga18 -0.00075 -0.00022 0.00050
Ga19 -0.00181 0.00016 0.00065
Ga20 0.00126 -0.00341 0.01618
Ga21 -0.00118 0.00092 0.00171
Ga22 -0.00161 0.00030 0.00132
Ga23 -0.00166 -0.00023 0.00042
Ga24 0.00265 0.00016 -0.00400
Ga25 -0.00085 -0.00033 0.00009
Ga26 -0.00157 -0.00017 -0.00121
Ba1 0.00645 -0.00035 -0.00188
Ba2 0.00016 -0.00021 0.00005
Ba3 0.00012 -0.00046 -0.00031
Ba4 0.00075 0.00039 -0.00121
Ba5 0.00092 -0.00035 0.00298
Ba6 0.00064 0.00003 0.00016
Ta1 0.01585 0.00000 0.00472
Ta2 0.00560 -0.00185 -0.00211
Ta3 0.00568 0.00006 -0.00370
Ta4 -0.00128 0.00003 0.00071
Ta5 0.00138 -0.00039 -0.00080
Ta6 -0.21971 0.01831 0.02361
Ta7 0.00941 -0.00018 -0.00284
Ta8 0.06619 -0.00555 -0.00864

Ta6 moved by -0.01494 0.00137 -0.00001
Ga1 -0.02048 0.00781 0.02594
Ga2 0.00070 0.00010 0.00018
Ga3 0.00033 -0.00006 0.00032
Ga4 -0.00534 -0.00001 -0.00048
Ga5 -0.00081 -0.00015 -0.00094
Ga6 0.00285 0.00027 -0.00123
Ga7 0.00081 -0.00043 0.00142
Ga8 -0.02922 -0.00059 0.01117
Ga9 0.00023 0.00004 0.00022
Ga10 -0.05539 0.00027 -0.01990
Ga11 -0.00123 0.00055 0.00082
Ga12 0.00041 0.00001 0.00028
Ga13 -0.00024 0.00010 0.00084
Ga14 0.00217 -0.00053 0.00198
Ga15 -0.00074 -0.00014 -0.00128
Ga16 0.00000 -0.00018 0.00480
Ga17 -0.00056 0.00021 -0.00296
Ga18 -0.00024 -0.00019 0.00046
Ga19 -0.00011 0.00029 -0.00083
Ga20 -0.00548 0.00333 -0.01729
Ga21 0.00192 0.00031 -0.00139
Ga22 -0.00168 0.00030 0.00084
Ga23 0.00388 -0.00013 -0.00187
Ga24 -0.00232 -0.00009 0.00407
Ga25 -0.00012 -0.00030 0.00001
Ga26 0.00306 -0.00034 0.00134
Ba1 -0.00661 -0.00021 0.00370
Ba2 -0.00075 -0.00021 -0.00065
Ba3 -0.00020 -0.00048 -0.00051
Ba4 -0.00136 0.00042 0.00057
Ba5 -0.00147 0.00008 -0.00248
Ba6 0.00038 -0.00001 -0.00031
Ta1 -0.01526 0.00065 -0.00218
Ta2 -0.00544 0.00145 0.00279
Ta3 -0.00647 0.00071 -0.00128
Ta4 -0.00148 -0.00001 -0.00330
Ta5 -0.00048 -0.00035 0.00077
Ta6 0.22488 -0.01944 -0.01911
Ta7 -0.00877 0.00095 0.00573
Ta8 -0.06937 0.00597 0.00974

Ta6 moved by -0.00096 0.00000 0.01497
Ga1 -0.01830 -0.00024 0.01527
Ga2 0.00049 0.00009 0.00011
Ga3 0.00217 -0.00004 0.00054
Ga4 -0.00510 0.00006 -0.00066
Ga5 0.00060 -0.00009 0.00088
Ga6 0.00257 0.00018 -0.00085
Ga7 0.00218 -0.00056 -0.00259
Ga8 -0.00741 -0.00029 0.00067
Ga9 -0.00124 0.00005 0.00055
Ga10 0.01839 0.00017 0.00788
Ga11 -0.00514 0.00101 -0.00187
Ga12 0.00027 0.00003 0.00043
Ga13 0.00079 0.00012 0.00048
Ga14 0.00108 -0.00042 0.00963
Ga15 -0.00078 -0.00013 -0.00133
Ga16 -0.00679 0.00032 0.04807
Ga17 0.00267 0.00017 0.00180
Ga18 -0.00086 -0.00021 0.00020
Ga19 -0.00175 0.00023 -0.00069
Ga20 0.00224 0.00002 0.01649
Ga21 -0.00088 0.00062 -0.00038
Ga22 -0.00164 0.00030 0.00189
Ga23 0.00241 -0.00017 -0.00055
Ga24 -0.00039 0.00004 0.00308
Ga25 -0.00111 -0.00031 0.00018
Ga26 0.00040 -0.00025 -0.00036
Ba1 0.00033 -0.00028 0.00010
Ba2 0.00035 -0.00022 -0.00002
Ba3 0.00030 -0.00046 -0.00036
Ba4 -0.00024 0.00041 -0.00070
Ba5 -0.00161 -0.00013 0.00378
Ba6 0.00036 0.00002 -0.00008
Ta1 0.00034 0.00030 0.00106
Ta2 -0.00333 -0.00021 0.00126
Ta3 -0.00158 0.00040 0.03472
Ta4 -0.00289 0.00001 -0.00060
Ta5 0.00166 -0.00036 0.00484
Ta6 0.03669 -0.00050 -0.17482
Ta7 0.00077 0.00035 -0.00153
Ta8 -0.01601 -0.00006 0.03349

Ta6 moved by 0.00096 0.00000 -0.01497
Ga1 0.01728 -0.00028 -0.01355
Ga2 0.00067 0.00010 0.00019
Ga3 -0.00185 -0.00005 0.00001
Ga4 0.00537 0.00006 0.00107
Ga5 -0.00079 -0.00011 0.00003
Ga6 0.00180 0.00019 -0.00160
Ga7 -0.00041 -0.00056 0.00182
Ga8 0.00639 -0.00026 -0.00223
Ga9 0.00175 0.00007 -0.00070
Ga10 -0.01783 0.00018 -0.00656
Ga11 0.00473 0.00100 -0.00040
Ga12 0.00060 0.00003 0.00016
Ga13 -0.00007 0.00013 0.00047
Ga14 -0.00066 -0.00040 -0.01057
Ga15 -0.00127 -0.00013 -0.00110
Ga16 0.00683 0.00031 -0.05156
Ga17 0.00002 0.00020 -0.00136
Ga18 -0.00012 -0.00020 0.00077
Ga19 -0.00013 0.00023 0.00054
Ga20 -0.00643 0.00004 -0.01728
Ga21 0.00158 0.00062 0.00071
Ga22 -0.00164 0.00030 0.00027
Ga23 -0.00016 -0.00018 -0.00081
Ga24 0.00074 0.00005 -0.00323
Ga25 0.00015 -0.00032 -0.00007
Ga26 0.00108 -0.00026 0.00046
Ba1 -0.00047 -0.00029 0.00180
Ba2 -0.00097 -0.00020 -0.00058
Ba3 -0.00036 -0.00047 -0.00050
Ba4 -0.00038 0.00040 0.00005
Ba5 0.00104 -0.00013 -0.00332
Ba6 0.00065 0.00001 -0.00006
Ta1 0.00044 0.00033 0.00143
Ta2 0.00331 -0.00018 -0.00045
Ta3 -0.00008 0.00036 -0.03766
Ta4 0.00031 0.00000 -0.00204
Ta5 -0.00089 -0.00038 -0.00482
Ta6 -0.03511 -0.00049 0.17961
Ta7 -0.00034 0.00040 0.00426
Ta8 0.01525 -0.00009 -0.03319

Ta7 moved by 0.01494 -0.00137 0.00001
Ga1 0.04102 0.00061 0.02453
Ga2 0.00086 0.00008 0.00013
Ga3 0.00193 -0.00005 -0.00012
Ga4 0.00135 -0.00002 -0.00167
Ga5 0.00341 -0.00009 0.00260
Ga6 0.00574 0.00024 0.00369
Ga7 -0.00017 -0.00070 -0.00179
Ga8 -0.00128 -0.00045 0.00000
Ga9 0.00019 0.00004 0.00058
Ga10 0.01165 -0.00320 -0.01063
Ga11 -0.00105 0.00097 -0.00476
Ga12 0.00030 0.00003 0.00018
Ga13 0.00188 0.00006 -0.00030
Ga14 0.01693 0.00012 -0.00362
Ga15 -0.00163 -0.00016 -0.00117
Ga16 0.02121 -0.00726 0.00165
Ga17 0.00276 0.00019 0.00131
Ga18 -0.00057 -0.00020 0.00027
Ga19 -0.00103 0.00024 -0.00046
Ga20 -0.00275 0.00003 -0.00172
Ga21 -0.00113 0.00074 -0.00537
Ga22 -0.00190 0.00030 0.00104
Ga23 -0.00072 -0.00022 0.00047
Ga24 -0.00031 -0.00010 0.01184
Ga25 -0.00029 -0.00029 0.00047
Ga26 -0.00063 -0.00027 -0.00025
Ba1 0.00153 -0.00034 0.00137
Ba2 -0.00068 -0.00021 0.00000
Ba3 0.00035 -0.00046 -0.00080
Ba4 -0.00041 0.00039 -0.00089
Ba5 0.00191 -0.00018 0.00008
Ba6 -0.00127 0.00002 -0.00041
Ta1 0.03764 0.00041 0.00098
Ta2 0.00745 0.00005 0.00344
Ta3 -0.00419 -0.00029 -0.00065
Ta4 0.03717 -0.00377 0.01145
Ta5 0.01187 -0.00166 0.00092
Ta6 0.00973 -0.00102 0.00247
Ta7 -0.19760 0.01737 -0.02857
Ta8 0.00076 -0.00096 -0.00628

Ta7 moved by -0.01494 0.00137 -0.00001
Ga1 -0.04075 -0.00105 -0.02104
Ga2 0.00032 0.00010 0.00020
Ga3 -0.00157 -0.00004 0.00066
Ga4 -0.00097 0.00014 0.00193
Ga5 -0.00385 -0.00010 -0.00166
Ga6 -0.00152 0.00013 -0.00632
Ga7 0.00200 -0.00041 0.00115
Ga8 0.00020 -0.00013 -0.00123
Ga9 0.00032 0.00008 -0.00074
Ga10 -0.01073 0.00376 0.01189
Ga11 0.00064 0.00103 0.00252
Ga12 0.00058 0.00002 0.00040
Ga13 -0.00113 0.00019 0.00124
Ga14 -0.01544 -0.00093 0.00200
Ga15 -0.00041 -0.00010 -0.00125
Ga16 -0.02089 0.00731 -0.00143
Ga17 -0.00004 0.00019 -0.00085
Ga18 -0.00038 -0.00021 0.00069
Ga19 -0.00082 0.00023 0.00032
Ga20 -0.00140 0.00004 0.00077
Ga21 0.00195 0.00049 0.00586
Ga22 -0.00136 0.00030 0.00109
Ga23 0.00299 -0.00013 -0.00178
Ga24 0.00093 0.00019 -0.01211
Ga25 -0.00069 -0.00034 -0.00037
Ga26 0.00208 -0.00025 0.00035
Ba1 -0.00159 -0.00024 0.00050
Ba2 0.00003 -0.00021 -0.00059
Ba3 -0.00040 -0.00047 -0.00001
Ba4 -0.00024 0.00043 0.00023
Ba5 -0.00246 -0.00008 0.00028
Ba6 0.00225 0.00000 0.00028
Ta1 -0.03972 0.00025 0.00264
Ta2 -0.00744 -0.00042 -0.00244
Ta3 0.00348 0.00103 -0.00421
Ta4 -0.04056 0.00408 -0.01462
Ta5 -0.01159 0.00093 -0.00149
Ta6 -0.00846 0.00003 0.00021
Ta7 0.19824 -0.01660 0.03029
Ta8 -0.00160 0.00079 0.00666

Ta7 moved by -0.00096 0.00000 0.01497
Ga1 0.02109 -0.00027 0.01122
Ga2 0.00063 0.00008 0.00021
Ga3 0.00027 -0.00004 0.00021
Ga4 0.00075 0.00005 0.00128
Ga5 -0.00076 -0.00010 -0.00213
Ga6 0.00340 0.00020 -0.00190
Ga7 -0.00175 -0.00053 -0.00185
Ga8 0.00057 -0.00027 0.00179
Ga9 0.00014 0.00006 -0.00007
Ga10 -0.01281 0.00020 0.01711
Ga11 0.00119 0.00102 -0.00319
Ga12 0.00055 0.00002 0.00017
Ga13 0.00015 0.00012 -0.00014
Ga14 -0.00347 -0.00042 0.00106
Ga15 -0.00094 -0.00012 -0.00134
Ga16 0.00087 0.00032 -0.00772
Ga17 0.00113 0.00021 0.00023
Ga18 -0.00038 -0.00020 0.00052
Ga19 -0.00058 0.00022 0.00005
Ga20 -0.00380 0.00004 -0.00016
Ga21 0.00267 0.00058 0.00165
Ga22 -0.00197 0.00032 0.00099
Ga23 0.00102 -0.00019 -0.00016
Ga24 0.00553 0.00004 0.06977
Ga25 -0.00039 -0.00031 0.00001
Ga26 0.00077 -0.00025 0.00031
Ba1 -0.00055 -0.00029 0.00100
Ba2 -0.00023 -0.00022 -0.00028
Ba3 -0.00013 -0.00047 -0.00053
Ba4 -0.00068 0.00041 -0.00046
Ba5 -0.00069 -0.00014 0.00187
Ba6 0.00119 0.00000 0.00012
Ta1 -0.01382 0.00031 0.00894
Ta2 -0.01025 -0.00016 0.01509
Ta3 0.01132 0.00037 0.00479
Ta4 0.00922 0.00001 0.02434
Ta5 0.00930 -0.00039 0.00388
Ta6 -0.00428 -0.00051 -0.00181
Ta7 -0.01550 0.00039 -0.18246
Ta8 0.00122 -0.00009 0.03762

Ta7 moved by 0.00096 0.00000 -0.01497
Ga1 -0.02220 -0.00025 -0.00910
Ga2 0.00054 0.00011 0.00009
Ga3 0.00011 -0.00005 0.00032
Ga4 -0.00051 0.00007 -0.00091
Ga5 0.00052 -0.00010 0.00295
Ga6 0.00104 0.00018 -0.00049
Ga7 0.00351 -0.00058 0.00114
Ga8 -0.00164 -0.00028 -0.00316
Ga9 0.00034 0.00006 -0.00005
Ga10 0.01318 0.00016 -0.01561
Ga11 -0.00159 0.00098 0.00094
Ga12 0.00032 0.00004 0.00042
Ga13 0.00061 0.00013 0.00107
Ga14 0.00445 -0.00040 -0.00260
Ga15 -0.00112 -0.00014 -0.00110
Ga16 -0.00151 0.00031 0.00797
Ga17 0.00157 0.00017 0.00023
Ga18 -0.00060 -0.00021 0.00044
Ga19 -0.00130 0.00023 -0.00021
Ga20 -0.00030 0.00002 -0.00057
Ga21 -0.00190 0.00066 -0.00134
Ga22 -0.00132 0.00029 0.00115
Ga23 0.00120 -0.00016 -0.00118
Ga24 -0.00578 0.00005 -0.07401
Ga25 -0.00059 -0.00032 0.00010
Ga26 0.00067 -0.00027 -0.00022
Ba1 0.00037 -0.00028 0.00083
Ba2 -0.00038 -0.00020 -0.00031
Ba3 0.00006 -0.00046 -0.00033
Ba4 0.00004 0.00040 -0.00020
Ba5 0.00005 -0.00012 -0.00150
Ba6 -0.00019 0.00002 -0.00026
Ta1 0.01395 0.00033 -0.00618
Ta2 0.01003 -0.00022 -0.01416
Ta3 -0.01178 0.00039 -0.01009
Ta4 -0.01241 0.00000 -0.02796
Ta5 -0.00837 -0.00035 -0.00379
Ta6 0.00549 -0.00049 0.00468
Ta7 0.01768 0.00037 0.18845
Ta8 -0.00224 -0.00006 -0.03546

Ta8 moved by 0.01494 -0.00137 0.00001
Ga1 0.00599 -0.00082 -0.00343
Ga2 0.00035 0.00011 -0.00016
Ga3 -0.00140 -0.00005 -0.00017
Ga4 -0.00067 0.00005 0.00196
Ga5 0.00007 -0.00019 -0.00078
Ga6 0.00543 0.00024 -0.00087
Ga7 -0.00027 -0.00034 0.00094
Ga8 0.00006 0.00002 -0.00123
Ga9 0.00095 0.00007 -0.00052
Ga10 0.00574 -0.00462 0.02217
Ga11 0.00057 0.00097 0.00007
Ga12 0.00043 0.00002 0.00051
Ga13 0.00205 0.00011 0.00200
Ga14 0.00208 -0.00040 -0.00026
Ga15 -0.00099 -0.00011 -0.00099
Ga16 0.00297 -0.00006 -0.00262
Ga17 0.00127 0.00023 -0.00039
Ga18 -0.00071 -0.00019 0.00067
Ga19 -0.00062 0.00024 0.00040
Ga20 0.04102 0.00005 0.02082
Ga21 0.01814 -0.00011 -0.00269
Ga22 -0.00166 0.00033 0.00138
Ga23 0.00331 -0.00019 -0.00094
Ga24 -0.00454 -0.00014 -0.02002
Ga25 -0.00051 -0.00032 -0.00024
Ga26 0.00115 -0.00026 0.00064
Ba1 0.00046 -0.00023 0.00066
Ba2 -0.00067 -0.00020 -0.00053
Ba3 0.00122 -0.00059 -0.00016
Ba4 -0.00035 0.00040 -0.00012
Ba5 -0.00100 -0.00014 0.00017
Ba6 0.00018 0.00002 -0.00003
Ta1 0.00473 0.00035 0.00985
Ta2 0.03107 -0.00337 -0.01477
Ta3 0.01162 -0.00127 0.00506
Ta4 -0.00066 0.00022 -0.01097
Ta5 -0.00496 -0.00047 0.00286
Ta6 0.06954 -0.00655 -0.01042
Ta7 0.00133 -0.00048 0.00339
Ta8 -0.19269 0.01767 -0.00123

Ta8 moved by -0.01494 0.00137 -0.00001
Ga1 -0.00694 0.00027 0.00540
Ga2 0.00082 0.00008 0.00048
Ga3 0.00155 -0.00004 0.00069
Ga4 0.00086 0.00007 -0.00150
Ga5 -0.00031 -0.00002 0.00165
Ga6 -0.00102 0.00013 -0.00162
Ga7 0.00195 -0.00078 -0.00167
Ga8 -0.00124 -0.00056 -0.00003
Ga9 -0.00043 0.00005 0.00028
Ga10 -0.00471 0.00518 -0.02112
Ga11 -0.00075 0.00104 -0.00214
Ga12 0.00046 0.00004 0.00008
Ga13 -0.00129 0.00014 -0.00127
Ga14 -0.00167 -0.00041 -0.00076
Ga15 -0.00109 -0.00015 -0.00145
Ga16 -0.00314 0.00067 0.00287
Ga17 0.00143 0.00015 0.00080
Ga18 -0.00026 -0.00022 0.00030
Ga19 -0.00126 0.00022 -0.00047
Ga20 -0.04328 0.00004 -0.02074
Ga21 -0.01848 0.00137 0.00342
Ga22 -0.00166 0.00027 0.00078
Ga23 -0.00088 -0.00016 -0.00045
Ga24 0.00518 0.00018 0.01988
Ga25 -0.00044 -0.00031 0.00033
Ga26 0.00046 -0.00025 -0.00048
Ba1 -0.00058 -0.00034 0.00127
Ba2 -0.00002 -0.00022 -0.00011
Ba3 -0.00148 -0.00033 -0.00074
Ba4 -0.00030 0.00042 -0.00051
Ba5 0.00052 -0.00013 0.00021
Ba6 0.00085 -0.00001 -0.00013
Ta1 -0.00418 0.00033 -0.00773
Ta2 -0.03202 0.00329 0.01668
Ta3 -0.01243 0.00200 -0.01015
Ta4 -0.00203 -0.00026 0.00857
Ta5 0.00566 -0.00024 -0.00301
Ta6 -0.06601 0.00494 0.01200
Ta7 -0.00102 0.00128 -0.00027
Ta8 0.18921 -0.01771 0.00067

Ta8 moved by -0.00096 0.00000 0.01497
Ga1 -0.00613 -0.00027 -0.00031
Ga2 0.00053 0.00010 0.00036
Ga3 -0.00013 -0.00005 0.00029
Ga4 0.00039 0.00007 0.00046
Ga5 -0.00038 -0.00010 0.00078
Ga6 0.00309 0.00019 -0.00159
Ga7 0.00105 -0.00057 0.00051
Ga8 -0.00161 -0.00028 0.00120
Ga9 0.00042 0.00006 -0.00024
Ga10 0.01744 0.00019 0.02483
Ga11 0.00015 0.00100 -0.00033
Ga12 0.00062 0.00003 0.00012
Ga13 -0.00111 0.00013 -0.00026
Ga14 0.00127 -0.00042 0.00042
Ga15 -0.00065 -0.00014 -0.00128
Ga16 -0.00281 0.00032 0.00879
Ga17 0.00113 0.00019 0.00009
Ga18 -0.00032 -0.00020 0.00042
Ga19 -0.00080 0.00023 0.00025
Ga20 0.01836 0.00005 0.00637
Ga21 -0.00078 0.00062 -0.00248
Ga22 -0.00177 0.00030 0.00073
Ga23 0.00076 -0.00017 -0.00048
Ga24 -0.01684 0.00004 0.08691
Ga25 -0.00035 -0.00031 -0.00003
Ga26 0.00056 -0.00027 0.00010
Ba1 0.00076 -0.00029 0.00166
Ba2 -0.00040 -0.00021 -0.00031
Ba3 0.00047 -0.00046 0.00053
Ba4 -0.00021 0.00041 -0.00038
Ba5 -0.00135 -0.00013 0.00027
Ba6 0.00118 0.00002 -0.00013
Ta1 0.00580 0.00032 0.00850
Ta2 -0.00685 -0.00021 0.02438
Ta3 -0.00332 0.00037 0.01755
Ta4 0.00319 0.00000 0.02111
Ta5 -0.00394 -0.00038 0.00081
Ta6 -0.01325 -0.00049 0.03496
Ta7 -0.00609 0.00039 0.03650
Ta8 0.01193 -0.00008 -0.27108

Ta8 moved by 0.00096 0.00000 -0.01497
Ga1 0.00501 -0.00025 0.00248
Ga2 0.00064 0.00009 -0.00006
Ga3 0.00046 -0.00004 0.00025
Ga4 -0.00017 0.00005 -0.00004
Ga5 0.00019 -0.00010 0.00002
Ga6 0.00135 0.00019 -0.00082
Ga7 0.00077 -0.00055 -0.00128
Ga8 0.00051 -0.00027 -0.00253
Ga9 0.00006 0.00006 0.00011
Ga10 -0.01699 0.00017 -0.02376
Ga11 -0.00050 0.00101 -0.00185
Ga12 0.00025 0.00003 0.00047
Ga13 0.00191 0.00012 0.00117
Ga14 -0.00068 -0.00040 -0.00140
Ga15 -0.00141 -0.00012 -0.00116
Ga16 0.00272 0.00031 -0.00860
Ga17 0.00155 0.00019 0.00032
Ga18 -0.00065 -0.00021 0.00055
Ga19 -0.00108 0.00023 -0.00040
Ga20 -0.02207 0.00001 -0.00741
Ga21 0.00129 0.00062 0.00278
Ga22 -0.00152 0.00031 0.00144
Ga23 0.00149 -0.00018 -0.00088
Ga24 0.01604 0.00005 -0.08190
Ga25 -0.00063 -0.00032 0.00013
Ga26 0.00094 -0.00025 0.00003
Ba1 -0.00093 -0.00028 0.00022
Ba2 -0.00023 -0.00021 -0.00030
Ba3 -0.00057 -0.00047 -0.00139
Ba4 -0.00044 0.00040 -0.00027
Ba5 0.00076 -0.00013 0.00011
Ba6 -0.00019 0.00000 -0.00001
Ta1 -0.00538 0.00031 -0.00573
Ta2 0.00596 -0.00018 -0.02197
Ta3 0.00314 0.00039 -0.02211
Ta4 -0.00630 0.00001 -0.02391
Ta5 0.00492 -0.00037 -0.00100
Ta6 0.01394 -0.00050 -0.03198
Ta7 0.00709 0.00037 -0.03551
Ta8 -0.01123 -0.00007 0.26620
```

### The modes' shifts

Each relaxed mode's eigenvector was applied to the two cells' dynamical matrices, which gives its frequency in each to first order and keeps the modes paired. The bulk modulus from the two cells is 1.5506/0.02400 = 64.6 GPa. For the highest mode the slope is (264.18 − 257.93)/1.5506 = 4.03 cm⁻¹ per GPa, and its Grüneisen parameter, the modulus times the slope over the frequency, is 64.6 × 4.03/261.0 = 1.00. An error bar is half the difference between the slopes from squeezing and from stretching, so it holds both the noise and the curvature.

| cm⁻¹ | Symmetry | Squeezed | Stretched | Slope (cm⁻¹ per GPa) | Grüneisen parameter | Kinetic energy and motion |
| --- | --- | --- | --- | --- | --- | --- |
| 26.28 | A′ | 27.23 | 25.40 | 1.18 ± 0.01 | 2.90 | Ga 46%, Ta 31%, Ba 24% |
| 27.76 | A″ | 28.79 | 26.76 | 1.31 ± 0.02 | 3.05 | Ga 49%, Ta 27%, Ba 24% |
| 32.79 | A′ | 33.54 | 32.07 | 0.94 ± 0.01 | 1.86 | Ga 64%, Ba 29% |
| 37.14 | A″ | 38.24 | 36.08 | 1.39 ± 0.03 | 2.42 | Ga 62%, Ba 32% |
| 43.25 | A′ | 44.91 | 41.69 | 2.08 ± 0.01 | 3.10 | Ga 50%, Ta 28%, Ba 23% |
| 49.64 | A′ | 50.48 | 48.84 | 1.06 ± 0.01 | 1.37 | Ta 48%, Ga 45% |
| 51.12 | A′ | 52.80 | 49.51 | 2.12 ± 0.02 | 2.68 | Ga 66%, Ba 18%, Ta 16% |
| 52.15 | A″ | 55.16 | 49.21 | 3.84 ± 0.08 | 4.76 | Ga 89% |
| 55.64 | A′ | 56.62 | 54.69 | 1.24 ± 0.03 | 1.44 | Ga 55%, Ba 23%, Ta 22% |
| 56.98 | A′ | 58.10 | 55.86 | 1.45 ± 0.04 | 1.64 | Ga 86% |
| 58.42 | A′ | 60.35 | 56.60 | 2.41 ± 0.01 | 2.67 | Ga 64%, Ba 24% |
| 58.62 | A″ | 60.45 | 56.82 | 2.34 ± 0.05 | 2.58 | Ga 67%, Ba 25% |
| 65.12 | A′ | 66.80 | 63.56 | 2.09 ± 0.02 | 2.08 | Ga 85% |
| 66.61 | A″ | 68.17 | 65.07 | 2.00 ± 0.05 | 1.94 | Ga 50%, Ta 26%, Ba 24% |
| 68.85 | A″ | 70.95 | 66.78 | 2.69 ± 0.06 | 2.52 | Ga 52%, Ba 47% |
| 69.80 | A′ | 71.79 | 67.86 | 2.53 ± 0.05 | 2.34 | Ba 58%, Ga 36% |
| 70.93 | A′ | 73.04 | 68.83 | 2.71 ± 0.08 | 2.47 | Ba 65%, Ga 31% |
| 72.52 | A″ | 74.51 | 70.58 | 2.54 ± 0.05 | 2.26 | Ga 64%, Ba 36% |
| 72.74 | A′ | 74.55 | 71.00 | 2.29 ± 0.03 | 2.03 | Ba 50%, Ga 43% |
| 73.58 | A′ | 75.40 | 71.77 | 2.34 ± 0.06 | 2.05 | Ba 47%, Ga 47% |
| 75.08 | A″ | 76.98 | 73.23 | 2.41 ± 0.05 | 2.08 | Ba 36%, Ga 34%, Ta 30% |
| 77.11 | A′ | 78.99 | 75.26 | 2.40 ± 0.06 | 2.01 | Ba 72%, Ga 20% |
| 79.73 | A″ | 81.51 | 77.99 | 2.27 ± 0.04 | 1.84 | Ga 97% |
| 80.51 | A′ | 81.77 | 79.28 | 1.61 ± 0.03 | 1.29 | Ga 46%, Ta 40% |
| 80.79 | A′ | 81.86 | 79.74 | 1.37 ± 0.03 | 1.10 | Ba 59%, Ga 36% |
| 83.80 | A′ | 86.08 | 81.58 | 2.91 ± 0.05 | 2.24 | Ga 53%, Ba 42% |
| 84.21 | A″ | 85.93 | 82.52 | 2.20 ± 0.04 | 1.69 | Ba 45%, Ga 43% |
| 85.59 | A′ | 87.08 | 84.12 | 1.91 ± 0.05 | 1.44 | Ga 48%, Ba 29%, Ta 24% |
| 85.95 | A″ | 87.68 | 84.24 | 2.22 ± 0.05 | 1.67 | Ba 45%, Ga 39%, Ta 16% |
| 89.08 | A″ | 91.22 | 86.99 | 2.72 ± 0.06 | 1.97 | Ga 43%, Ba 41%, Ta 16% |
| 90.29 | A′ | 92.06 | 88.52 | 2.28 ± 0.07 | 1.63 | Ga 63%, Ba 28% |
| 91.76 | A′ | 93.82 | 89.75 | 2.62 ± 0.06 | 1.84 | Ga 72%, Ba 17% |
| 92.40 | A″ | 94.73 | 90.12 | 2.97 ± 0.06 | 2.08 | Ga 56%, Ba 25%, Ta 19% |
| 94.12 | A′ | 95.99 | 92.27 | 2.40 ± 0.06 | 1.65 | Ga 64%, Ba 27% |
| 94.45 | A″ | 95.57 | 93.36 | 1.43 ± 0.03 | 0.98 | Ta 50%, Ga 40% |
| 95.35 | A′ | 97.18 | 93.54 | 2.35 ± 0.06 | 1.59 | Ga 71%, Ta 16% |
| 96.58 | A″ | 98.87 | 94.33 | 2.93 ± 0.07 | 1.96 | Ba 44%, Ga 42% |
| 98.54 | A′ | 100.91 | 96.16 | 3.07 ± 0.11 | 2.01 | Ga 52%, Ba 45% |
| 99.75 | A′ | 101.81 | 97.68 | 2.66 ± 0.09 | 1.73 | Ga 68%, Ba 30% |
| 100.85 | A″ | 103.03 | 98.72 | 2.78 ± 0.05 | 1.78 | Ga 60%, Ta 23%, Ba 17% |
| 101.46 | A″ | 103.66 | 99.31 | 2.80 ± 0.06 | 1.78 | Ga 59%, Ta 25%, Ba 17% |
| 102.13 | A′ | 103.48 | 100.85 | 1.69 ± 0.01 | 1.07 | Ga 72%, Ta 21% |
| 102.58 | A″ | 104.14 | 101.10 | 1.96 ± 0.01 | 1.23 | Ta 48%, Ga 44% |
| 104.41 | A′ | 106.68 | 102.21 | 2.88 ± 0.05 | 1.78 | Ga 75%, Ba 16% |
| 104.96 | A′ | 106.65 | 103.31 | 2.15 ± 0.04 | 1.33 | Ga 77% |
| 105.51 | A″ | 108.65 | 102.42 | 4.02 ± 0.09 | 2.46 | Ga 67%, Ba 29% |
| 106.14 | A′ | 108.04 | 104.26 | 2.44 ± 0.07 | 1.48 | Ga 76%, Ba 22% |
| 107.45 | A″ | 109.70 | 105.21 | 2.89 ± 0.08 | 1.74 | Ga 90% |
| 108.40 | A′ | 110.51 | 106.32 | 2.70 ± 0.07 | 1.61 | Ga 62%, Ba 27% |
| 110.60 | A′ | 112.11 | 109.15 | 1.91 ± 0.02 | 1.11 | Ga 59%, Ta 33% |
| 112.01 | A′ | 114.14 | 109.90 | 2.74 ± 0.08 | 1.58 | Ga 67%, Ba 21% |
| 112.54 | A′ | 113.96 | 111.14 | 1.81 ± 0.04 | 1.04 | Ga 74% |
| 114.81 | A″ | 117.89 | 111.75 | 3.96 ± 0.10 | 2.23 | Ga 69%, Ba 28% |
| 115.66 | A′ | 118.19 | 113.18 | 3.23 ± 0.06 | 1.80 | Ba 50%, Ga 42% |
| 118.61 | A′ | 120.99 | 116.29 | 3.03 ± 0.06 | 1.65 | Ga 55%, Ba 32% |
| 120.66 | A′ | 122.65 | 118.72 | 2.54 ± 0.05 | 1.36 | Ga 59%, Ta 26% |
| 121.65 | A′ | 123.73 | 119.60 | 2.67 ± 0.07 | 1.42 | Ga 55%, Ta 31% |
| 121.81 | A′ | 123.83 | 119.84 | 2.58 ± 0.05 | 1.37 | Ga 62%, Ta 28% |
| 123.43 | A″ | 125.54 | 121.33 | 2.71 ± 0.08 | 1.42 | Ga 75%, Ta 23% |
| 125.57 | A′ | 127.14 | 124.04 | 2.00 ± 0.04 | 1.03 | Ta 50%, Ga 46% |
| 126.78 | A′ | 128.90 | 124.70 | 2.71 ± 0.06 | 1.38 | Ga 74%, Ta 18% |
| 127.22 | A″ | 129.33 | 125.15 | 2.70 ± 0.07 | 1.37 | Ga 66%, Ta 28% |
| 127.66 | A′ | 129.66 | 125.69 | 2.56 ± 0.06 | 1.30 | Ga 74%, Ta 17% |
| 129.50 | A′ | 130.93 | 128.10 | 1.82 ± 0.04 | 0.91 | Ga 58%, Ta 38% |
| 130.36 | A′ | 133.37 | 127.45 | 3.81 ± 0.05 | 1.89 | Ga 79% |
| 134.39 | A′ | 136.14 | 132.71 | 2.21 ± 0.03 | 1.06 | Ta 69%, Ga 24% |
| 136.48 | A″ | 139.02 | 133.95 | 3.27 ± 0.09 | 1.55 | Ga 48%, Ta 41% |
| 137.50 | A′ | 139.26 | 135.82 | 2.22 ± 0.02 | 1.04 | Ga 65%, Ta 28% |
| 140.11 | A′ | 142.03 | 138.27 | 2.43 ± 0.02 | 1.12 | Ta 62%, Ga 37% |
| 142.22 | A′ | 144.42 | 140.05 | 2.82 ± 0.06 | 1.28 | Ga 66%, Ta 32% |
| 142.22 | A″ | 144.91 | 139.50 | 3.49 ± 0.14 | 1.58 | Ta 58%, Ga 38% |
| 144.99 | A′ | 146.69 | 143.33 | 2.17 ± 0.05 | 0.97 | Ga 68%, Ta 25% |
| 145.60 | A′ | 147.74 | 143.53 | 2.72 ± 0.04 | 1.21 | Ga 75%, Ta 22% |
| 148.25 | A′ | 150.52 | 146.01 | 2.91 ± 0.08 | 1.27 | Ga 67%, Ta 26% |
| 152.61 | A″ | 154.75 | 150.51 | 2.73 ± 0.06 | 1.16 | Ga 67%, Ta 31% |
| 152.98 | A′ | 155.83 | 150.21 | 3.62 ± 0.06 | 1.53 | Ga 65%, Ta 27% |
| 154.06 | A′ | 156.13 | 152.03 | 2.64 ± 0.05 | 1.11 | Ta 43%, Ga 41%, Ba 16% |
| 156.43 | A″ | 159.11 | 153.83 | 3.41 ± 0.06 | 1.41 | Ga 69%, Ta 30% |
| 157.76 | A′ | 160.93 | 154.64 | 4.05 ± 0.09 | 1.66 | Ga 85% |
| 162.00 | A′ | 164.93 | 159.15 | 3.73 ± 0.07 | 1.49 | Ga 79%, Ta 17% |
| 162.32 | A′ | 165.46 | 159.27 | 3.99 ± 0.07 | 1.59 | Ga 75%, Ta 21% |
| 164.94 | A′ | 167.84 | 162.08 | 3.72 ± 0.09 | 1.46 | Ga 87% |
| 165.83 | A″ | 168.61 | 163.07 | 3.57 ± 0.10 | 1.39 | Ga 68%, Ta 32% |
| 166.14 | A′ | 168.24 | 164.08 | 2.68 ± 0.06 | 1.04 | Ta 72%, Ga 27% |
| 168.87 | A′ | 171.35 | 166.45 | 3.15 ± 0.05 | 1.21 | Ta 58%, Ga 41% |
| 171.42 | A′ | 174.50 | 168.48 | 3.89 ± 0.03 | 1.46 | Ga 59%, Ta 35% |
| 171.53 | A″ | 173.54 | 169.52 | 2.59 ± 0.07 | 0.98 | Ga 51%, Ta 49% |
| 173.61 | A″ | 177.32 | 169.97 | 4.74 ± 0.10 | 1.76 | Ga 95% |
| 174.99 | A″ | 178.76 | 171.28 | 4.82 ± 0.11 | 1.78 | Ga 97% |
| 175.52 | A′ | 178.63 | 172.46 | 3.98 ± 0.08 | 1.47 | Ga 84% |
| 179.66 | A′ | 182.39 | 176.97 | 3.49 ± 0.08 | 1.26 | Ga 80%, Ta 19% |
| 180.91 | A″ | 184.26 | 177.60 | 4.30 ± 0.11 | 1.53 | Ga 100% |
| 181.42 | A′ | 184.03 | 178.84 | 3.34 ± 0.08 | 1.19 | Ga 59%, Ta 38% |
| 184.16 | A″ | 187.56 | 180.79 | 4.37 ± 0.12 | 1.53 | Ga 100% |
| 185.65 | A′ | 188.49 | 182.75 | 3.70 ± 0.14 | 1.29 | Ga 98% |
| 187.15 | A′ | 190.04 | 184.23 | 3.75 ± 0.13 | 1.29 | Ga 97% |
| 190.69 | A′ | 193.65 | 187.72 | 3.82 ± 0.13 | 1.30 | Ga 98% |
| 190.85 | A′ | 193.53 | 188.22 | 3.42 ± 0.08 | 1.16 | Ga 84% |
| 193.19 | A′ | 195.70 | 190.72 | 3.21 ± 0.07 | 1.07 | Ga 73%, Ta 24% |
| 194.17 | A′ | 197.10 | 191.27 | 3.76 ± 0.09 | 1.25 | Ga 85% |
| 197.33 | A′ | 200.25 | 194.47 | 3.73 ± 0.08 | 1.22 | Ga 71%, Ta 28% |
| 198.32 | A″ | 200.65 | 195.98 | 3.02 ± 0.09 | 0.98 | Ga 63%, Ta 37% |
| 201.84 | A′ | 204.34 | 199.36 | 3.21 ± 0.08 | 1.03 | Ga 79%, Ta 20% |
| 205.21 | A′ | 208.24 | 202.19 | 3.90 ± 0.10 | 1.23 | Ga 90% |
| 208.32 | A′ | 210.53 | 206.14 | 2.83 ± 0.07 | 0.88 | Ga 77%, Ta 23% |
| 210.74 | A″ | 214.02 | 207.47 | 4.23 ± 0.12 | 1.30 | Ga 94% |
| 212.67 | A′ | 216.01 | 209.36 | 4.29 ± 0.11 | 1.30 | Ga 76%, Ta 24% |
| 215.94 | A′ | 219.23 | 212.64 | 4.26 ± 0.13 | 1.27 | Ga 95% |
| 217.81 | A′ | 221.06 | 214.56 | 4.19 ± 0.12 | 1.24 | Ga 98% |
| 218.75 | A′ | 222.44 | 215.08 | 4.74 ± 0.12 | 1.40 | Ga 84%, Ta 16% |
| 220.31 | A″ | 223.37 | 217.26 | 3.94 ± 0.11 | 1.16 | Ga 83%, Ta 17% |
| 220.62 | A′ | 223.83 | 217.43 | 4.13 ± 0.11 | 1.21 | Ga 80%, Ta 19% |
| 224.48 | A″ | 227.23 | 221.75 | 3.54 ± 0.09 | 1.02 | Ga 84%, Ta 16% |
| 228.96 | A″ | 232.13 | 225.81 | 4.07 ± 0.12 | 1.15 | Ga 75%, Ta 25% |
| 239.92 | A″ | 243.30 | 236.57 | 4.34 ± 0.11 | 1.17 | Ga 69%, Ta 31% |
| 250.63 | A′ | 253.66 | 247.68 | 3.86 ± 0.07 | 1.00 | Ga 85%, Ta 15% |
| 261.04 | A′ | 264.18 | 257.93 | 4.03 ± 0.11 | 1.00 | Ga 82%, Ta 18% |

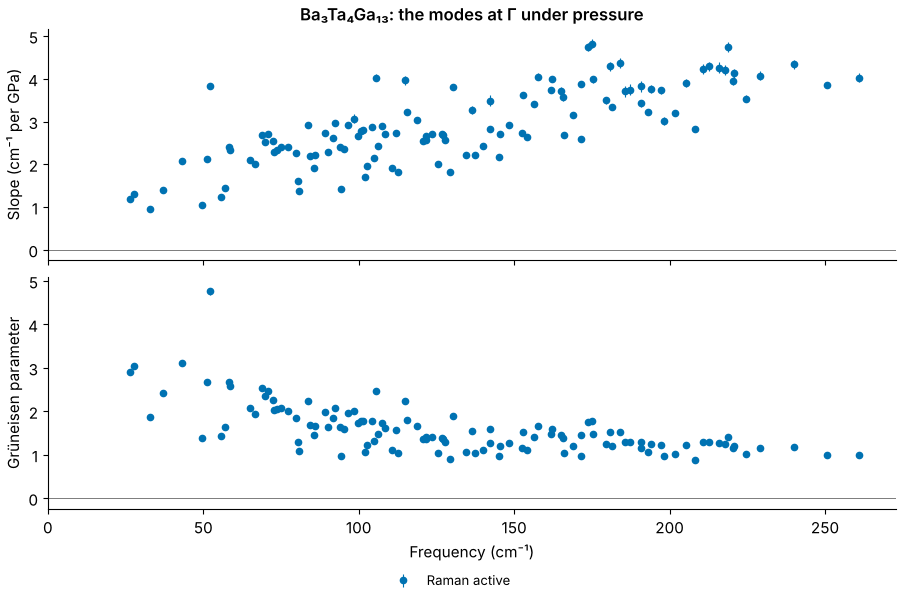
The slope with pressure (top) and the Grüneisen parameter (bottom) of each mode at Γ of polymorph S3 of Ba3Ta4Ga13. An error bar is half the difference between the slopes from squeezing and from stretching.

The error bars are numerical, and rounded up. They leave out the functional's own error, which is usually the larger, and all effects of temperature.

```
Our DFT code, r²SCAN+rVV10, the stress and forces of a strained cell: 40 atoms (Cm at rest), 9×5×2 k-points, 500 eV, 15 s (median of 12 runs) on one NVIDIA H100 GPU
Our DFT code, r²SCAN+rVV10, the forces in the squeezed cell: 40 atoms (Cm at rest), 8×5×2 k-points, 500 eV, 7 s (median of 161 runs) on one NVIDIA H100 GPU
Our DFT code, r²SCAN+rVV10, the forces in the stretched cell: 40 atoms (Cm at rest), 8×5×2 k-points, 500 eV, 7 s (median of 161 runs) on one NVIDIA H100 GPU
```

## Core-level photoemission of Ba3Ta4Ga13, polymorph S3

A core electron's binding energy is the cost of taking it out, and has two parts. The first is the depth of its level in the ground state, which follows the electrostatic potential at the atom. The second is the energy that the other electrons gain as they screen the hole. The second's change between crystals can outweigh the first's, so both are calculated. What the hole adds to the depth is E(hole) − E(ground) + the level in that supercell + the images' correction, or in a metal less the Fermi level in place of that correction. Softer PAW files move the zero of all levels, so a supercell's level differs from that in the crystal's own cell.

The depths come from the crystal's own cell, in r²SCAN at a cutoff of 500 eV, on the structure that r²SCAN+rVV10 relaxed. They are repeated in LAK, a meta-GGA of another design, for an error bar. A level includes exchange and correlation, and feels the potential over its own shell, so its shifts differ from shell to shell, and from those of the electrostatic potential at the core. The holes are made one at a time in supercells, in the same functional at 450 eV with the atoms held, and with softer PAW files for the atoms that only screen. They are made on sites that are picked to differ in depth and in neighbours, and each other site takes the screening of the one that is most like it in both.

Every energy with a hole holds a constant of that atom's PAW file, so the sums below aren't binding energies, and only their differences between crystals or sites have meaning. Each crystal's energies are counted from its own valence top, or from its Fermi level if it has no gap. A spectrometer counts from the Fermi level, whose place in a gap depends on the sample, so a measurement would shift all of one insulator's lines together, and their spacings are the safer test. Spin–orbit partners, multiplets and satellites aren't calculated.

Ordering of polymorph S3: S3, Cm, 40 atoms, standing for orderings with 100% of the polymorph's weight at 300 K. Taken as metals: Ba3Ta4Ga13, BaGa4, Ta3Ga2, BaGa2.

For reference, BaGa4, Ta3Ga2 and BaGa2 are relaxed in the same way and put through the same calculation. They made up the lowest mixture of competing phases at 0 K in the learned potential of the structure search. DFT may favour another mixture, so a sample that split could hold other phases, with other spectra.

### Ba3Ta4Ga13, polymorph S3

Within 0.02 Å its space group is Cm, and its cell of 40 atoms has these vectors in Å, which fix x, y and z: a₁ = (0.0000, 4.4315, 0.0000); a₂ = (-0.5237, 0.0000, 8.1062); a₃ = (23.8930, -2.2157, 0.0000). Each atom's number in VASP's tables for this cell (a supercell has its own), its site and its fractional coordinates are:

```
  1 Ga1   0.18131 0.33045 0.36262
  2 Ga2   0.93051 0.08141 0.86102
  3 Ga3   0.03237 0.44222 0.06474
  4 Ga4   0.13058 0.48611 0.26116
  5 Ga5   0.81282 0.53758 0.62564
  6 Ga6   0.34344 0.53617 0.68687
  7 Ga7   0.81629 0.87486 0.63257
  8 Ga8   0.64650 0.31562 0.29300
  9 Ga9   0.54383 0.62674 0.08766
 10 Ga10  0.75384 0.32944 0.50768
 11 Ga11  0.13057 0.13849 0.26114
 12 Ga12  0.93165 0.40033 0.86330
 13 Ga13  0.34907 0.87750 0.69814
 14 Ga14  0.17961 0.67400 0.35922
 15 Ga15  0.39584 0.06363 0.79168
 16 Ga16  0.69964 0.52966 0.39928
 17 Ga17  0.07828 0.94527 0.15656
 18 Ga18  0.44085 0.58438 0.88169
 19 Ga19  0.54096 0.93957 0.08191
 20 Ga20  0.18142 0.99055 0.36284
 21 Ga21  0.29690 0.08302 0.59381
 22 Ga22  0.39578 0.38917 0.79157
 23 Ga23  0.07994 0.62498 0.15989
 24 Ga24  0.24303 0.82874 0.48607
 25 Ga25  0.44200 0.90521 0.88401
 26 Ga26  0.03432 0.11639 0.06865
 27 Ba1   0.58110 0.29597 0.16221
 28 Ba2   0.98981 0.76129 0.97961
 29 Ba3   0.85040 0.21723 0.70079
 30 Ba4   0.48434 0.26151 0.96867
 31 Ba5   0.62957 0.81425 0.25914
 32 Ba6   0.88958 0.72193 0.77917
 33 Ta1   0.28676 0.39828 0.57351
 34 Ta2   0.76386 0.01106 0.52772
 35 Ta3   0.70961 0.85498 0.41921
 36 Ta4   0.76183 0.65675 0.52366
 37 Ta5   0.29526 0.73734 0.59052
 38 Ta6   0.70091 0.19396 0.40182
 39 Ta7   0.23259 0.50452 0.46519
 40 Ta8   0.23465 0.14429 0.46930
```

| Site | Atoms in the cell | Neighbours (within 1.2 times either atom's nearest, as they are or scaled by covalent radii, with no atom but hydrogen between; a cation among anions lists only those) |
| --- | --- | --- |
| Ga1 | 1 | 4 Ta at 2.67–3.05 Å; 8 Ga at 2.76–2.85 Å |
| Ga2 | 1 | 5 Ga at 2.59–2.76 Å; 5 Ba at 3.41–4.05 Å |
| Ga3 | 1 | 4 Ga at 2.63–2.71 Å; 5 Ba at 3.40–3.48 Å |
| Ga4 | 1 | 6 Ga at 2.71–2.82 Å; 4 Ba at 3.47–3.52 Å |
| Ga5 | 1 | 3 Ga at 2.66–2.73 Å; 5 Ta at 2.68–2.90 Å; 1 Ga at 3.19 Å; 1 Ba at 3.26 Å; 1 Ba at 3.87 Å |
| Ga6 | 1 | 4 Ga at 2.66–2.84 Å; 2 Ta at 2.86–2.91 Å; 4 Ba at 3.41–3.44 Å |
| Ga7 | 1 | 4 Ta at 2.65–3.05 Å; 5 Ga at 2.71–2.97 Å; 1 Ba at 3.13 Å; 1 Ba at 3.79 Å |
| Ga8 | 1 | 7 Ga at 2.72–2.98 Å; 1 Ta at 2.84 Å; 1 Ba at 3.12 Å; 1 Ba at 4.10 Å |
| Ga9 | 1 | 5 Ga at 2.55–2.81 Å; 3 Ba at 3.32–3.62 Å; 1 Ba at 3.97 Å |
| Ga10 | 1 | 9 Ta at 2.66–2.85 Å; 2 Ga at 3.15–3.19 Å |
| Ga11 | 1 | 6 Ga at 2.72–2.86 Å; 4 Ba at 3.44–3.54 Å |
| Ga12 | 1 | 5 Ga at 2.59–2.80 Å; 5 Ba at 3.40–4.07 Å |
| Ga13 | 1 | 5 Ga at 2.62–3.09 Å; 1 Ta at 2.74 Å; 4 Ba at 3.25–3.54 Å |
| Ga14 | 1 | 5 Ga at 2.57–2.80 Å; 3 Ta at 2.96–2.98 Å; 2 Ba at 3.50 Å |
| Ga15 | 1 | 5 Ga at 2.62–2.76 Å; 4 Ba at 3.40–3.55 Å |
| Ga16 | 1 | 5 Ta at 2.65–3.08 Å; 6 Ga at 2.71–3.15 Å |
| Ga17 | 1 | 5 Ga at 2.59–2.86 Å; 4 Ba at 3.52–3.60 Å |
| Ga18 | 1 | 4 Ga at 2.59–2.69 Å; 5 Ba at 3.45–3.54 Å |
| Ga19 | 1 | 5 Ga at 2.55–2.84 Å; 4 Ba at 3.37–3.88 Å |
| Ga20 | 1 | 3 Ga at 2.57–2.78 Å; 5 Ta at 2.76–2.88 Å; 2 Ba at 3.56 Å |
| Ga21 | 1 | 5 Ta at 2.64–3.05 Å; 3 Ga at 2.97–3.09 Å; 2 Ba at 3.50 Å |
| Ga22 | 1 | 5 Ga at 2.59–2.84 Å; 4 Ba at 3.34–3.52 Å |
| Ga23 | 1 | 5 Ga at 2.61–2.81 Å; 4 Ba at 3.47–3.53 Å |
| Ga24 | 1 | 9 Ta at 2.62–2.81 Å |
| Ga25 | 1 | 4 Ga at 2.60–2.71 Å; 5 Ba at 3.42–3.59 Å |
| Ga26 | 1 | 4 Ga at 2.59–2.67 Å; 5 Ba at 3.41–3.52 Å |
| Ba1 | 1 | 15 Ga at 3.12–3.60 Å; 5 Ba at 4.43–4.67 Å |
| Ba2 | 1 | 12 Ga at 3.40–3.97 Å; 7 Ba at 4.43–4.78 Å |
| Ba3 | 1 | 12 Ga at 3.13–3.54 Å; 2 Ga at 4.05–4.07 Å; 2 Ta at 4.11 Å; 4 Ba at 4.40–4.55 Å |
| Ba4 | 1 | 12 Ga at 3.42–3.97 Å; 7 Ba at 4.43–4.65 Å |
| Ba5 | 1 | 12 Ga at 3.44–3.56 Å; 1 Ta at 3.82 Å; 1 Ga at 4.10 Å; 4 Ba at 4.43–4.67 Å; 1 Ta at 4.45 Å |
| Ba6 | 1 | 16 Ga at 3.25–3.87 Å; 5 Ba at 4.40–4.78 Å |
| Ta1 | 1 | 6 Ga at 2.64–2.86 Å; 5 Ta at 2.76–3.33 Å; 2 Ba at 4.11 Å |
| Ta2 | 1 | 6 Ga at 2.66–2.81 Å; 4 Ta at 2.81–2.87 Å |
| Ta3 | 1 | 7 Ga at 2.65–2.98 Å; 3 Ta at 2.81–3.06 Å; 1 Ba at 3.82 Å |
| Ta4 | 1 | 6 Ga at 2.66–3.08 Å; 8 Ta at 2.78–3.33 Å |
| Ta5 | 1 | 8 Ga at 2.65–2.91 Å; 3 Ta at 2.76–2.78 Å |
| Ta6 | 1 | 7 Ga at 2.67–2.88 Å; 3 Ta at 2.78–2.81 Å; 1 Ba at 4.45 Å |
| Ta7 | 1 | 7 Ga at 2.65–2.96 Å; 4 Ta at 2.78–2.93 Å |
| Ta8 | 1 | 6 Ga at 2.62–3.05 Å; 6 Ta at 2.78–3.13 Å |

The ground state in r²SCAN, on a 8×4×2 mesh, where the Fermi level is at 6.3773 eV. Its core levels, by atom, are:

```
       N       E                     dE             d eps       ncg     rms          rms(c)
DAV:  65    -0.886530783515E+03    0.67724E-05   -0.16198E-05 12808   0.277E-02
   1 F= -.88653078E+03 E0= -.88648986E+03  d E =-.818463E-01

the core state eigenenergies are
   1-  1s -10285.0216  2s  -1273.5838  2p  -1111.3794  3s   -146.6410  3p    -96.5840
   2-  1s -10284.7906  2s  -1273.3184  2p  -1111.1190  3s   -146.3089  3p    -96.2490
   3-  1s -10284.6866  2s  -1273.2384  2p  -1111.0379  3s   -146.1948  3p    -96.1345
   4-  1s -10284.8814  2s  -1273.4155  2p  -1111.2156  3s   -146.4059  3p    -96.3462
   5-  1s -10284.7872  2s  -1273.3668  2p  -1111.1627  3s   -146.3541  3p    -96.2938
   6-  1s -10284.8468  2s  -1273.3919  2p  -1111.1910  3s   -146.3764  3p    -96.3161
   7-  1s -10284.9054  2s  -1273.4828  2p  -1111.2788  3s   -146.4773  3p    -96.4180
   8-  1s -10284.7802  2s  -1273.3297  2p  -1111.1283  3s   -146.3249  3p    -96.2660
   9-  1s -10284.8296  2s  -1273.3577  2p  -1111.1583  3s   -146.3489  3p    -96.2893
  10-  1s -10284.4083  2s  -1273.0177  2p  -1110.8105  3s   -146.0143  3p    -95.9544
  11-  1s -10284.9581  2s  -1273.4904  2p  -1111.2908  3s   -146.4880  3p    -96.4300
  12-  1s -10284.7928  2s  -1273.3223  2p  -1111.1227  3s   -146.3124  3p    -96.2526
  13-  1s -10284.9590  2s  -1273.5185  2p  -1111.3169  3s   -146.4882  3p    -96.4281
  14-  1s -10284.8968  2s  -1273.4350  2p  -1111.2338  3s   -146.4493  3p    -96.3897
  15-  1s -10284.8843  2s  -1273.4235  2p  -1111.2232  3s   -146.4090  3p    -96.3491
  16-  1s -10284.8655  2s  -1273.4338  2p  -1111.2294  3s   -146.4723  3p    -96.4146
  17-  1s -10284.9125  2s  -1273.4442  2p  -1111.2447  3s   -146.4339  3p    -96.3751
  18-  1s -10284.6397  2s  -1273.1930  2p  -1110.9922  3s   -146.1539  3p    -96.0934
  19-  1s -10284.8259  2s  -1273.3602  2p  -1111.1605  3s   -146.3424  3p    -96.2825
  20-  1s -10284.6557  2s  -1273.2142  2p  -1111.0115  3s   -146.2147  3p    -96.1542
  21-  1s -10284.4795  2s  -1273.0505  2p  -1110.8474  3s   -146.0375  3p    -95.9783
  22-  1s -10284.8951  2s  -1273.4320  2p  -1111.2321  3s   -146.4152  3p    -96.3559
  23-  1s -10284.8874  2s  -1273.4222  2p  -1111.2223  3s   -146.4103  3p    -96.3507
  24-  1s -10284.4458  2s  -1273.0725  2p  -1110.8641  3s   -146.0616  3p    -96.0017
  25-  1s -10284.6424  2s  -1273.1923  2p  -1110.9917  3s   -146.1560  3p    -96.0958
  26-  1s -10284.7572  2s  -1273.3107  2p  -1111.1099  3s   -146.2704  3p    -96.2100
  27-  1s -37374.0196  2s  -5926.4209  2p  -5319.8725  3s  -1253.6932  3p  -1058.0757
       3d   -774.3402  4s   -241.8463  4p   -178.1406  4d    -85.1165
  28-  1s -37374.5790  2s  -5926.9777  2p  -5320.4304  3s  -1254.2312  3p  -1058.6138
       3d   -774.8807  4s   -242.3503  4p   -178.6416  4d    -85.6113
  29-  1s -37374.0915  2s  -5926.4915  2p  -5319.9434  3s  -1253.7602  3p  -1058.1428
       3d   -774.4077  4s   -241.9077  4p   -178.2017  4d    -85.1765
  30-  1s -37374.6589  2s  -5927.0578  2p  -5320.5106  3s  -1254.3103  3p  -1058.6930
       3d   -774.9600  4s   -242.4276  4p   -178.7187  4d    -85.6880
  31-  1s -37374.5948  2s  -5926.9905  2p  -5320.4435  3s  -1254.2423  3p  -1058.6249
       3d   -774.8919  4s   -242.3606  4p   -178.6518  4d    -85.6212
  32-  1s -37374.2158  2s  -5926.6141  2p  -5320.0662  3s  -1253.8792  3p  -1058.2617
       3d   -774.5270  4s   -242.0207  4p   -178.3140  4d    -85.2876
  33-  1s -67522.9275  2s -11631.3259  2p -10199.9181  3s  -2673.9490  3p  -2246.8097
       3d  -1749.6843  4s   -547.1528  4p   -406.1479  4d   -225.1767  4f    -24.0732
  34-  1s -67522.6916  2s -11631.0957  2p -10199.6874  3s  -2673.7264  3p  -2246.5871
       3d  -1749.4608  4s   -546.9432  4p   -405.9397  4d   -224.9703  4f    -23.8729
  35-  1s -67523.1046  2s -11631.5024  2p -10200.0950  3s  -2674.1199  3p  -2246.9806
       3d  -1749.8561  4s   -547.3138  4p   -406.3079  4d   -225.3357  4f    -24.2271
  36-  1s -67522.3065  2s -11630.7258  2p -10199.3161  3s  -2673.3744  3p  -2246.2352
       3d  -1749.1068  4s   -546.6235  4p   -405.6235  4d   -224.6587  4f    -23.5755
  37-  1s -67522.6163  2s -11631.0220  2p -10199.6130  3s  -2673.6663  3p  -2246.5271
       3d  -1749.3986  4s   -546.9095  4p   -405.9086  4d   -224.9421  4f    -23.8578
  38-  1s -67522.5648  2s -11630.9651  2p -10199.5566  3s  -2673.6013  3p  -2246.4620
       3d  -1749.3346  4s   -546.8278  4p   -405.8251  4d   -224.8564  4f    -23.7648
  39-  1s -67522.6582  2s -11631.0585  2p -10199.6503  3s  -2673.6910  3p  -2246.5518
       3d  -1749.4249  4s   -546.9125  4p   -405.9093  4d   -224.9402  4f    -23.8457
  40-  1s -67522.4198  2s -11630.8364  2p -10199.4272  3s  -2673.4794  3p  -2246.3402
       3d  -1749.2126  4s   -546.7185  4p   -405.7175  4d   -224.7514  4f    -23.6631
```

The ground state in LAK, on a 8×4×2 mesh, where the Fermi level is at 6.6675 eV. Its core levels, by atom, are:

```
       N       E                     dE             d eps       ncg     rms          rms(c)
DAV:  53     0.912640609848E+03   -0.36138E-05   -0.31175E-05 16336   0.346E-02
   1 F= 0.91264061E+03 E0= 0.91268024E+03  d E =-.792696E-01

the core state eigenenergies are
   1-  1s -10296.8732  2s  -1279.0994  2p  -1117.6288  3s   -149.2346  3p    -98.8314
   2-  1s -10296.7542  2s  -1278.9442  2p  -1117.4815  3s   -148.9265  3p    -98.5190
   3-  1s -10296.6447  2s  -1278.8596  2p  -1117.3964  3s   -148.8170  3p    -98.4108
   4-  1s -10296.8268  2s  -1279.0235  2p  -1117.5601  3s   -149.0157  3p    -98.6090
   5-  1s -10296.6613  2s  -1278.9039  2p  -1117.4352  3s   -148.9528  3p    -98.5465
   6-  1s -10296.7812  2s  -1278.9892  2p  -1117.5246  3s   -148.9918  3p    -98.5849
   7-  1s -10296.7983  2s  -1279.0392  2p  -1117.5704  3s   -149.0962  3p    -98.6910
   8-  1s -10296.6980  2s  -1278.9108  2p  -1117.4450  3s   -148.9418  3p    -98.5368
   9-  1s -10296.7909  2s  -1278.9815  2p  -1117.5189  3s   -148.9628  3p    -98.5557
  10-  1s -10296.2142  2s  -1278.4865  2p  -1117.0143  3s   -148.5740  3p    -98.1682
  11-  1s -10296.9443  2s  -1279.1380  2p  -1117.6751  3s   -149.1292  3p    -98.7247
  12-  1s -10296.7588  2s  -1278.9500  2p  -1117.4874  3s   -148.9308  3p    -98.5234
  13-  1s -10296.9063  2s  -1279.1284  2p  -1117.6635  3s   -149.1174  3p    -98.7111
  14-  1s -10296.7978  2s  -1279.0013  2p  -1117.5351  3s   -149.0543  3p    -98.6479
  15-  1s -10296.8325  2s  -1279.0345  2p  -1117.5708  3s   -149.0249  3p    -98.6180
  16-  1s -10296.7394  2s  -1278.9717  2p  -1117.5019  3s   -149.0736  3p    -98.6696
  17-  1s -10296.9002  2s  -1279.0934  2p  -1117.6311  3s   -149.0655  3p    -98.6594
  18-  1s -10296.6038  2s  -1278.8194  2p  -1117.3559  3s   -148.7802  3p    -98.3733
  19-  1s -10296.7831  2s  -1278.9801  2p  -1117.5172  3s   -148.9574  3p    -98.5501
  20-  1s -10296.5465  2s  -1278.7680  2p  -1117.3008  3s   -148.8142  3p    -98.4069
  21-  1s -10296.4027  2s  -1278.6351  2p  -1117.1682  3s   -148.6601  3p    -98.2552
  22-  1s -10296.8538  2s  -1279.0528  2p  -1117.5898  3s   -149.0332  3p    -98.6269
  23-  1s -10296.8548  2s  -1279.0518  2p  -1117.5889  3s   -149.0310  3p    -98.6240
  24-  1s -10296.2497  2s  -1278.5383  2p  -1117.0651  3s   -148.6241  3p    -98.2185
  25-  1s -10296.6105  2s  -1278.8224  2p  -1117.3592  3s   -148.7821  3p    -98.3756
  26-  1s -10296.7226  2s  -1278.9396  2p  -1117.4760  3s   -148.9032  3p    -98.4966
  27-  1s -37399.9170  2s  -5941.1999  2p  -5335.8573  3s  -1259.4692  3p  -1064.0810
       3d   -781.2565  4s   -244.8537  4p   -181.0387  4d    -87.5470
  28-  1s -37400.5465  2s  -5941.8224  2p  -5336.4816  3s  -1260.0679  3p  -1064.6799
       3d   -781.8582  4s   -245.4112  4p   -181.5931  4d    -88.0957
  29-  1s -37399.9943  2s  -5941.2754  2p  -5335.9332  3s  -1259.5403  3p  -1064.1522
       3d   -781.3282  4s   -244.9181  4p   -181.1027  4d    -87.6100
  30-  1s -37400.6301  2s  -5941.9056  2p  -5336.5649  3s  -1260.1496  3p  -1064.7616
       3d   -781.9401  4s   -245.4901  4p   -181.6718  4d    -88.1739
  31-  1s -37400.5387  2s  -5941.8128  2p  -5336.4721  3s  -1260.0577  3p  -1064.6697
       3d   -781.8480  4s   -245.4015  4p   -181.5833  4d    -88.0858
  32-  1s -37400.1164  2s  -5941.3956  2p  -5336.0537  3s  -1259.6571  3p  -1064.2690
       3d   -781.4453  4s   -245.0290  4p   -181.2130  4d    -87.7192
  33-  1s -67555.3450  2s -11651.0759  2p -10221.4810  3s  -2682.4813  3p  -2255.8046
       3d  -1759.9593  4s   -551.2265  4p   -410.1913  4d   -229.1676  4f    -27.0594
  34-  1s -67555.0794  2s -11650.8172  2p -10221.2216  3s  -2682.2319  3p  -2255.5552
       3d  -1759.7087  4s   -550.9926  4p   -409.9592  4d   -228.9379  4f    -26.8394
  35-  1s -67555.5233  2s -11651.2541  2p -10221.6595  3s  -2682.6552  3p  -2255.9784
       3d  -1760.1338  4s   -551.3924  4p   -410.3564  4d   -229.3319  4f    -27.2191
  36-  1s -67554.6355  2s -11650.3907  2p -10220.7937  3s  -2681.8257  3p  -2255.1491
       3d  -1759.3003  4s   -550.6220  4p   -409.5926  4d   -228.5768  4f    -26.4971
  37-  1s -67555.0121  2s -11650.7512  2p -10221.1550  3s  -2682.1790  3p  -2255.5024
       3d  -1759.6538  4s   -550.9646  4p   -409.9338  4d   -228.9156  4f    -26.8317
  38-  1s -67554.9538  2s -11650.6866  2p -10221.0909  3s  -2682.1059  3p  -2255.4292
       3d  -1759.5818  4s   -550.8746  4p   -409.8418  4d   -228.8211  4f    -26.7289
  39-  1s -67555.0434  2s -11650.7774  2p -10221.1818  3s  -2682.1940  3p  -2255.5174
       3d  -1759.6704  4s   -550.9595  4p   -409.9264  4d   -228.9055  4f    -26.8110
  40-  1s -67554.7452  2s -11650.4980  2p -10220.9012  3s  -2681.9277  3p  -2255.2511
       3d  -1759.4030  4s   -550.7145  4p   -409.6842  4d   -228.6673  4f    -26.5828
```

A level's depth is the Fermi level less its own energy:

| Site | Shell | Depth in r²SCAN (eV) | Depth in LAK (eV) |
| --- | --- | --- | --- |
| Ga1 | 2p | 1117.757 | 1124.296 |
| Ga2 | 2p | 1117.496 | 1124.149 |
| Ga3 | 2p | 1117.415 | 1124.064 |
| Ga4 | 2p | 1117.593 | 1124.228 |
| Ga5 | 2p | 1117.540 | 1124.103 |
| Ga6 | 2p | 1117.568 | 1124.192 |
| Ga7 | 2p | 1117.656 | 1124.238 |
| Ga8 | 2p | 1117.506 | 1124.112 |
| Ga9 | 2p | 1117.536 | 1124.186 |
| Ga10 | 2p | 1117.188 | 1123.682 |
| Ga11 | 2p | 1117.668 | 1124.343 |
| Ga12 | 2p | 1117.500 | 1124.155 |
| Ga13 | 2p | 1117.694 | 1124.331 |
| Ga14 | 2p | 1117.611 | 1124.203 |
| Ga15 | 2p | 1117.600 | 1124.238 |
| Ga16 | 2p | 1117.607 | 1124.169 |
| Ga17 | 2p | 1117.622 | 1124.299 |
| Ga18 | 2p | 1117.369 | 1124.023 |
| Ga19 | 2p | 1117.538 | 1124.185 |
| Ga20 | 2p | 1117.389 | 1123.968 |
| Ga21 | 2p | 1117.225 | 1123.836 |
| Ga22 | 2p | 1117.609 | 1124.257 |
| Ga23 | 2p | 1117.600 | 1124.256 |
| Ga24 | 2p | 1117.241 | 1123.733 |
| Ga25 | 2p | 1117.369 | 1124.027 |
| Ga26 | 2p | 1117.487 | 1124.143 |
| Ba1 | 3d | 780.717 | 787.924 |
| Ba2 | 3d | 781.258 | 788.526 |
| Ba3 | 3d | 780.785 | 787.996 |
| Ba4 | 3d | 781.337 | 788.608 |
| Ba5 | 3d | 781.269 | 788.515 |
| Ba6 | 3d | 780.904 | 788.113 |
| Ta1 | 4f | 30.450 | 33.727 |
| Ta2 | 4f | 30.250 | 33.507 |
| Ta3 | 4f | 30.604 | 33.887 |
| Ta4 | 4f | 29.953 | 33.165 |
| Ta5 | 4f | 30.235 | 33.499 |
| Ta6 | 4f | 30.142 | 33.396 |
| Ta7 | 4f | 30.223 | 33.478 |
| Ta8 | 4f | 30.040 | 33.250 |

Its holes are made in a supercell of 80 atoms, in which a hole's images lie at least 8.9 Å away. It has no gap, so the electron stays in the cell, at the Fermi level.

A hole in Ga5's 2p shell, on a 4×4×2 mesh. The settings with the hole are below, and then the last cycles without it and with it.

```
ENCUT = 450
LREAL = Auto
NBANDS = 267
ISMEAR = 0
SIGMA = 0.1
NELECT = 463.0
METAGGA = R2SCAN
ICORELEVEL = 2
CLNT = 1
CLN = 2
CLL = 1
CLZ = 1

       N       E                     dE             d eps       ncg     rms          rms(c)
DAV:  10    -0.171503407466E+04    0.88201E-04   -0.21324E-03 13128   0.115E-01    0.762E-02
DAV:  11    -0.171503407755E+04   -0.28840E-05   -0.67731E-04 11592   0.703E-02
   1 F= -.17150341E+04 E0= -.17149573E+04  d E =-.153634E+00
the core state eigenenergies are
   1-  1s -10287.8441  2s  -1276.4240  2p  -1114.2199  3s   -149.4085  3p    -99.3481

       N       E                     dE             d eps       ncg     rms          rms(c)
DAV:  10    -0.207112247879E+04   -0.84250E-04   -0.22584E-03 13944   0.925E-02    0.798E-02
DAV:  11    -0.207112255392E+04   -0.75133E-04   -0.62872E-04 10612   0.447E-02
   1 F= -.20711226E+04 E0= -.20710451E+04  d E =-.154902E+00
```

VASP's list of core levels for the supercell without the hole has it at -1114.2199 eV, and that run has its Fermi level at 3.3283 eV. So the hole adds (-2071.045) − (-1714.957) + (-1114.220) − (3.328) = -1473.636 eV to the level's depth.

A hole in Ga10's 2p shell, on a 4×4×2 mesh. The settings with the hole are below, and then the last cycles without it and with it.

```
ENCUT = 450
LREAL = Auto
NBANDS = 267
ISMEAR = 0
SIGMA = 0.1
NELECT = 463.0
METAGGA = R2SCAN
ICORELEVEL = 2
CLNT = 1
CLN = 2
CLL = 1
CLZ = 1

       N       E                     dE             d eps       ncg     rms          rms(c)
DAV:  10    -0.171502250349E+04    0.98326E-04   -0.19504E-03 13288   0.113E-01    0.824E-02
DAV:  11    -0.171502251197E+04   -0.84873E-05   -0.52490E-04 10904   0.599E-02
   1 F= -.17150225E+04 E0= -.17149456E+04  d E =-.153794E+00
the core state eigenenergies are
   1-  1s -10287.4675  2s  -1276.0765  2p  -1113.8695  3s   -149.0685  3p    -99.0084

       N       E                     dE             d eps       ncg     rms          rms(c)
DAV:  10    -0.207143721308E+04   -0.22143E-04   -0.30124E-03 14672   0.117E-01    0.766E-02
DAV:  11    -0.207143721508E+04   -0.20035E-05   -0.45676E-04 10752   0.517E-02
   1 F= -.20714372E+04 E0= -.20713585E+04  d E =-.157346E+00
```

VASP's list of core levels for the supercell without the hole has it at -1113.8695 eV, and that run has its Fermi level at 3.3283 eV. So the hole adds (-2071.359) − (-1714.946) + (-1113.870) − (3.328) = -1473.611 eV to the level's depth.

A hole in Ga11's 2p shell, on a 4×4×2 mesh. The settings with the hole are below, and then the last cycles without it and with it.

```
ENCUT = 450
LREAL = Auto
NBANDS = 267
ISMEAR = 0
SIGMA = 0.1
NELECT = 463.0
METAGGA = R2SCAN
ICORELEVEL = 2
CLNT = 1
CLN = 2
CLL = 1
CLZ = 1

       N       E                     dE             d eps       ncg     rms          rms(c)
DAV:  10    -0.171504224929E+04    0.28083E-04   -0.23268E-03 13880   0.116E-01    0.759E-02
DAV:  11    -0.171504223682E+04    0.12473E-04   -0.55795E-04 10944   0.633E-02
   1 F= -.17150422E+04 E0= -.17149653E+04  d E =-.153801E+00
the core state eigenenergies are
   1-  1s -10288.0146  2s  -1276.5475  2p  -1114.3479  3s   -149.5406  3p    -99.4826

       N       E                     dE             d eps       ncg     rms          rms(c)
DAV:  10    -0.207101965346E+04   -0.25252E-03   -0.26349E-03 13264   0.112E-01    0.636E-02
DAV:  11    -0.207101972205E+04   -0.68595E-04   -0.37343E-04 10584   0.395E-02
   1 F= -.20710197E+04 E0= -.20709419E+04  d E =-.155611E+00
```

VASP's list of core levels for the supercell without the hole has it at -1114.3479 eV, and that run has its Fermi level at 3.3285 eV. So the hole adds (-2070.942) − (-1714.965) + (-1114.348) − (3.329) = -1473.653 eV to the level's depth.

A hole in Ba2's 3d shell, on a 4×4×2 mesh. The settings with the hole are below, and then the last cycles without it and with it.

```
ENCUT = 450
LREAL = Auto
NBANDS = 262
ISMEAR = 0
SIGMA = 0.1
METAGGA = R2SCAN
ICORELEVEL = 2
CLNT = 2
CLN = 3
CLL = 2
CLZ = 1
NELECT = 453.0

       N       E                     dE             d eps       ncg     rms          rms(c)
DAV:  12    -0.171638572585E+04    0.19702E-03   -0.10128E-03 12992   0.719E-02    0.808E-02
DAV:  13    -0.171638568772E+04    0.38132E-04   -0.18115E-04  7832   0.413E-02
   1 F= -.17163857E+04 E0= -.17163088E+04  d E =-.153812E+00
the core state eigenenergies are
  53-  1s -37377.6047  2s  -5930.0028  2p  -5323.4556  3s  -1257.2558  3p  -1061.6384
       3d   -777.9054  4s   -245.3740  4p   -181.6652  4d    -88.6345

       N       E                     dE             d eps       ncg     rms          rms(c)
DAV:  76    -0.174416532833E+04    0.13783E-03   -0.23711E-04  6800   0.329E-02    0.643E-02
DAV:  77    -0.174416536713E+04   -0.38798E-04   -0.22284E-04  7080   0.213E-02
   1 F= -.17441654E+04 E0= -.17440763E+04  d E =-.178063E+00
```

VASP's list of core levels for the supercell without the hole has it at -777.9054 eV, and that run has its Fermi level at 3.3610 eV. So the hole adds (-1744.076) − (-1716.309) + (-777.905) − (3.361) = -809.034 eV to the level's depth.

The hole in Ba3 gave nothing, since the electrons didn't settle.

A hole in Ta4's 4f shell, on a 4×4×2 mesh. The settings with the hole are below, and then the last cycles without it and with it.

```
ENCUT = 450
LREAL = Auto
NBANDS = 263
ISMEAR = 0
SIGMA = 0.1
NELECT = 455.0
METAGGA = R2SCAN
ICORELEVEL = 2
CLNT = 3
CLN = 4
CLL = 3
CLZ = 1

       N       E                     dE             d eps       ncg     rms          rms(c)
DAV:  57    -0.171749888847E+04    0.60429E-05   -0.12829E-03 12256   0.842E-02    0.329E-01
DAV:  58    -0.171749892672E+04   -0.38249E-04   -0.31017E-04 10072   0.341E-02
   1 F= -.17174989E+04 E0= -.17174222E+04  d E =-.153471E+00
the core state eigenenergies are
  65-  1s -67525.3427  2s -11633.7559  2p -10202.3468  3s  -2676.3992  3p  -2249.2600
       3d  -1752.1322  4s   -549.6396  4p   -408.6387  4d   -227.6725  4f    -26.5853

       N       E                     dE             d eps       ncg     rms          rms(c)
DAV:  17    -0.191190515723E+04    0.27026E-04   -0.89362E-04 12520   0.583E-02    0.825E-02
DAV:  18    -0.191190517585E+04   -0.18614E-04   -0.79098E-04 14056   0.634E-02
   1 F= -.19119052E+04 E0= -.19118268E+04  d E =-.156674E+00
```

VASP's list of core levels for the supercell without the hole has it at -26.5853 eV, and that run has its Fermi level at 3.3527 eV. So the hole adds (-1911.827) − (-1717.422) + (-26.585) − (3.353) = -224.343 eV to the level's depth.

A hole in Ta5's 4f shell, on a 4×4×2 mesh. The settings with the hole are below, and then the last cycles without it and with it.

```
ENCUT = 450
LREAL = Auto
NBANDS = 263
ISMEAR = 0
SIGMA = 0.1
NELECT = 455.0
METAGGA = R2SCAN
ICORELEVEL = 2
CLNT = 3
CLN = 4
CLL = 3
CLZ = 1

       N       E                     dE             d eps       ncg     rms          rms(c)
DAV:  21    -0.171749724062E+04    0.56953E-04   -0.18423E-03 12624   0.801E-02    0.205E-01
DAV:  22    -0.171749722922E+04    0.11401E-04   -0.40323E-04 10888   0.469E-02
   1 F= -.17174972E+04 E0= -.17174201E+04  d E =-.154285E+00
the core state eigenenergies are
  65-  1s -67525.6842  2s -11634.0822  2p -10202.6739  3s  -2676.7176  3p  -2249.5784
       3d  -1752.4508  4s   -549.9457  4p   -408.9432  4d   -227.9747  4f    -26.8836

       N       E                     dE             d eps       ncg     rms          rms(c)
DAV:  26    -0.191179153070E+04    0.12936E-03   -0.91549E-04 11320   0.496E-02    0.614E-01
DAV:  27    -0.191179149950E+04    0.31193E-04   -0.31705E-04  9632   0.391E-02
   1 F= -.19117915E+04 E0= -.19117148E+04  d E =-.153373E+00
```

VASP's list of core levels for the supercell without the hole has it at -26.8836 eV, and that run has its Fermi level at 3.3528 eV. So the hole adds (-1911.715) − (-1717.420) + (-26.884) − (3.353) = -224.531 eV to the level's depth.

A site of Ba has no hole and is too unlike any that has, so Ba's line isn't given.

| Site | Depth (eV) | Hole taken from | What it adds (eV) | Sum (eV) |
| --- | --- | --- | --- | --- |
| Ga1 | 1117.757 | Ga5 | -1473.636 | -355.879 |
| Ga2 | 1117.496 | Ga11 | -1473.653 | -356.157 |
| Ga3 | 1117.415 | Ga11 | -1473.653 | -356.238 |
| Ga4 | 1117.593 | Ga11 | -1473.653 | -356.060 |
| Ga5 | 1117.540 | Ga5 | -1473.636 | -356.096 |
| Ga6 | 1117.568 | Ga11 | -1473.653 | -356.085 |
| Ga7 | 1117.656 | Ga5 | -1473.636 | -355.980 |
| Ga8 | 1117.506 | Ga11 | -1473.653 | -356.147 |
| Ga9 | 1117.536 | Ga11 | -1473.653 | -356.117 |
| Ga10 | 1117.188 | Ga10 | -1473.611 | -356.423 |
| Ga11 | 1117.668 | Ga11 | -1473.653 | -355.985 |
| Ga12 | 1117.500 | Ga11 | -1473.653 | -356.153 |
| Ga13 | 1117.694 | Ga11 | -1473.653 | -355.959 |
| Ga14 | 1117.611 | Ga5 | -1473.636 | -356.025 |
| Ga15 | 1117.600 | Ga11 | -1473.653 | -356.052 |
| Ga16 | 1117.607 | Ga5 | -1473.636 | -356.029 |
| Ga17 | 1117.622 | Ga11 | -1473.653 | -356.031 |
| Ga18 | 1117.369 | Ga11 | -1473.653 | -356.283 |
| Ga19 | 1117.538 | Ga11 | -1473.653 | -356.115 |
| Ga20 | 1117.389 | Ga5 | -1473.636 | -356.247 |
| Ga21 | 1117.225 | Ga5 | -1473.636 | -356.411 |
| Ga22 | 1117.609 | Ga11 | -1473.653 | -356.044 |
| Ga23 | 1117.600 | Ga11 | -1473.653 | -356.053 |
| Ga24 | 1117.241 | Ga10 | -1473.611 | -356.369 |
| Ga25 | 1117.369 | Ga11 | -1473.653 | -356.284 |
| Ga26 | 1117.487 | Ga11 | -1473.653 | -356.166 |
| Ta1 | 30.450 | Ta4 | -224.343 | -193.892 |
| Ta2 | 30.250 | Ta5 | -224.531 | -194.281 |
| Ta3 | 30.604 | Ta5 | -224.531 | -193.927 |
| Ta4 | 29.953 | Ta4 | -224.343 | -194.390 |
| Ta5 | 30.235 | Ta5 | -224.531 | -194.296 |
| Ta6 | 30.142 | Ta5 | -224.531 | -194.389 |
| Ta7 | 30.223 | Ta5 | -224.531 | -194.308 |
| Ta8 | 30.040 | Ta4 | -224.343 | -194.302 |

### BaGa4, a competing phase

Within 0.02 Å its space group is I4/mmm, and its cell of 5 atoms has these vectors in Å, which fix x, y and z: a₁ = (-4.5441, 0.0000, 0.0000); a₂ = (0.0000, 4.5441, 0.0000); a₃ = (2.2720, -2.2720, -5.3369). Each atom's number in VASP's tables for this cell (a supercell has its own), its site and its fractional coordinates are:

```
  1 Ga1   0.37821 0.37821 0.75641
  2 Ga2   0.75000 0.25000 0.50000
  3 Ga2   0.25000 0.75000 0.50000
  4 Ga1   0.62179 0.62179 0.24359
  5 Ba1   0.00000 0.00000 0.00000
```

| Site | Atoms in the cell | Neighbours (within 1.2 times either atom's nearest, as they are or scaled by covalent radii, with no atom but hydrogen between; a cation among anions lists only those) |
| --- | --- | --- |
| Ga1 | 2 | 5 Ga at 2.60–2.65 Å; 4 Ba at 3.47 Å; 1 Ba at 4.04 Å |
| Ga2 | 2 | 4 Ga at 2.65 Å; 4 Ba at 3.50 Å |
| Ba1 | 1 | 16 Ga at 3.47–3.50 Å; 2 Ga at 4.04 Å; 4 Ba at 4.54 Å |

The ground state in r²SCAN, on a 8×8×6 mesh, where the Fermi level is at 5.7583 eV. Its core levels, by atom, are:

```
       N       E                     dE             d eps       ncg     rms          rms(c)
DAV:  13    -0.761613759922E+02    0.51121E-06   -0.29071E-07  5260   0.184E-02
   1 F= -.76161376E+02 E0= -.76156804E+02  d E =-.914442E-02

the core state eigenenergies are
   1-  1s -10285.4826  2s  -1274.0349  2p  -1111.8337  3s   -147.0050  3p    -96.9439
   2-  1s -10285.5568  2s  -1274.0956  2p  -1111.8952  3s   -147.0907  3p    -97.0320
   3-  1s -10285.5568  2s  -1274.0956  2p  -1111.8952  3s   -147.0907  3p    -97.0320
   4-  1s -10285.4826  2s  -1274.0349  2p  -1111.8337  3s   -147.0050  3p    -96.9439
   5-  1s -37375.0220  2s  -5927.4180  2p  -5320.8707  3s  -1254.6759  3p  -1059.0585
       3d   -775.3247  4s   -242.8072  4p   -179.0998  4d    -86.0718
```

The ground state in LAK, on a 8×8×6 mesh, where the Fermi level is at 6.0487 eV. Its core levels, by atom, are:

```
       N       E                     dE             d eps       ncg     rms          rms(c)
DAV:  11     0.871742196203E+02   -0.79870E-06   -0.21028E-06  5850   0.410E-02
   1 F= 0.87174220E+02 E0= 0.87178544E+02  d E =-.864807E-02

the core state eigenenergies are
   1-  1s -10297.4134  2s  -1279.6297  2p  -1118.1649  3s   -149.6227  3p    -99.2153
   2-  1s -10297.5338  2s  -1279.7332  2p  -1118.2695  3s   -149.7325  3p    -99.3269
   3-  1s -10297.5338  2s  -1279.7332  2p  -1118.2695  3s   -149.7325  3p    -99.3269
   4-  1s -10297.4134  2s  -1279.6297  2p  -1118.1649  3s   -149.6227  3p    -99.2153
   5-  1s -37400.9484  2s  -5942.2246  2p  -5336.8832  3s  -1260.4776  3p  -1065.0895
       3d   -782.2669  4s   -245.8374  4p   -182.0206  4d    -88.5255
```

A level's depth is the Fermi level less its own energy:

| Site | Shell | Depth in r²SCAN (eV) | Depth in LAK (eV) |
| --- | --- | --- | --- |
| Ga1 | 2p | 1117.592 | 1124.214 |
| Ga2 | 2p | 1117.654 | 1124.318 |
| Ba1 | 3d | 781.083 | 788.316 |

Its holes are made in a supercell of 25 atoms, in which a hole's images lie at least 9.0 Å away. It has no gap, so the electron stays in the cell, at the Fermi level.

A hole in Ga1's 2p shell, on a 4×5×4 mesh. The settings with the hole are below, and then the last cycles without it and with it.

```
ENCUT = 450
LREAL = Auto
NBANDS = 72
ISMEAR = 0
SIGMA = 0.1
NELECT = 121.0
METAGGA = R2SCAN
ICORELEVEL = 2
CLNT = 1
CLN = 2
CLL = 1
CLZ = 1

       N       E                     dE             d eps       ncg     rms          rms(c)
DAV:   6    -0.373200221931E+03    0.31254E-04   -0.61137E-04  7384   0.770E-02    0.886E-03
DAV:   7    -0.373200224772E+03   -0.28416E-05   -0.43517E-05  4328   0.263E-02
   1 F= -.37320022E+03 E0= -.37318219E+03  d E =-.360776E-01
the core state eigenenergies are
   1-  1s -10288.1601  2s  -1276.7126  2p  -1114.5116  3s   -149.6764  3p    -99.6153

       N       E                     dE             d eps       ncg     rms          rms(c)
DAV:  12    -0.729211668840E+03    0.84789E-04   -0.76611E-04  6192   0.137E-01    0.954E-03
DAV:  13    -0.729211683542E+03   -0.14702E-04   -0.13043E-04  5592   0.338E-02
   1 F= -.72921168E+03 E0= -.72919325E+03  d E =-.368641E-01
```

VASP's list of core levels for the supercell without the hole has it at -1114.5116 eV, and that run has its Fermi level at 3.1071 eV. So the hole adds (-729.193) − (-373.182) + (-1114.512) − (3.107) = -1473.630 eV to the level's depth.

A hole in Ga2's 2p shell, on a 4×5×4 mesh. The settings with the hole are below, and then the last cycles without it and with it.

```
ENCUT = 450
LREAL = Auto
NBANDS = 72
ISMEAR = 0
SIGMA = 0.1
NELECT = 121.0
METAGGA = R2SCAN
ICORELEVEL = 2
CLNT = 1
CLN = 2
CLL = 1
CLZ = 1

       N       E                     dE             d eps       ncg     rms          rms(c)
DAV:   6    -0.373186518731E+03    0.22010E-04   -0.54973E-04  7128   0.716E-02    0.975E-03
DAV:   7    -0.373186520074E+03   -0.13428E-05   -0.38852E-05  4032   0.263E-02
   1 F= -.37318652E+03 E0= -.37316848E+03  d E =-.360859E-01
the core state eigenenergies are
   1-  1s -10288.2049  2s  -1276.7455  2p  -1114.5454  3s   -149.7308  3p    -99.6720

       N       E                     dE             d eps       ncg     rms          rms(c)
DAV:  12    -0.729140802620E+03    0.80167E-04   -0.86610E-04  6448   0.132E-01    0.130E-02
DAV:  13    -0.729140807964E+03   -0.53440E-05   -0.10375E-04  5448   0.383E-02
   1 F= -.72914081E+03 E0= -.72912316E+03  d E =-.352917E-01
```

VASP's list of core levels for the supercell without the hole has it at -1114.5454 eV, and that run has its Fermi level at 3.1070 eV. So the hole adds (-729.123) − (-373.168) + (-1114.545) − (3.107) = -1473.607 eV to the level's depth.

A hole in Ba1's 3d shell, on a 4×5×4 mesh. The settings with the hole are below, and then the last cycles without it and with it.

```
ENCUT = 450
LREAL = Auto
NBANDS = 67
ISMEAR = 0
SIGMA = 0.1
METAGGA = R2SCAN
ICORELEVEL = 2
CLNT = 2
CLN = 3
CLL = 2
CLZ = 1
NELECT = 111.0

       N       E                     dE             d eps       ncg     rms          rms(c)
DAV:   7    -0.374565048860E+03   -0.29769E-04   -0.28625E-04  6773   0.697E-02    0.239E-02
DAV:   8    -0.374565045890E+03    0.29701E-05   -0.71454E-06  3620   0.214E-02
   1 F= -.37456505E+03 E0= -.37454702E+03  d E =-.360450E-01
the core state eigenenergies are
  21-  1s -37377.5808  2s  -5929.9764  2p  -5323.4291  3s  -1257.2346  3p  -1061.6172
       3d   -777.8833  4s   -245.3664  4p   -181.6590  4d    -88.6309

       N       E                     dE             d eps       ncg     rms          rms(c)
DAV:  94    -0.402555132740E+03    0.24880E-03   -0.50762E-05  4275   0.371E-02    0.194E-01
DAV:  95    -0.402555157192E+03   -0.24453E-04   -0.35926E-06  2928   0.969E-03
   1 F= -.40255516E+03 E0= -.40253439E+03  d E =-.415320E-01
```

VASP's list of core levels for the supercell without the hole has it at -777.8833 eV, and that run has its Fermi level at 3.2048 eV. So the hole adds (-402.534) − (-374.547) + (-777.883) − (3.205) = -809.075 eV to the level's depth.

| Site | Depth (eV) | Hole taken from | What it adds (eV) | Sum (eV) |
| --- | --- | --- | --- | --- |
| Ga1 | 1117.592 | Ga1 | -1473.630 | -356.038 |
| Ga2 | 1117.654 | Ga2 | -1473.607 | -355.954 |
| Ba1 | 781.083 | Ba1 | -809.075 | -27.992 |

### Ta3Ga2, a competing phase

Within 0.02 Å its space group is P4/mbm, and its cell of 10 atoms has these vectors in Å, which fix x, y and z: a₁ = (0.0000, 0.0000, 3.4754); a₂ = (6.8476, 0.0000, 0.0000); a₃ = (0.0000, 6.8476, 0.0000). Each atom's number in VASP's tables for this cell (a supercell has its own), its site and its fractional coordinates are:

```
  1 Ga1   0.00000 0.62568 0.12568
  2 Ga1   0.00000 0.87432 0.62568
  3 Ga1   0.00000 0.12568 0.37432
  4 Ga1   0.00000 0.37432 0.87432
  5 Ta1   0.50000 0.67558 0.82443
  6 Ta1   0.50000 0.82443 0.32442
  7 Ta1   0.50000 0.32442 0.17558
  8 Ta1   0.50000 0.17558 0.67558
  9 Ta2   0.00000 0.50000 0.50000
 10 Ta2   0.00000 0.00000 0.00000
```

| Site | Atoms in the cell | Neighbours (within 1.2 times either atom's nearest, as they are or scaled by covalent radii, with no atom but hydrogen between; a cation among anions lists only those) |
| --- | --- | --- |
| Ga1 | 4 | 1 Ga at 2.43 Å; 8 Ta at 2.59–2.72 Å |
| Ta1 | 4 | 6 Ga at 2.59–2.72 Å; 11 Ta at 3.07–3.57 Å |
| Ta2 | 2 | 4 Ga at 2.70 Å; 8 Ta at 3.07 Å; 2 Ta at 3.48 Å |

The ground state in r²SCAN, on a 10×5×5 mesh, where the Fermi level is at 9.7057 eV. Its core levels, by atom, are:

```
       N       E                     dE             d eps       ncg     rms          rms(c)
DAV:  10    -0.355908579462E+03   -0.18265E-05   -0.55643E-06  4754   0.953E-03
   1 F= -.35590858E+03 E0= -.35590091E+03  d E =-.153423E-01

the core state eigenenergies are
   1-  1s -10280.9567  2s  -1269.6254  2p  -1107.4137  3s   -142.6017  3p    -92.5423
   2-  1s -10280.9567  2s  -1269.6254  2p  -1107.4137  3s   -142.6017  3p    -92.5423
   3-  1s -10280.9567  2s  -1269.6254  2p  -1107.4137  3s   -142.6017  3p    -92.5423
   4-  1s -10280.9567  2s  -1269.6254  2p  -1107.4137  3s   -142.6017  3p    -92.5423
   5-  1s -67519.5830  2s -11627.9921  2p -10196.5840  3s  -2670.6149  3p  -2243.4756
       3d  -1746.3510  4s   -543.8175  4p   -402.8127  4d   -221.8422  4f    -20.7371
   6-  1s -67519.5830  2s -11627.9921  2p -10196.5840  3s  -2670.6149  3p  -2243.4756
       3d  -1746.3510  4s   -543.8175  4p   -402.8127  4d   -221.8422  4f    -20.7371
   7-  1s -67519.5830  2s -11627.9921  2p -10196.5840  3s  -2670.6149  3p  -2243.4756
       3d  -1746.3510  4s   -543.8175  4p   -402.8127  4d   -221.8422  4f    -20.7371
   8-  1s -67519.5830  2s -11627.9921  2p -10196.5840  3s  -2670.6149  3p  -2243.4756
       3d  -1746.3510  4s   -543.8175  4p   -402.8127  4d   -221.8422  4f    -20.7371
   9-  1s -67519.3300  2s -11627.7560  2p -10196.3471  3s  -2670.3848  3p  -2243.2455
       3d  -1746.1209  4s   -543.5949  4p   -402.5912  4d   -221.6227  4f    -20.5188
  10-  1s -67519.3300  2s -11627.7560  2p -10196.3471  3s  -2670.3848  3p  -2243.2455
       3d  -1746.1209  4s   -543.5949  4p   -402.5912  4d   -221.6227  4f    -20.5188
```

The ground state in LAK, on a 10×5×5 mesh, where the Fermi level is at 10.0417 eV. Its core levels, by atom, are:

```
       N       E                     dE             d eps       ncg     rms          rms(c)
DAV:  19     0.320956010956E+03   -0.14775E-05   -0.91211E-07  3744   0.761E-03
   1 F= 0.32095601E+03 E0= 0.32096367E+03  d E =-.153168E-01

the core state eigenenergies are
   1-  1s -10292.7121  2s  -1275.0388  2p  -1113.5633  3s   -145.1208  3p    -94.7155
   2-  1s -10292.7121  2s  -1275.0388  2p  -1113.5633  3s   -145.1208  3p    -94.7155
   3-  1s -10292.7121  2s  -1275.0388  2p  -1113.5633  3s   -145.1208  3p    -94.7155
   4-  1s -10292.7121  2s  -1275.0388  2p  -1113.5633  3s   -145.1208  3p    -94.7155
   5-  1s -67551.9512  2s -11647.6949  2p -10218.0995  3s  -2679.1015  3p  -2252.4247
       3d  -1756.5800  4s   -547.8485  4p   -406.8137  4d   -225.7909  4f    -23.6813
   6-  1s -67551.9512  2s -11647.6949  2p -10218.0995  3s  -2679.1015  3p  -2252.4247
       3d  -1756.5800  4s   -547.8485  4p   -406.8137  4d   -225.7909  4f    -23.6813
   7-  1s -67551.9512  2s -11647.6949  2p -10218.0995  3s  -2679.1015  3p  -2252.4247
       3d  -1756.5800  4s   -547.8485  4p   -406.8137  4d   -225.7909  4f    -23.6813
   8-  1s -67551.9512  2s -11647.6949  2p -10218.0995  3s  -2679.1015  3p  -2252.4247
       3d  -1756.5800  4s   -547.8485  4p   -406.8137  4d   -225.7909  4f    -23.6813
   9-  1s -67551.6652  2s -11647.4280  2p -10217.8317  3s  -2678.8426  3p  -2252.1658
       3d  -1756.3208  4s   -547.5995  4p   -406.5664  4d   -225.5461  4f    -23.4395
  10-  1s -67551.6652  2s -11647.4280  2p -10217.8317  3s  -2678.8426  3p  -2252.1658
       3d  -1756.3208  4s   -547.5995  4p   -406.5664  4d   -225.5461  4f    -23.4395
```

A level's depth is the Fermi level less its own energy:

| Site | Shell | Depth in r²SCAN (eV) | Depth in LAK (eV) |
| --- | --- | --- | --- |
| Ga1 | 2p | 1117.119 | 1123.605 |
| Ta1 | 4f | 30.443 | 33.723 |
| Ta2 | 4f | 30.224 | 33.481 |

Its holes are made in a supercell of 40 atoms, in which a hole's images lie at least 9.7 Å away. It has no gap, so the electron stays in the cell, at the Fermi level.

A hole in Ga1's 2p shell, on a 4×4×5 mesh. The settings with the hole are below, and then the last cycles without it and with it.

```
ENCUT = 450
LREAL = Auto
NBANDS = 179
ISMEAR = 0
SIGMA = 0.1
NELECT = 323.0
METAGGA = R2SCAN
ICORELEVEL = 2
CLNT = 1
CLN = 2
CLL = 1
CLZ = 1

       N       E                     dE             d eps       ncg     rms          rms(c)
DAV:   6    -0.136324823490E+04   -0.17284E-03   -0.16044E-03 19936   0.116E-01    0.802E-02
DAV:   7    -0.136324822238E+04    0.12523E-04   -0.11935E-04 11856   0.414E-02
   1 F= -.13632482E+04 E0= -.13632192E+04  d E =-.580895E-01
the core state eigenenergies are
   1-  1s -10285.4337  2s  -1274.1019  2p  -1111.8904  3s   -147.0744  3p    -97.0149

       N       E                     dE             d eps       ncg     rms          rms(c)
DAV:   9    -0.171977787259E+04   -0.11425E-03   -0.16085E-03 19680   0.139E-01    0.574E-02
DAV:  10    -0.171977785446E+04    0.18128E-04   -0.20136E-04 12784   0.505E-02
   1 F= -.17197779E+04 E0= -.17197468E+04  d E =-.621128E-01
```

VASP's list of core levels for the supercell without the hole has it at -1111.8904 eV, and that run has its Fermi level at 5.2728 eV. So the hole adds (-1719.747) − (-1363.219) + (-1111.890) − (5.273) = -1473.691 eV to the level's depth.

A hole in Ta1's 4f shell, on a 4×4×5 mesh. The settings with the hole are below, and then the last cycles without it and with it.

```
ENCUT = 450
LREAL = Auto
NBANDS = 175
ISMEAR = 0
SIGMA = 0.1
NELECT = 315.0
METAGGA = R2SCAN
ICORELEVEL = 2
CLNT = 2
CLN = 4
CLL = 3
CLZ = 1

       N       E                     dE             d eps       ncg     rms          rms(c)
DAV:   8    -0.136569922306E+04    0.12331E-03   -0.72706E-04 17712   0.103E-01    0.671E-02
DAV:   9    -0.136569923029E+04   -0.72240E-05   -0.17681E-04 12864   0.515E-02
   1 F= -.13656992E+04 E0= -.13656702E+04  d E =-.580645E-01
the core state eigenenergies are
  17-  1s -67524.0136  2s -11632.4149  2p -10201.0074  3s  -2675.0299  3p  -2247.8905
       3d  -1750.7668  4s   -548.2189  4p   -407.2127  4d   -226.2402  4f    -25.1291

       N       E                     dE             d eps       ncg     rms          rms(c)
DAV:  12    -0.155971608223E+04    0.10026E-03   -0.30890E-04 13552   0.466E-02    0.468E-01
DAV:  13    -0.155971608055E+04    0.16806E-05   -0.39111E-05  9280   0.177E-02
   1 F= -.15597161E+04 E0= -.15596839E+04  d E =-.644008E-01
```

VASP's list of core levels for the supercell without the hole has it at -25.1291 eV, and that run has its Fermi level at 5.3360 eV. So the hole adds (-1559.684) − (-1365.670) + (-25.129) − (5.336) = -224.479 eV to the level's depth.

A hole in Ta2's 4f shell, on a 4×4×5 mesh. The settings with the hole are below, and then the last cycles without it and with it.

```
ENCUT = 450
LREAL = Auto
NBANDS = 175
ISMEAR = 0
SIGMA = 0.1
NELECT = 315.0
METAGGA = R2SCAN
ICORELEVEL = 2
CLNT = 2
CLN = 4
CLL = 3
CLZ = 1

       N       E                     dE             d eps       ncg     rms          rms(c)
DAV:   9    -0.136569674712E+04    0.10558E-04   -0.81524E-04 14072   0.115E-01    0.723E-02
DAV:  10    -0.136569674320E+04    0.39244E-05   -0.56843E-05  7496   0.335E-02
   1 F= -.13656967E+04 E0= -.13656677E+04  d E =-.580634E-01
the core state eigenenergies are
  17-  1s -67523.7721  2s -11632.1918  2p -10200.7835  3s  -2674.8129  3p  -2247.6736
       3d  -1750.5499  4s   -548.0105  4p   -407.0056  4d   -226.0354  4f    -24.9255

       N       E                     dE             d eps       ncg     rms          rms(c)
DAV:  54    -0.155987758742E+04   -0.33512E-03   -0.35306E-04 10616   0.542E-02    0.365E-01
DAV:  55    -0.155987759425E+04   -0.68390E-05   -0.82128E-05  8544   0.244E-02
   1 F= -.15598776E+04 E0= -.15598465E+04  d E =-.621435E-01
```

VASP's list of core levels for the supercell without the hole has it at -24.9255 eV, and that run has its Fermi level at 5.3357 eV. So the hole adds (-1559.847) − (-1365.668) + (-24.925) − (5.336) = -224.440 eV to the level's depth.

| Site | Depth (eV) | Hole taken from | What it adds (eV) | Sum (eV) |
| --- | --- | --- | --- | --- |
| Ga1 | 1117.119 | Ga1 | -1473.691 | -356.571 |
| Ta1 | 30.443 | Ta1 | -224.479 | -194.036 |
| Ta2 | 30.224 | Ta2 | -224.440 | -194.216 |

### BaGa2, a competing phase

Within 0.02 Å its space group is P6/mmm, and its cell of 3 atoms has these vectors in Å, which fix x, y and z: a₁ = (4.3826, 0.0000, 0.0000); a₂ = (-2.1913, 3.7955, 0.0000); a₃ = (0.0000, 0.0000, 5.1104). Each atom's number in VASP's tables for this cell (a supercell has its own), its site and its fractional coordinates are:

```
  1 Ga1   0.33333 0.66667 0.50000
  2 Ga1   0.66667 0.33333 0.50000
  3 Ba1   0.00000 0.00000 0.00000
```

| Site | Atoms in the cell | Neighbours (within 1.2 times either atom's nearest, as they are or scaled by covalent radii, with no atom but hydrogen between; a cation among anions lists only those) |
| --- | --- | --- |
| Ga1 | 2 | 3 Ga at 2.53 Å; 6 Ba at 3.60 Å |
| Ba1 | 1 | 12 Ga at 3.60 Å; 6 Ba at 4.38 Å |

The ground state in r²SCAN, on a 9×9×7 mesh, where the Fermi level is at 4.5675 eV. Its core levels, by atom, are:

```
       N       E                     dE             d eps       ncg     rms          rms(c)
DAV:  10    -0.524270181846E+02   -0.29960E-06   -0.40435E-08  2004   0.348E-03
   1 F= -.52427018E+02 E0= -.52422267E+02  d E =-.950268E-02

the core state eigenenergies are
   1-  1s -10286.1985  2s  -1274.7532  2p  -1112.5524  3s   -147.7021  3p    -97.6405
   2-  1s -10286.1985  2s  -1274.7532  2p  -1112.5524  3s   -147.7021  3p    -97.6405
   3-  1s -37376.3465  2s  -5928.7531  2p  -5322.2051  3s  -1256.0131  3p  -1060.3957
       3d   -776.6621  4s   -244.1416  4p   -180.4339  4d    -87.4062
```

The ground state in LAK, on a 9×9×7 mesh, where the Fermi level is at 4.8180 eV. Its core levels, by atom, are:

```
       N       E                     dE             d eps       ncg     rms          rms(c)
DAV:  10     0.609719262533E+02   -0.71008E-07   -0.89797E-08  1960   0.450E-03
   1 F= 0.60971926E+02 E0= 0.60976851E+02  d E =-.984994E-02

the core state eigenenergies are
   1-  1s -10298.1800  2s  -1280.3981  2p  -1118.9347  3s   -150.3483  3p    -99.9401
   2-  1s -10298.1800  2s  -1280.3981  2p  -1118.9347  3s   -150.3483  3p    -99.9401
   3-  1s -37402.3223  2s  -5943.6062  2p  -5338.2646  3s  -1261.8582  3p  -1066.4701
       3d   -783.6479  4s   -247.2115  4p   -183.3948  4d    -89.9011
```

A level's depth is the Fermi level less its own energy:

| Site | Shell | Depth in r²SCAN (eV) | Depth in LAK (eV) |
| --- | --- | --- | --- |
| Ga1 | 2p | 1117.120 | 1123.753 |
| Ba1 | 3d | 781.230 | 788.466 |

Its holes are made in a supercell of 36 atoms, in which a hole's images lie at least 10.1 Å away. It has no gap, so the electron stays in the cell, at the Fermi level.

A hole in Ga1's 2p shell, on a 4×4×3 mesh. The settings with the hole are below, and then the last cycles without it and with it.

```
ENCUT = 450
LREAL = Auto
NBANDS = 118
ISMEAR = 0
SIGMA = 0.1
NELECT = 203.0
METAGGA = R2SCAN
ICORELEVEL = 2
CLNT = 1
CLN = 2
CLL = 1
CLZ = 1

       N       E                     dE             d eps       ncg     rms          rms(c)
DAV:   6    -0.611610906893E+03    0.82693E-04   -0.10963E-03  4428   0.695E-02    0.138E-02
DAV:   7    -0.611610921606E+03   -0.14713E-04   -0.84575E-05  3352   0.276E-02
   1 F= -.61161092E+03 E0= -.61155284E+03  d E =-.116165E+00
the core state eigenenergies are
   1-  1s -10288.5521  2s  -1277.1074  2p  -1114.9068  3s   -150.0485  3p    -99.9868

       N       E                     dE             d eps       ncg     rms          rms(c)
DAV:  10    -0.968229937791E+03   -0.21957E-04   -0.11983E-03  4520   0.129E-01    0.399E-02
DAV:  11    -0.968229959820E+03   -0.22029E-04   -0.25627E-04  4368   0.523E-02
   1 F= -.96822996E+03 E0= -.96817270E+03  d E =-.114515E+00
```

VASP's list of core levels for the supercell without the hole has it at -1114.9068 eV, and that run has its Fermi level at 2.1987 eV. So the hole adds (-968.173) − (-611.553) + (-1114.907) − (2.199) = -1473.725 eV to the level's depth.

The hole in Ba1 gave nothing, since the electrons didn't settle.

| Site | Depth (eV) | Hole taken from | What it adds (eV) | Sum (eV) |
| --- | --- | --- | --- | --- |
| Ga1 | 1117.120 | Ga1 | -1473.725 | -356.605 |

### Shifts

The mean of Ga's sums in BaGa4, weighted by atoms, is -355.996 eV. So Ga1's line lies at -355.879 − (-355.996) = +0.12 eV from it. The column without the hole is the same difference of the depths alone, and the error bar is how much that changes in LAK.

| Element | Reference | Mean of its sums (eV) |
| --- | --- | --- |
| Ga | BaGa4 | -355.996 |
| Ta | Ta3Ga2 | -194.096 |

| Line | Phase | Site | Atoms | Reference | Shift (eV) | That shell's level, without the hole (eV) | Own hole |
| --- | --- | --- | --- | --- | --- | --- | --- |
| Ga 2p | S3 | Ga1 | 1 | BaGa4 | +0.12 ± 0.10 | +0.13 | no |
| Ga 2p | S3 | Ga2 | 1 | BaGa4 | -0.16 ± 0.01 | -0.13 | no |
| Ga 2p | S3 | Ga3 | 1 | BaGa4 | -0.24 ± 0.01 | -0.21 | no |
| Ga 2p | S3 | Ga4 | 1 | BaGa4 | -0.06 ± 0.01 | -0.03 | no |
| Ga 2p | S3 | Ga5 | 1 | BaGa4 | -0.10 ± 0.08 | -0.08 | yes |
| Ga 2p | S3 | Ga6 | 1 | BaGa4 | -0.09 ± 0.02 | -0.05 | no |
| Ga 2p | S3 | Ga7 | 1 | BaGa4 | +0.02 ± 0.06 | +0.03 | no |
| Ga 2p | S3 | Ga8 | 1 | BaGa4 | -0.15 ± 0.04 | -0.12 | no |
| Ga 2p | S3 | Ga9 | 1 | BaGa4 | -0.12 ± 0.01 | -0.09 | no |
| Ga 2p | S3 | Ga10 | 1 | BaGa4 | -0.43 ± 0.15 | -0.43 | yes |
| Ga 2p | S3 | Ga11 | 1 | BaGa4 | +0.01 ± 0.03 | +0.05 | yes |
| Ga 2p | S3 | Ga12 | 1 | BaGa4 | -0.16 ± 0.01 | -0.12 | no |
| Ga 2p | S3 | Ga13 | 1 | BaGa4 | +0.04 ± 0.01 | +0.07 | no |
| Ga 2p | S3 | Ga14 | 1 | BaGa4 | -0.03 ± 0.05 | -0.01 | no |
| Ga 2p | S3 | Ga15 | 1 | BaGa4 | -0.06 ± 0.01 | -0.02 | no |
| Ga 2p | S3 | Ga16 | 1 | BaGa4 | -0.03 ± 0.08 | -0.02 | no |
| Ga 2p | S3 | Ga17 | 1 | BaGa4 | -0.04 ± 0.03 | +0.00 | no |
| Ga 2p | S3 | Ga18 | 1 | BaGa4 | -0.29 ± 0.01 | -0.25 | no |
| Ga 2p | S3 | Ga19 | 1 | BaGa4 | -0.12 ± <0.01 | -0.08 | no |
| Ga 2p | S3 | Ga20 | 1 | BaGa4 | -0.25 ± 0.06 | -0.23 | no |
| Ga 2p | S3 | Ga21 | 1 | BaGa4 | -0.42 ± 0.03 | -0.40 | no |
| Ga 2p | S3 | Ga22 | 1 | BaGa4 | -0.05 ± <0.01 | -0.01 | no |
| Ga 2p | S3 | Ga23 | 1 | BaGa4 | -0.06 ± 0.01 | -0.02 | no |
| Ga 2p | S3 | Ga24 | 1 | BaGa4 | -0.37 ± 0.15 | -0.38 | no |
| Ga 2p | S3 | Ga25 | 1 | BaGa4 | -0.29 ± 0.01 | -0.25 | no |
| Ga 2p | S3 | Ga26 | 1 | BaGa4 | -0.17 ± 0.01 | -0.14 | no |
| Ga 2p | BaGa4 | Ga1 | 2 | BaGa4 | -0.04 ± 0.02 | -0.03 | yes |
| Ga 2p | BaGa4 | Ga2 | 2 | BaGa4 | +0.04 ± 0.02 | +0.03 | yes |
| Ga 2p | Ta3Ga2 | Ga1 | 4 | BaGa4 | -0.58 ± 0.16 | -0.50 | yes |
| Ga 2p | BaGa2 | Ga1 | 2 | BaGa4 | -0.61 ± 0.01 | -0.50 | yes |
| Ta 4f | S3 | Ta1 | 1 | Ta3Ga2 | +0.20 ± <0.01 | +0.08 | no |
| Ta 4f | S3 | Ta2 | 1 | Ta3Ga2 | -0.19 ± 0.02 | -0.12 | no |
| Ta 4f | S3 | Ta3 | 1 | Ta3Ga2 | +0.17 ± 0.01 | +0.23 | no |
| Ta 4f | S3 | Ta4 | 1 | Ta3Ga2 | -0.29 ± 0.06 | -0.42 | yes |
| Ta 4f | S3 | Ta5 | 1 | Ta3Ga2 | -0.20 ± 0.01 | -0.13 | yes |
| Ta 4f | S3 | Ta6 | 1 | Ta3Ga2 | -0.29 ± 0.02 | -0.23 | no |
| Ta 4f | S3 | Ta7 | 1 | Ta3Ga2 | -0.21 ± 0.02 | -0.15 | no |
| Ta 4f | S3 | Ta8 | 1 | Ta3Ga2 | -0.21 ± 0.06 | -0.33 | no |
| Ta 4f | Ta3Ga2 | Ta1 | 4 | Ta3Ga2 | +0.06 ± 0.01 | +0.07 | yes |
| Ta 4f | Ta3Ga2 | Ta2 | 2 | Ta3Ga2 | -0.12 ± 0.02 | -0.15 | yes |

The spacing of two elements' lines needs no valence top, and no correction for images while both holes stay compact, so its change from a competing phase is the surer mark. Its error bar is how much the same change, taken from the depths alone, differs in LAK.

| Lines | Phase | Competing phase | Difference of the mean sums (eV) | The same in the competing phase (eV) | Change (eV) |
| --- | --- | --- | --- | --- | --- |
| Ta 4f − Ga 2p | S3 | Ta3Ga2 | 161.907 | 162.476 | -0.57 ± 0.15 |

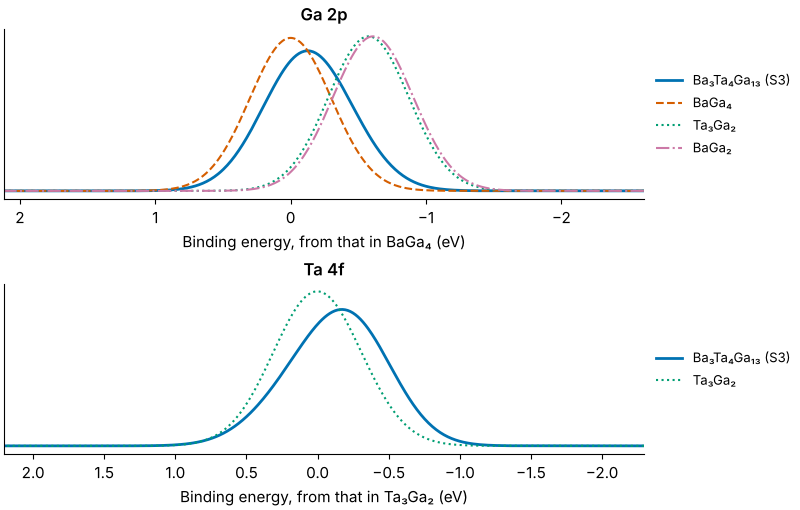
The core-level photoemission lines of Ba3Ta4Ga13 (S3) and of its competing phases, with a core hole, in r²SCAN. Each crystal's energies are counted from its own valence top, or Fermi level if it has no gap, so unless both are metals, an offset between two crystals' lines includes the difference between those zeros. Each panel's zero is the mean line of the phase that its axis names. Lines are drawn 0.7 eV wide, without spin–orbit partners or satellites.

Each is the whole time from the start to the converged result. Like runs can differ several times over from one machine to another.

```
```

Further known sources of error: forms, sites, paths or phases that the search missed; a numerical error that none of the above covers.

## X-ray absorption at the K edges of Ba3Ta4Ga13, polymorph S3

At a K edge an X-ray lifts a 1s electron into the empty states that have p character at the same atom. The edge's place follows the atom's charge, and its shape the neighbours' arrangement, so it is a fingerprint of the site that needs no long-range order. An electron-loss spectrum at small angles has the same shape.

The hole pulls those states down, so it is put in. For each absorbing site a supercell is converged in r²SCAN at a cutoff of 450 eV, with the atoms held and one electron taken from that atom's 1s shell. With that density held, many more bands are found on a mesh at least as fine, and VASP sums the dipole transitions into the imaginary permittivity ε₂. It prints that multiplied by the factor CH_AMPLIFICATION, and the cross-section is σ = ωε₂V/c, with V the supercell's volume.

A transition's energy is the cost of making the hole, plus the empty level's own energy, which in a metal is counted from the Fermi level. That holds a constant of the absorber's PAW file, so only differences between crystals have meaning. The absorbing atom can have a fuller PAW file than the others, with its hole or without, so one supercell's energy and count of electrons can differ from one absorbing element to the next. The holes are made on sites that are picked to differ in the ground state's core levels and in neighbours, and each stands for the sites that are most like it in both. Quadrupole transitions, spin–orbit coupling, vibrations, multiplets and the hole's lifetime are left out.

Ordering of polymorph S3: S3, Cm, 40 atoms, standing for orderings with 100% of the polymorph's weight at 300 K. Taken as metals: Ba3Ta4Ga13, BaGa4, Ta3Ga2, BaGa2.

For reference, BaGa4, Ta3Ga2 and BaGa2 are relaxed in the same way and put through the same calculation. They made up the lowest mixture of competing phases at 0 K in the learned potential of the structure search. DFT may favour another mixture, so a sample that split could hold other phases, with other spectra.

### Ba3Ta4Ga13, polymorph S3

Within 0.02 Å its space group is Cm, and its cell of 40 atoms has these vectors in Å, which fix x, y and z: a₁ = (0.0000, 4.4315, 0.0000); a₂ = (-0.5237, 0.0000, 8.1062); a₃ = (23.8930, -2.2157, 0.0000). Each atom's number in VASP's tables for this cell (a supercell has its own), its site and its fractional coordinates are:

(This output is printed above, under “Core-level photoemission of Ba3Ta4Ga13, polymorph S3”.)

(This table is printed above, under “Core-level photoemission of Ba3Ta4Ga13, polymorph S3”.)

Its holes are made in a supercell of 80 atoms, in which a hole's images lie at least 8.9 Å away. It has no gap, so the electron stays in the cell, at the Fermi level.

A hole in Ga5's 1s shell, on a 4×4×2 mesh. The settings with the hole are below, and then the last cycles without it and with it.

```
ENCUT = 450
LREAL = Auto
NBANDS = 267
ISMEAR = 0
SIGMA = 0.1
NELECT = 463.0
METAGGA = R2SCAN
ICORELEVEL = 2
CLNT = 1
CLN = 1
CLL = 0
CLZ = 1

       N       E                     dE             d eps       ncg     rms          rms(c)
DAV:  11    -0.171503405695E+04    0.18136E-03   -0.16760E-03 12855   0.665E-02    0.300E-02
DAV:  12    -0.171503405499E+04    0.19622E-05   -0.39436E-04 10365   0.363E-02
   1 F= -.17150341E+04 E0= -.17149572E+04  d E =-.153655E+00
the core state eigenenergies are
   1-  1s -10287.8450  2s  -1276.4249  2p  -1114.2208  3s   -149.4090  3p    -99.3486

       N       E                     dE             d eps       ncg     rms          rms(c)
DAV:  10    -0.184780024645E+04   -0.14979E-03   -0.28568E-03 14085   0.992E-02    0.779E-02
DAV:  11    -0.184780031788E+04   -0.71433E-04   -0.65396E-04 10515   0.429E-02
   1 F= -.18478003E+04 E0= -.18477229E+04  d E =-.154831E+00
```

The transitions use 1200 bands on a 5×5×2 mesh, and are amplified 4e+06 times. These are VASP's rows round the strongest, with the energy in eV on its own scale and ε₂ along xx, yy and zz, cut of the off-diagonal columns, which aren't used:

```
  10240.785348342893      0.258767999202      0.360592141868      0.172787796223
  10240.809852705974      0.266921436582      0.387394423102      0.171830372631
  10240.834357069054      0.251029890839      0.379184635648      0.166160521425
  10240.858861432134      0.227057020741      0.361356310818      0.165769085964
  10240.883365795215      0.217245322576      0.381619366112      0.173434565151
  10240.907870158295      0.221651177833      0.441474975246      0.186108564817
  10240.932374521375      0.215365573520      0.474667995515      0.194056402202
  10240.956878884455      0.195494695836      0.450368525176      0.187792390873
  10240.981383247536      0.183337981004      0.420160888022      0.178994360236
  10241.005887610616      0.184970441817      0.416422878987      0.194501466879
  10241.030391973696      0.195104025264      0.408671859442      0.235698223765
  10241.054896336776      0.211571830054      0.387046315046      0.269113216598
  10241.079400699857      0.224166002149      0.379571417578      0.265757396757
```

In the strongest row the mean of xx, yy and zz is 0.295, so before any further broadening σ = 10240.9 eV × (0.295/4e+06) × 1717 Å³/(ħc = 1973.3 eV Å) = 0.0656 Mb, as 1 Å² is 100 Mb. The table's scale differs from the bands' by a constant, and on theirs that row is at 12.11 eV.

With the PAW file's arbitrary constant, the hole changes the energy by (-1847.723) − (-1714.957) = -132.766 eV, and the lowest empty level is at 3.355 eV, with the Fermi level at 3.353. So on the scale with that constant, which isn't the photon's energy, the transitions begin at -132.763 eV. This site stands for Ga1, Ga5, Ga7, Ga14, Ga16, Ga20, Ga21.

A hole in Ga10's 1s shell, on a 4×4×2 mesh. The settings with the hole are below, and then the last cycles without it and with it.

```
ENCUT = 450
LREAL = Auto
NBANDS = 267
ISMEAR = 0
SIGMA = 0.1
NELECT = 463.0
METAGGA = R2SCAN
ICORELEVEL = 2
CLNT = 1
CLN = 1
CLL = 0
CLZ = 1

       N       E                     dE             d eps       ncg     rms          rms(c)
DAV:  11    -0.171502248527E+04    0.27672E-03   -0.18469E-03 12675   0.711E-02    0.365E-02
DAV:  12    -0.171502249442E+04   -0.91533E-05   -0.39014E-04 10230   0.359E-02
   1 F= -.17150225E+04 E0= -.17149456E+04  d E =-.153854E+00
the core state eigenenergies are
   1-  1s -10287.4676  2s  -1276.0768  2p  -1113.8698  3s   -149.0690  3p    -99.0089

       N       E                     dE             d eps       ncg     rms          rms(c)
DAV:  10    -0.184812652634E+04   -0.72255E-04   -0.25991E-03 14235   0.105E-01    0.738E-02
DAV:  11    -0.184812657324E+04   -0.46892E-04   -0.50706E-04 11010   0.423E-02
   1 F= -.18481266E+04 E0= -.18480479E+04  d E =-.157283E+00
```

The transitions use 1200 bands on a 5×5×2 mesh, and are amplified 4e+06 times. These are VASP's rows round the strongest, with the energy in eV on its own scale and ε₂ along xx, yy and zz, cut of the off-diagonal columns, which aren't used:

```
  10240.650294480189      0.172710838127      0.249189699885      0.221354322749
  10240.674798546483      0.166916098689      0.293137489006      0.241449387230
  10240.699302612778      0.152244702321      0.337276906876      0.264196020103
  10240.723806679074      0.133304875877      0.389492865691      0.271670858973
  10240.748310745368      0.123511855260      0.448840276928      0.266790402305
  10240.772814811664      0.131465870720      0.499484570610      0.265082460451
  10240.797318877960      0.146327913165      0.521800576135      0.262234851033
  10240.821822944254      0.150671636324      0.513609352667      0.250399241782
  10240.846327010549      0.147199969986      0.492725612275      0.246826495739
  10240.870831076845      0.151274401123      0.479600848294      0.267190860131
  10240.895335143139      0.161205732647      0.474369091454      0.286644855944
  10240.919839209435      0.165502875247      0.456211176555      0.274454341332
  10240.944343275731      0.163366014014      0.414881684759      0.241840555623
```

In the strongest row the mean of xx, yy and zz is 0.31, so before any further broadening σ = 10240.8 eV × (0.31/4e+06) × 1717 Å³/(ħc = 1973.3 eV Å) = 0.0691 Mb, as 1 Å² is 100 Mb. The table's scale differs from the bands' by a constant, and on theirs that row is at 11.97 eV.

With the PAW file's arbitrary constant, the hole changes the energy by (-1848.048) − (-1714.946) = -133.102 eV, and the lowest empty level is at 3.357 eV, with the Fermi level at 3.353. So on the scale with that constant, which isn't the photon's energy, the transitions begin at -133.098 eV. This site stands for Ga10, Ga24.

A hole in Ga11's 1s shell, on a 4×4×2 mesh. The settings with the hole are below, and then the last cycles without it and with it.

```
ENCUT = 450
LREAL = Auto
NBANDS = 267
ISMEAR = 0
SIGMA = 0.1
NELECT = 463.0
METAGGA = R2SCAN
ICORELEVEL = 2
CLNT = 1
CLN = 1
CLL = 0
CLZ = 1

       N       E                     dE             d eps       ncg     rms          rms(c)
DAV:  11    -0.171504221917E+04    0.19990E-03   -0.12535E-03 12600   0.602E-02    0.480E-02
DAV:  12    -0.171504221897E+04    0.20495E-06   -0.28625E-04  9855   0.339E-02
   1 F= -.17150422E+04 E0= -.17149653E+04  d E =-.153819E+00
the core state eigenenergies are
   1-  1s -10288.0157  2s  -1276.5485  2p  -1114.3490  3s   -149.5411  3p    -99.4830

       N       E                     dE             d eps       ncg     rms          rms(c)
DAV:  11    -0.184766472987E+04   -0.95989E-04   -0.65185E-04 11415   0.527E-02    0.363E-02
DAV:  12    -0.184766473220E+04   -0.23300E-05   -0.14213E-04  8295   0.256E-02
   1 F= -.18476647E+04 E0= -.18475869E+04  d E =-.155728E+00
```

The transitions use 1200 bands on a 5×5×2 mesh, and are amplified 4e+06 times. These are VASP's rows round the strongest, with the energy in eV on its own scale and ε₂ along xx, yy and zz, cut of the off-diagonal columns, which aren't used:

```
  10240.932672991370      0.232057719164      0.226950276802      0.290729864769
  10240.957174461042      0.219855955911      0.226929823295      0.273213344728
  10240.981675930714      0.201035547297      0.220851402338      0.253357537229
  10241.006177400386      0.199096669486      0.224712211858      0.247383971193
  10241.030678870060      0.219474066979      0.246415135509      0.250780892233
  10241.055180339732      0.244762405273      0.279590284125      0.247387570269
  10241.079681809404      0.254766405332      0.300240345152      0.238999762716
  10241.104183279076      0.237616629372      0.282299842315      0.233529201820
  10241.128684748748      0.202983639396      0.233756346340      0.223157830529
  10241.153186218420      0.180725688382      0.189751124471      0.206895985302
  10241.177687688092      0.185169038951      0.170454408122      0.201189129287
  10241.202189157764      0.199938636649      0.168183956891      0.208119958502
  10241.226690627436      0.206273050129      0.170208093593      0.212674818872
```

In the strongest row the mean of xx, yy and zz is 0.265, so before any further broadening σ = 10241.1 eV × (0.265/4e+06) × 1717 Å³/(ħc = 1973.3 eV Å) = 0.0589 Mb, as 1 Å² is 100 Mb. The table's scale differs from the bands' by a constant, and on theirs that row is at 12.26 eV.

With the PAW file's arbitrary constant, the hole changes the energy by (-1847.587) − (-1714.965) = -132.622 eV, and the lowest empty level is at 3.336 eV, with the Fermi level at 3.333. So on the scale with that constant, which isn't the photon's energy, the transitions begin at -132.618 eV. This site stands for Ga2, Ga3, Ga4, Ga6, Ga8, Ga9, Ga11, Ga12, Ga13, Ga15, Ga17, Ga18, Ga19, Ga22, Ga23, Ga25, Ga26.

A hole in Ba2's 1s shell, on a 4×4×2 mesh. The settings with the hole are below, and then the last cycles without it and with it.

```
ENCUT = 450
LREAL = Auto
NBANDS = 262
ISMEAR = 0
SIGMA = 0.1
METAGGA = R2SCAN
ICORELEVEL = 2
CLNT = 2
CLN = 1
CLL = 0
CLZ = 1
NELECT = 453.0

       N       E                     dE             d eps       ncg     rms          rms(c)
DAV:  11    -0.171638566255E+04    0.62261E-03   -0.33581E-03 14175   0.115E-01    0.848E-02
DAV:  12    -0.171638569140E+04   -0.28852E-04   -0.76021E-04 13230   0.664E-02
   1 F= -.17163857E+04 E0= -.17163087E+04  d E =-.153887E+00
the core state eigenenergies are
  53-  1s -37377.5942  2s  -5929.9929  2p  -5323.4456  3s  -1257.2469  3p  -1061.6295
       3d   -777.8964  4s   -245.3670  4p   -181.6583  4d    -88.6281

       N       E                     dE             d eps       ncg     rms          rms(c)
DAV:  69    -0.114021119103E+04   -0.96184E-04   -0.42980E-05  7965   0.134E-02    0.127E-01
DAV:  70    -0.114021111272E+04    0.78313E-04   -0.14005E-04  7920   0.155E-02
   1 F= -.11402111E+04 E0= -.11401248E+04  d E =-.172685E+00
```

The transitions use 1200 bands on a 5×5×2 mesh, and are amplified 5e+07 times. These are VASP's rows round the strongest, with the energy in eV on its own scale and ε₂ along xx, yy and zz, cut of the off-diagonal columns, which aren't used:

```
  37266.475652357090      0.096727295278      0.114051285696      0.115610250670
  37266.500460401061      0.099065757748      0.101133290852      0.108066434596
  37266.525268445032      0.105165655472      0.085271417495      0.098659013552
  37266.550076489002      0.116366233654      0.077531119092      0.095995810426
  37266.574884532980      0.131493270436      0.082988685289      0.101986822587
  37266.599692576950      0.144200032715      0.098673874353      0.113982357333
  37266.624500620921      0.143457225659      0.112577707429      0.125531460073
  37266.649308664892      0.130172028110      0.117146408995      0.132915667253
  37266.674116708862      0.119142102559      0.118560969319      0.134382575220
  37266.698924752833      0.115715941013      0.122003854350      0.126593514013
  37266.723732796803      0.112063400395      0.122664158514      0.112812886262
  37266.748540840774      0.102089267600      0.117175625843      0.102151039670
  37266.773348884744      0.088475970268      0.109944042579      0.098930025717
```

In the strongest row the mean of xx, yy and zz is 0.127, so before any further broadening σ = 37266.6 eV × (0.127/5e+07) × 1717 Å³/(ħc = 1973.3 eV Å) = 0.00825 Mb, as 1 Å² is 100 Mb. The table's scale differs from the bands' by a constant, and on theirs that row is at 18.03 eV.

With the PAW file's arbitrary constant, the hole changes the energy by (-1140.125) − (-1716.309) = 576.184 eV, and the lowest empty level is at 3.372 eV, with the Fermi level at 3.364. So on the scale with that constant, which isn't the photon's energy, the transitions begin at 576.192 eV. This site stands for Ba2, Ba4.

A hole in Ba3's 1s shell, on a 4×4×2 mesh. The settings with the hole are below, and then the last cycles without it and with it.

```
ENCUT = 450
LREAL = Auto
NBANDS = 262
ISMEAR = 0
SIGMA = 0.1
METAGGA = R2SCAN
ICORELEVEL = 2
CLNT = 2
CLN = 1
CLL = 0
CLZ = 1
NELECT = 453.0

       N       E                     dE             d eps       ncg     rms          rms(c)
DAV:  10    -0.171640966178E+04    0.12705E-03   -0.21253E-03 13920   0.120E-01    0.574E-02
DAV:  11    -0.171640966728E+04   -0.54926E-05   -0.59629E-04 11670   0.666E-02
   1 F= -.17164097E+04 E0= -.17163327E+04  d E =-.153908E+00
the core state eigenenergies are
  53-  1s -37377.1157  2s  -5929.5150  2p  -5322.9669  3s  -1256.7834  3p  -1061.1659
       3d   -777.4308  4s   -244.9302  4p   -181.2241  4d    -88.1986

       N       E                     dE             d eps       ncg     rms          rms(c)
DAV:  43    -0.114067695889E+04    0.82194E-03   -0.55660E-04  9885   0.505E-02    0.222E-01
DAV:  44    -0.114067689055E+04    0.68345E-04   -0.81595E-05  8430   0.200E-02
   1 F= -.11406769E+04 E0= -.11405969E+04  d E =-.160008E+00
```

The transitions use 1200 bands on a 5×5×2 mesh, and are amplified 5e+07 times. These are VASP's rows round the strongest, with the energy in eV on its own scale and ε₂ along xx, yy and zz, cut of the off-diagonal columns, which aren't used:

```
  37266.554596429080      0.082921583255      0.072072267665      0.083080491886
  37266.579404503012      0.087245120576      0.084281361716      0.089211687352
  37266.604212576938      0.093123019989      0.095445603260      0.099741821496
  37266.629020650871      0.100845223396      0.099675493242      0.108592284942
  37266.653828724804      0.113740246081      0.100324205135      0.115428592296
  37266.678636798730      0.129603912155      0.098324963318      0.122458601555
  37266.703444872663      0.135883911712      0.090538313883      0.125679157877
  37266.728252946596      0.126075438923      0.082312932737      0.120980132943
  37266.753061020521      0.108245787763      0.083218763854      0.110376554321
  37266.777869094454      0.093360807047      0.092036384242      0.100129708531
  37266.802677168387      0.087246432558      0.098721909829      0.094412514615
  37266.827485242313      0.089046814036      0.098310397164      0.091462351067
  37266.852293316246      0.093821496755      0.093078867523      0.089795716886
```

In the strongest row the mean of xx, yy and zz is 0.117, so before any further broadening σ = 37266.7 eV × (0.117/5e+07) × 1717 Å³/(ħc = 1973.3 eV Å) = 0.00761 Mb, as 1 Å² is 100 Mb. The table's scale differs from the bands' by a constant, and on theirs that row is at 18.11 eV.

With the PAW file's arbitrary constant, the hole changes the energy by (-1140.597) − (-1716.333) = 575.736 eV, and the lowest empty level is at 3.377 eV, with the Fermi level at 3.368. So on the scale with that constant, which isn't the photon's energy, the transitions begin at 575.745 eV. This site stands for Ba1, Ba3, Ba5, Ba6.

### BaGa4, a competing phase

Within 0.02 Å its space group is I4/mmm, and its cell of 5 atoms has these vectors in Å, which fix x, y and z: a₁ = (-4.5441, 0.0000, 0.0000); a₂ = (0.0000, 4.5441, 0.0000); a₃ = (2.2720, -2.2720, -5.3369). Each atom's number in VASP's tables for this cell (a supercell has its own), its site and its fractional coordinates are:

```
  1 Ga1   0.37821 0.37821 0.75641
  2 Ga2   0.75000 0.25000 0.50000
  3 Ga2   0.25000 0.75000 0.50000
  4 Ga1   0.62179 0.62179 0.24359
  5 Ba1   0.00000 0.00000 0.00000
```

(This table is printed above, under “Core-level photoemission of Ba3Ta4Ga13, polymorph S3”.)

Its holes are made in a supercell of 25 atoms, in which a hole's images lie at least 9.0 Å away. It has no gap, so the electron stays in the cell, at the Fermi level.

A hole in Ga1's 1s shell, on a 4×5×4 mesh. The settings with the hole are below, and then the last cycles without it and with it.

```
ENCUT = 450
LREAL = Auto
NBANDS = 72
ISMEAR = 0
SIGMA = 0.1
NELECT = 121.0
METAGGA = R2SCAN
ICORELEVEL = 2
CLNT = 1
CLN = 1
CLL = 0
CLZ = 1

       N       E                     dE             d eps       ncg     rms          rms(c)
DAV:   6    -0.373200222539E+03    0.31300E-04   -0.57644E-04  7680   0.725E-02    0.939E-03
DAV:   7    -0.373200225082E+03   -0.25435E-05   -0.43725E-05  4840   0.236E-02
   1 F= -.37320023E+03 E0= -.37318219E+03  d E =-.360777E-01
the core state eigenenergies are
   1-  1s -10288.1603  2s  -1276.7127  2p  -1114.5117  3s   -149.6765  3p    -99.6154

       N       E                     dE             d eps       ncg     rms          rms(c)
DAV:  12    -0.505877515776E+03    0.54575E-04   -0.36656E-04  6335   0.114E-01    0.162E-02
DAV:  13    -0.505877515942E+03   -0.16618E-06   -0.87181E-05  5745   0.276E-02
   1 F= -.50587752E+03 E0= -.50585917E+03  d E =-.366842E-01
```

The transitions use 420 bands on a 5×5×5 mesh, and are amplified 4e+06 times. These are VASP's rows round the strongest, with the energy in eV on its own scale and ε₂ along xx, yy and zz, cut of the off-diagonal columns, which aren't used:

```
  10240.216880070340      0.876825748365      0.876825748365      1.144266015140
  10240.241335069724      0.912220095019      0.912220095019      1.158034105997
  10240.265790069108      0.943731345690      0.943731345690      1.104260104013
  10240.290245068494      1.050135640748      1.050135640748      1.043099947874
  10240.314700067878      1.275554411824      1.275554411824      1.076993364764
  10240.339155067262      1.489252675659      1.489252675659      1.161188717380
  10240.363610066646      1.527704894785      1.527704894785      1.123803725799
  10240.388065066032      1.381640764754      1.381640764754      0.926440621288
  10240.412520065416      1.142118081625      1.142118081625      0.695721375360
  10240.436975064800      0.893688111974      0.893688111974      0.531675676613
  10240.461430064186      0.745175490708      0.745175490708      0.493999152952
  10240.485885063570      0.804000301166      0.804000301166      0.626357420595
  10240.510340062954      1.008875636196      1.008875636196      0.824640096586
```

In the strongest row the mean of xx, yy and zz is 1.39, so before any further broadening σ = 10240.4 eV × (1.39/4e+06) × 551 Å³/(ħc = 1973.3 eV Å) = 0.0996 Mb, as 1 Å² is 100 Mb. The table's scale differs from the bands' by a constant, and on theirs that row is at 11.54 eV.

With the PAW file's arbitrary constant, the hole changes the energy by (-505.859) − (-373.182) = -132.677 eV, and the lowest empty level is at 3.221 eV, with the Fermi level at 3.176. So on the scale with that constant, which isn't the photon's energy, the transitions begin at -132.632 eV. This site stands for Ga1.

A hole in Ga2's 1s shell, on a 4×5×4 mesh. The settings with the hole are below, and then the last cycles without it and with it.

```
ENCUT = 450
LREAL = Auto
NBANDS = 72
ISMEAR = 0
SIGMA = 0.1
NELECT = 121.0
METAGGA = R2SCAN
ICORELEVEL = 2
CLNT = 1
CLN = 1
CLL = 0
CLZ = 1

       N       E                     dE             d eps       ncg     rms          rms(c)
DAV:   6    -0.373186519170E+03    0.30997E-04   -0.54956E-04  7580   0.679E-02    0.106E-02
DAV:   7    -0.373186520595E+03   -0.14248E-05   -0.39602E-05  4555   0.227E-02
   1 F= -.37318652E+03 E0= -.37316848E+03  d E =-.360858E-01
the core state eigenenergies are
   1-  1s -10288.2053  2s  -1276.7459  2p  -1114.5457  3s   -149.7311  3p    -99.6722

       N       E                     dE             d eps       ncg     rms          rms(c)
DAV:  12    -0.505796882145E+03    0.49467E-04   -0.25666E-04  6580   0.772E-02    0.160E-02
DAV:  13    -0.505796876954E+03    0.51906E-05   -0.46696E-05  5110   0.232E-02
   1 F= -.50579688E+03 E0= -.50577940E+03  d E =-.349567E-01
```

The transitions use 420 bands on a 5×5×5 mesh, and are amplified 4e+06 times. These are VASP's rows round the strongest, with the energy in eV on its own scale and ε₂ along xx, yy and zz, cut of the off-diagonal columns, which aren't used:

```
  10237.319292714095      0.721865724775      0.721865724775      0.856771500685
  10237.343748011237      0.678544503096      0.678544503096      0.768317398546
  10237.368203308377      0.647476412895      0.647476412895      0.655199542058
  10237.392658605519      0.682088608912      0.682088608912      0.678452273539
  10237.417113902658      0.803426646862      0.803426646862      0.767452099840
  10237.441569199800      1.008378331638      1.008378331638      0.804157837327
  10237.466024496940      1.171265803350      1.171265803350      0.783065991339
  10237.490479794082      1.140235721755      1.140235721755      0.760189917791
  10237.514935091222      0.944533186003      0.944533186003      0.761003001420
  10237.539390388363      0.737481280145      0.737481280145      0.795505646364
  10237.563845685503      0.645225582041      0.645225582041      0.902513420124
  10237.588300982645      0.672581739572      0.672581739572      1.100078712921
  10237.612756279785      0.688380055205      0.688380055205      1.290133816026
```

In the strongest row the mean of xx, yy and zz is 1.04, so before any further broadening σ = 10237.5 eV × (1.04/4e+06) × 551 Å³/(ħc = 1973.3 eV Å) = 0.0745 Mb, as 1 Å² is 100 Mb. The table's scale differs from the bands' by a constant, and on theirs that row is at 8.64 eV.

With the PAW file's arbitrary constant, the hole changes the energy by (-505.779) − (-373.168) = -132.611 eV, and the lowest empty level is at 3.183 eV, with the Fermi level at 3.161. So on the scale with that constant, which isn't the photon's energy, the transitions begin at -132.588 eV. This site stands for Ga2.

A hole in Ba1's 1s shell, on a 4×5×4 mesh. The settings with the hole are below, and then the last cycles without it and with it.

```
ENCUT = 450
LREAL = Auto
NBANDS = 67
ISMEAR = 0
SIGMA = 0.1
METAGGA = R2SCAN
ICORELEVEL = 2
CLNT = 2
CLN = 1
CLL = 0
CLZ = 1
NELECT = 111.0

       N       E                     dE             d eps       ncg     rms          rms(c)
DAV:   7    -0.374565048786E+03   -0.24090E-04   -0.26368E-04  6640   0.551E-02    0.223E-02
DAV:   8    -0.374565040925E+03    0.78611E-05   -0.14027E-05  4000   0.232E-02
   1 F= -.37456504E+03 E0= -.37454702E+03  d E =-.360461E-01
the core state eigenenergies are
  21-  1s -37377.5897  2s  -5929.9848  2p  -5323.4375  3s  -1257.2420  3p  -1061.6246
       3d   -777.8908  4s   -245.3722  4p   -181.6646  4d    -88.6362

       N       E                     dE             d eps       ncg     rms          rms(c)
DAV:  55     0.201404837092E+03    0.14916E-03   -0.15009E-05  4850   0.180E-02    0.399E-01
DAV:  56     0.201404849626E+03    0.12535E-04   -0.28601E-06  3290   0.929E-03
   1 F= 0.20140485E+03 E0= 0.20142428E+03  d E =-.388539E-01
```

The transitions use 420 bands on a 5×5×5 mesh, and are amplified 5e+07 times. These are VASP's rows round the strongest, with the energy in eV on its own scale and ε₂ along xx, yy and zz, cut of the off-diagonal columns, which aren't used:

```
  37263.531964364483      0.356424114539      0.356424114539      0.645139367166
  37263.556793876625      0.398429545277      0.398429545277      0.566738086043
  37263.581623388774      0.475762740978      0.475762740978      0.488270010715
  37263.606452900916      0.543226118035      0.543226118035      0.477550650422
  37263.631282413065      0.557650472444      0.557650472444      0.534692031010
  37263.656111925207      0.565207035741      0.565207035741      0.658986115551
  37263.680941437357      0.580164991583      0.580164991583      0.755599871296
  37263.705770949498      0.530450447591      0.530450447591      0.678506722902
  37263.730600461648      0.391498729631      0.391498729631      0.463139473100
  37263.755429973789      0.239151177975      0.239151177975      0.282263567228
  37263.780259485939      0.150904564318      0.150904564318      0.218181290058
  37263.805088998080      0.149365452096      0.149365452096      0.214932999486
  37263.829918510230      0.215210302126      0.215210302126      0.206339017658
```

In the strongest row the mean of xx, yy and zz is 0.639, so before any further broadening σ = 37263.7 eV × (0.639/5e+07) × 551 Å³/(ħc = 1973.3 eV Å) = 0.0133 Mb, as 1 Å² is 100 Mb. The table's scale differs from the bands' by a constant, and on theirs that row is at 15.09 eV.

With the PAW file's arbitrary constant, the hole changes the energy by (201.424) − (-374.547) = 575.971 eV, and the lowest empty level is at 3.253 eV, with the Fermi level at 3.250. So on the scale with that constant, which isn't the photon's energy, the transitions begin at 575.974 eV. This site stands for Ba1.

### Ta3Ga2, a competing phase

Within 0.02 Å its space group is P4/mbm, and its cell of 10 atoms has these vectors in Å, which fix x, y and z: a₁ = (0.0000, 0.0000, 3.4754); a₂ = (6.8476, 0.0000, 0.0000); a₃ = (0.0000, 6.8476, 0.0000). Each atom's number in VASP's tables for this cell (a supercell has its own), its site and its fractional coordinates are:

(This output is printed above, under “Core-level photoemission of Ba3Ta4Ga13, polymorph S3”.)

(This table is printed above, under “Core-level photoemission of Ba3Ta4Ga13, polymorph S3”.)

Its holes are made in a supercell of 40 atoms, in which a hole's images lie at least 9.7 Å away. It has no gap, so the electron stays in the cell, at the Fermi level.

A hole in Ga1's 1s shell, on a 4×4×5 mesh. The settings with the hole are below, and then the last cycles without it and with it.

```
ENCUT = 450
LREAL = Auto
NBANDS = 179
ISMEAR = 0
SIGMA = 0.1
NELECT = 323.0
METAGGA = R2SCAN
ICORELEVEL = 2
CLNT = 1
CLN = 1
CLL = 0
CLZ = 1

       N       E                     dE             d eps       ncg     rms          rms(c)
DAV:   6    -0.136324823152E+04   -0.15049E-03   -0.12692E-03 19818   0.975E-02    0.616E-02
DAV:   7    -0.136324822051E+04    0.11008E-04   -0.66573E-05  9900   0.336E-02
   1 F= -.13632482E+04 E0= -.13632192E+04  d E =-.580905E-01
the core state eigenenergies are
   1-  1s -10285.4337  2s  -1274.1020  2p  -1111.8904  3s   -147.0743  3p    -97.0149

       N       E                     dE             d eps       ncg     rms          rms(c)
DAV:  10    -0.149653051467E+04    0.54155E-04   -0.74693E-04 15237   0.952E-02    0.409E-02
DAV:  11    -0.149653051683E+04   -0.21676E-05   -0.10347E-04 11070   0.385E-02
   1 F= -.14965305E+04 E0= -.14964994E+04  d E =-.621806E-01
```

The transitions use 540 bands on a 5×5×6 mesh, and are amplified 4e+06 times. These are VASP's rows round the strongest, with the energy in eV on its own scale and ε₂ along xx, yy and zz, cut of the off-diagonal columns, which aren't used:

```
  10242.813112445880      0.487796694553      0.487796694553      0.504976434567
  10242.837554280810      0.521415386435      0.521415386435      0.543639296991
  10242.861996115738      0.556591234448      0.556591234448      0.555984726246
  10242.886437950667      0.614068292349      0.614068292349      0.602445254864
  10242.910879785595      0.686656732107      0.686656732107      0.695774500632
  10242.935321620524      0.738808446923      0.738808446923      0.779040484666
  10242.959763455452      0.741954851158      0.741954851158      0.796437909252
  10242.984205290380      0.708560580604      0.708560580604      0.725993462606
  10243.008647125311      0.663206035497      0.663206035497      0.595189934717
  10243.033088960239      0.606849850371      0.606849850371      0.464729979583
  10243.057530795168      0.542471919250      0.542471919250      0.381593502000
  10243.081972630096      0.490274007645      0.490274007645      0.367323112499
  10243.106414465024      0.466991185499      0.466991185499      0.423708884701
```

In the strongest row the mean of xx, yy and zz is 0.76, so before any further broadening σ = 10243.0 eV × (0.76/4e+06) × 652 Å³/(ħc = 1973.3 eV Å) = 0.0643 Mb, as 1 Å² is 100 Mb. The table's scale differs from the bands' by a constant, and on theirs that row is at 14.14 eV.

With the PAW file's arbitrary constant, the hole changes the energy by (-1496.499) − (-1363.219) = -133.280 eV, and the lowest empty level is at 5.356 eV, with the Fermi level at 5.350. So on the scale with that constant, which isn't the photon's energy, the transitions begin at -133.274 eV. This site stands for Ga1.

### BaGa2, a competing phase

Within 0.02 Å its space group is P6/mmm, and its cell of 3 atoms has these vectors in Å, which fix x, y and z: a₁ = (4.3826, 0.0000, 0.0000); a₂ = (-2.1913, 3.7955, 0.0000); a₃ = (0.0000, 0.0000, 5.1104). Each atom's number in VASP's tables for this cell (a supercell has its own), its site and its fractional coordinates are:

```
  1 Ga1   0.33333 0.66667 0.50000
  2 Ga1   0.66667 0.33333 0.50000
  3 Ba1   0.00000 0.00000 0.00000
```

(This table is printed above, under “Core-level photoemission of Ba3Ta4Ga13, polymorph S3”.)

Its holes are made in a supercell of 36 atoms, in which a hole's images lie at least 10.1 Å away. It has no gap, so the electron stays in the cell, at the Fermi level.

A hole in Ga1's 1s shell, on a 4×4×3 mesh. The settings with the hole are below, and then the last cycles without it and with it.

```
ENCUT = 450
LREAL = Auto
NBANDS = 118
ISMEAR = 0
SIGMA = 0.1
NELECT = 203.0
METAGGA = R2SCAN
ICORELEVEL = 2
CLNT = 1
CLN = 1
CLL = 0
CLZ = 1

       N       E                     dE             d eps       ncg     rms          rms(c)
DAV:   6    -0.611610908554E+03    0.62035E-04   -0.91087E-04  4740   0.650E-02    0.133E-02
DAV:   7    -0.611610922998E+03   -0.14443E-04   -0.64192E-05  3140   0.225E-02
   1 F= -.61161092E+03 E0= -.61155284E+03  d E =-.116165E+00
the core state eigenenergies are
   1-  1s -10288.5524  2s  -1277.1076  2p  -1114.9071  3s   -150.0487  3p    -99.9870

       N       E                     dE             d eps       ncg     rms          rms(c)
DAV:  11    -0.744900690435E+03   -0.63870E-04   -0.29298E-04  4310   0.605E-02    0.248E-02
DAV:  12    -0.744900690491E+03   -0.56507E-07   -0.49718E-05  2790   0.232E-02
   1 F= -.74490069E+03 E0= -.74484341E+03  d E =-.114555E+00
```

The transitions use 720 bands on a 4×4×4 mesh, and are amplified 4e+06 times. These are VASP's rows round the strongest, with the energy in eV on its own scale and ε₂ along xx, yy and zz, cut of the off-diagonal columns, which aren't used:

```
  10236.721303409235      0.279291132278      0.242261800049      0.514005261924
  10236.745715585066      0.288975145579      0.276477442116      0.578623295273
  10236.770127760898      0.298958772371      0.328986450512      0.628871219472
  10236.794539936729      0.317157037426      0.378808718556      0.634083441464
  10236.818952112561      0.348253413731      0.409285698683      0.669567745671
  10236.843364288392      0.375980501640      0.398597361772      0.788619584522
  10236.867776464223      0.381653959661      0.346842478202      0.908238973653
  10236.892188640055      0.366958040263      0.295931248641      0.955827426207
  10236.916600815886      0.331544796388      0.267795074197      0.935944638942
  10236.941012991718      0.276899065176      0.237884492625      0.826130654611
  10236.965425167549      0.216862646299      0.193128548494      0.642082223729
  10236.989837343381      0.170502580159      0.163649536423      0.523266785148
  10237.014249519212      0.156534032092      0.184296713492      0.576039243748
```

In the strongest row the mean of xx, yy and zz is 0.546, so before any further broadening σ = 10236.9 eV × (0.546/4e+06) × 1020 Å³/(ħc = 1973.3 eV Å) = 0.0722 Mb, as 1 Å² is 100 Mb. The table's scale differs from the bands' by a constant, and on theirs that row is at 8.04 eV.

With the PAW file's arbitrary constant, the hole changes the energy by (-744.843) − (-611.553) = -133.291 eV, and the lowest empty level is at 2.217 eV, with the Fermi level at 2.220. So on the scale with that constant, which isn't the photon's energy, the transitions begin at -133.294 eV. This site stands for Ga1.

A hole in Ba1's 1s shell, on a 4×4×3 mesh. The settings with the hole are below, and then the last cycles without it and with it.

```
ENCUT = 450
LREAL = Auto
NBANDS = 113
ISMEAR = 0
SIGMA = 0.1
METAGGA = R2SCAN
ICORELEVEL = 2
CLNT = 2
CLN = 1
CLL = 0
CLZ = 1
NELECT = 193.0

       N       E                     dE             d eps       ncg     rms          rms(c)
DAV:   6    -0.612925108062E+03    0.24088E-03   -0.14425E-03  4995   0.847E-02    0.164E-02
DAV:   7    -0.612925137007E+03   -0.28944E-04   -0.12919E-04  3740   0.365E-02
   1 F= -.61292514E+03 E0= -.61286702E+03  d E =-.116244E+00
the core state eigenenergies are
  25-  1s -37378.6588  2s  -5931.0653  2p  -5324.5173  3s  -1258.3255  3p  -1062.7081
       3d   -778.9745  4s   -246.4545  4p   -182.7469  4d    -89.7192

       N       E                     dE             d eps       ncg     rms          rms(c)
DAV: 146    -0.367655623711E+02    0.50798E-02   -0.42923E-03  5030   0.170E-01    0.570E-01
DAV: 147    -0.367655568792E+02    0.54919E-05   -0.30853E-04  4085   0.416E-02
   1 F= -.36765557E+02 E0= -.36704634E+02  d E =-.121845E+00
```

The transitions use 720 bands on a 4×4×4 mesh, and are amplified 5e+07 times. These are VASP's rows round the strongest, with the energy in eV on its own scale and ε₂ along xx, yy and zz, cut of the off-diagonal columns, which aren't used:

```
  37260.719176303079      0.157277375841      0.242573831309      0.127843497014
  37260.743995544231      0.157844085231      0.240846913681      0.147572501428
  37260.768814785384      0.154320519588      0.232280794275      0.154150474550
  37260.793634026537      0.190921539929      0.246292772014      0.140640519130
  37260.818453267690      0.271815733103      0.297900686703      0.117284849636
  37260.843272508842      0.362807089818      0.353526589325      0.098179195593
  37260.868091749995      0.426972412169      0.367138391030      0.099116933151
  37260.892910991148      0.431842199876      0.328638215400      0.122949819192
  37260.917730232301      0.370488256728      0.273003521281      0.148098721602
  37260.942549473453      0.287292075150      0.241467549709      0.164302933732
  37260.967368714606      0.227142402816      0.240389638023      0.193846411627
  37260.992187955759      0.191272837714      0.246400998478      0.235771212569
  37261.017007196911      0.179619161982      0.239223019842      0.247512712299
```

In the strongest row the mean of xx, yy and zz is 0.298, so before any further broadening σ = 37260.9 eV × (0.298/5e+07) × 1020 Å³/(ħc = 1973.3 eV Å) = 0.0115 Mb, as 1 Å² is 100 Mb. The table's scale differs from the bands' by a constant, and on theirs that row is at 12.27 eV.

With the PAW file's arbitrary constant, the hole changes the energy by (-36.705) − (-612.867) = 576.162 eV, and the lowest empty level is at 2.229 eV, with the Fermi level at 2.241. So on the scale with that constant, which isn't the photon's energy, the transitions begin at 576.151 eV. This site stands for Ba1.

### The spectra

Each is the mean over directions and sites, broadened by a Gaussian of 0.7 eV and a Lorentzian of 0.4 eV. Energies are counted from where the reference's curve first reaches half its greatest height. Two crystals' maxima need not be the same features. So the reference's whole curve is moved, in steps of 0.01 eV up to 4 either way, and scaled, until it fits the other best by least squares, leaving out the last 4 eV. The misfit is the root mean square of what is left, as a share of the curve's own, and the shift is given only where that is under 15%. Transitions are kept up to 20 eV above the lowest empty level, or until bands run out, so an edge with weak low states ends soon after its main peak. A charged cell's images would raise a tightly bound final state by their energy and lower a free one by as much, so they aren't corrected for. The error bar is the largest of the difference between two crystals' image energies, the fit's own uncertainty, taken as half the range of shifts whose misfit is within a tenth of the best, and the spectra's step of 0.05 eV. Ta's edge in Ba3Ta4Ga13 wasn't calculated. In S3 these sites' edges stand in for their element's other sites: Ga5, Ga10 and Ga11 (of 26 sites); Ba2 and Ba3 (of 6 sites).

#### Ga

The curves' zero, the half height of BaGa4's, lies at -131.94 eV on the scale with the file's constant. The cross-sections are in Mb per atom.

| Energy (eV) | Ba3Ta4Ga13 (S3) | BaGa4 | Ta3Ga2 | BaGa2 |
| --- | --- | --- | --- | --- |
| -4.35 | 0.000201 | 0.00019 | 0.000111 | 0.000184 |
| -4.10 | 0.000243 | 0.000227 | 0.000139 | 0.000223 |
| -3.85 | 0.00029 | 0.000273 | 0.000172 | 0.000269 |
| -3.60 | 0.000345 | 0.000332 | 0.000207 | 0.000325 |
| -3.35 | 0.00041 | 0.0004 | 0.00025 | 0.000395 |
| -3.10 | 0.000488 | 0.00048 | 0.000303 | 0.000491 |
| -2.85 | 0.000587 | 0.00058 | 0.000374 | 0.000625 |
| -2.60 | 0.000715 | 0.00071 | 0.000478 | 0.000828 |
| -2.35 | 0.000887 | 0.000879 | 0.000658 | 0.00118 |
| -2.10 | 0.00113 | 0.00113 | 0.001 | 0.00192 |
| -1.85 | 0.00152 | 0.00152 | 0.00169 | 0.00347 |
| -1.60 | 0.00222 | 0.00227 | 0.00291 | 0.00616 |
| -1.35 | 0.00366 | 0.00382 | 0.00449 | 0.00934 |
| -1.10 | 0.00643 | 0.00673 | 0.00599 | 0.0116 |
| -0.85 | 0.0107 | 0.0109 | 0.00716 | 0.0121 |
| -0.60 | 0.0154 | 0.0151 | 0.00813 | 0.0117 |
| -0.35 | 0.0195 | 0.0187 | 0.00911 | 0.0113 |
| -0.10 | 0.023 | 0.0217 | 0.0101 | 0.0117 |
| +0.15 | 0.026 | 0.0245 | 0.011 | 0.0137 |
| +0.40 | 0.0284 | 0.0268 | 0.0118 | 0.0173 |
| +0.65 | 0.0303 | 0.0283 | 0.0125 | 0.0214 |
| +0.90 | 0.0318 | 0.0291 | 0.0137 | 0.0242 |
| +1.15 | 0.0328 | 0.0295 | 0.0158 | 0.0247 |
| +1.40 | 0.0329 | 0.0298 | 0.0186 | 0.0242 |
| +1.65 | 0.0327 | 0.031 | 0.0209 | 0.0243 |
| +1.90 | 0.0324 | 0.0335 | 0.0214 | 0.0249 |
| +2.15 | 0.0319 | 0.0362 | 0.0201 | 0.0254 |
| +2.40 | 0.0315 | 0.0373 | 0.0183 | 0.0264 |
| +2.65 | 0.0316 | 0.0372 | 0.017 | 0.0285 |
| +2.90 | 0.0326 | 0.0371 | 0.0172 | 0.0312 |
| +3.15 | 0.0338 | 0.037 | 0.019 | 0.0337 |
| +3.40 | 0.0347 | 0.0368 | 0.0221 | 0.0362 |
| +3.65 | 0.0349 | 0.0367 | 0.0249 | 0.0396 |
| +3.90 | 0.0346 | 0.0369 | 0.0268 | 0.0437 |
| +4.15 | 0.0347 | 0.0373 | 0.0288 | 0.0471 |
| +4.40 | 0.0354 | 0.0384 | 0.0309 | 0.0485 |
| +4.65 | 0.0362 | 0.0403 | 0.0319 | 0.0474 |
| +4.90 | 0.0369 | 0.0419 | 0.0316 | 0.0443 |
| +5.15 | 0.0373 | 0.0421 | 0.0315 | 0.0411 |
| +5.40 | 0.0376 | 0.0417 | 0.0327 | 0.0388 |
| +5.65 | 0.0381 | 0.0413 | 0.0351 | 0.0378 |
| +5.90 | 0.0386 | 0.0411 | 0.038 | 0.0383 |
| +6.15 | 0.0392 | 0.0414 | 0.0405 | 0.0405 |
| +6.40 | 0.0399 | 0.0418 | 0.0415 | 0.0437 |
| +6.65 | 0.041 | 0.0417 | 0.0412 | 0.0456 |
| +6.90 | 0.0427 | 0.0415 | 0.041 | 0.0444 |
| +7.15 | 0.0446 | 0.042 | 0.0421 | 0.0409 |
| +7.40 | 0.0463 | 0.0434 | 0.0439 | 0.0373 |
| +7.65 | 0.0471 | 0.0448 | 0.0454 | 0.0348 |
| +7.90 | 0.0475 | 0.0452 | 0.046 | 0.0332 |
| +8.15 | 0.0473 | 0.0447 | 0.0456 | 0.0322 |
| +8.40 | 0.0464 | 0.0438 | 0.0444 | 0.0313 |
| +8.65 | 0.0447 | 0.0424 | 0.0429 | 0.031 |
| +8.90 | 0.0429 | 0.0401 | 0.0421 | 0.0311 |
| +9.15 | 0.0413 | 0.0373 | 0.0422 | 0.0313 |
| +9.40 | 0.0398 | 0.0342 | 0.0426 | 0.0312 |
| +9.65 | 0.0377 | 0.0311 | 0.0422 | 0.0303 |
| +9.90 | 0.0352 | 0.0284 | 0.0406 | 0.0295 |
| +10.15 | 0.0327 | 0.0268 | 0.0387 | 0.03 |
| +10.40 | 0.0308 | 0.0258 | 0.0376 | 0.0318 |
| +10.65 | 0.0292 | 0.025 | 0.0366 | 0.0336 |
| +10.90 | 0.028 | 0.0243 | 0.0353 | 0.0346 |
| +11.15 | 0.0269 | 0.0239 | 0.0345 | 0.0343 |
| +11.40 | 0.0262 | 0.0239 | 0.0351 | 0.0325 |
| +11.65 | 0.0259 | 0.0241 | 0.0371 | 0.0295 |
| +11.90 | 0.026 | 0.0243 | 0.0395 | 0.0265 |
| +12.15 | 0.0262 | 0.0244 | 0.0418 | 0.025 |
| +12.40 | 0.0262 | 0.0244 | 0.0435 | 0.0244 |
| +12.65 | 0.0257 | 0.0242 | 0.0439 | 0.0239 |
| +12.90 | 0.0251 | 0.0243 | 0.0426 | 0.0237 |
| +13.15 | 0.0246 | 0.0247 | 0.0401 | 0.0238 |
| +13.40 | 0.0244 | 0.0255 | 0.0376 | 0.0246 |
| +13.65 | 0.0244 | 0.0262 | 0.0358 | 0.0259 |
| +13.90 | 0.0248 | 0.0262 | 0.0347 | 0.0272 |
| +14.15 | 0.0254 | 0.0261 | 0.0337 | 0.0275 |
| +14.40 | 0.026 | 0.0259 | 0.0327 | 0.0271 |
| +14.65 | 0.0263 | 0.0254 | 0.0317 | 0.0269 |
| +14.90 | 0.0263 | 0.0248 | 0.0306 | 0.0276 |
| +15.15 | 0.0263 | 0.0249 | 0.0296 | 0.0291 |
| +15.40 | 0.0263 | 0.0258 | 0.0292 | 0.0307 |
| +15.65 | 0.0262 | 0.0265 | 0.0287 | 0.0312 |
| +15.90 | 0.0258 | 0.0264 | 0.0276 | 0.0299 |
| +16.15 | 0.0255 | 0.0261 | 0.0263 | 0.0272 |
| +16.40 | 0.0255 | 0.0263 | 0.0252 | 0.0251 |
| +16.65 | 0.0258 | 0.0273 | 0.0244 | 0.0244 |
| +16.90 | 0.0262 | 0.0281 | 0.0238 | 0.0243 |
| +17.15 | 0.0265 | 0.0279 | 0.0235 | 0.0242 |
| +17.40 | 0.0265 | 0.0269 | 0.0233 | 0.0244 |
| +17.65 | 0.0263 | 0.0262 |  |  |
| +17.90 |  | 0.0262 |  |  |
| +18.15 |  | 0.0266 |  |  |

#### Ba

The curves' zero, the half height of BaGa4's, lies at 581.59 eV on the scale with the file's constant. The cross-sections are in Mb per atom.

| Energy (eV) | Ba3Ta4Ga13 (S3) | BaGa4 | BaGa2 |
| --- | --- | --- | --- |
| -8.85 | 0.0000161 | 0.0000144 | 0.0000118 |
| -8.60 | 0.0000193 | 0.000018 | 0.000014 |
| -8.35 | 0.000023 | 0.0000218 | 0.0000167 |
| -8.10 | 0.0000273 | 0.000026 | 0.0000202 |
| -7.85 | 0.0000326 | 0.0000311 | 0.0000246 |
| -7.60 | 0.0000394 | 0.0000374 | 0.0000304 |
| -7.35 | 0.0000483 | 0.0000456 | 0.0000385 |
| -7.10 | 0.0000609 | 0.0000564 | 0.0000502 |
| -6.85 | 0.0000808 | 0.0000724 | 0.0000683 |
| -6.60 | 0.000117 | 0.0000994 | 0.0000985 |
| -6.35 | 0.00019 | 0.000151 | 0.000159 |
| -6.10 | 0.000322 | 0.000251 | 0.000298 |
| -5.85 | 0.000514 | 0.000411 | 0.000579 |
| -5.60 | 0.000733 | 0.000608 | 0.000983 |
| -5.35 | 0.000947 | 0.000821 | 0.0013 |
| -5.10 | 0.00115 | 0.00106 | 0.00132 |
| -4.85 | 0.00136 | 0.00134 | 0.00112 |
| -4.60 | 0.00155 | 0.00162 | 0.000879 |
| -4.35 | 0.00173 | 0.00183 | 0.000715 |
| -4.10 | 0.0019 | 0.00191 | 0.000639 |
| -3.85 | 0.00206 | 0.00194 | 0.000682 |
| -3.60 | 0.00221 | 0.00199 | 0.00087 |
| -3.35 | 0.00231 | 0.00216 | 0.00114 |
| -3.10 | 0.00231 | 0.00241 | 0.00133 |
| -2.85 | 0.00222 | 0.00261 | 0.00139 |
| -2.60 | 0.00209 | 0.00263 | 0.00141 |
| -2.35 | 0.00199 | 0.00251 | 0.00152 |
| -2.10 | 0.00197 | 0.00239 | 0.00174 |
| -1.85 | 0.00199 | 0.00234 | 0.00205 |
| -1.60 | 0.00204 | 0.00232 | 0.00248 |
| -1.35 | 0.00214 | 0.0023 | 0.00296 |
| -1.10 | 0.0023 | 0.00233 | 0.00333 |
| -0.85 | 0.00251 | 0.00242 | 0.00346 |
| -0.60 | 0.00274 | 0.00258 | 0.0034 |
| -0.35 | 0.00298 | 0.00293 | 0.00335 |
| -0.10 | 0.00326 | 0.00347 | 0.00341 |
| +0.15 | 0.00359 | 0.004 | 0.00357 |
| +0.40 | 0.00389 | 0.00436 | 0.00381 |
| +0.65 | 0.00415 | 0.00455 | 0.00409 |
| +0.90 | 0.00441 | 0.00471 | 0.00427 |
| +1.15 | 0.00468 | 0.00493 | 0.00423 |
| +1.40 | 0.00494 | 0.00515 | 0.00407 |
| +1.65 | 0.00513 | 0.00521 | 0.00393 |
| +1.90 | 0.00522 | 0.00503 | 0.00395 |
| +2.15 | 0.00522 | 0.00472 | 0.0042 |
| +2.40 | 0.00519 | 0.00447 | 0.00467 |
| +2.65 | 0.00516 | 0.00432 | 0.00522 |
| +2.90 | 0.00517 | 0.00419 | 0.00553 |
| +3.15 | 0.00525 | 0.00404 | 0.00556 |
| +3.40 | 0.00532 | 0.00395 | 0.00561 |
| +3.65 | 0.00532 | 0.004 | 0.00588 |
| +3.90 | 0.00521 | 0.00422 | 0.00639 |
| +4.15 | 0.00505 | 0.00456 | 0.00704 |
| +4.40 | 0.00494 | 0.00487 | 0.00757 |
| +4.65 | 0.00493 | 0.00499 | 0.00776 |
| +4.90 | 0.00502 | 0.00499 | 0.00759 |
| +5.15 | 0.00516 | 0.00514 | 0.00718 |
| +5.40 | 0.00533 | 0.00552 | 0.00668 |
| +5.65 | 0.00549 | 0.00606 | 0.00621 |
| +5.90 | 0.0056 | 0.00665 | 0.00584 |
| +6.15 | 0.00566 | 0.00711 | 0.00565 |
| +6.40 | 0.00573 | 0.00725 | 0.00569 |
| +6.65 | 0.00583 | 0.00717 | 0.00589 |
| +6.90 | 0.0059 | 0.00697 | 0.00607 |
| +7.15 | 0.00592 | 0.00674 | 0.00609 |
| +7.40 | 0.00593 | 0.00657 | 0.00594 |
| +7.65 | 0.00595 | 0.00653 | 0.00567 |
| +7.90 | 0.00597 | 0.00657 | 0.00542 |
| +8.15 | 0.00598 | 0.00658 | 0.00535 |
| +8.40 | 0.00599 | 0.00661 | 0.00544 |
| +8.65 | 0.00605 | 0.00681 | 0.00559 |
| +8.90 | 0.00614 | 0.00704 | 0.00566 |
| +9.15 | 0.00623 | 0.00719 | 0.00552 |
| +9.40 | 0.00626 | 0.0072 | 0.00526 |
| +9.65 | 0.00618 | 0.00693 | 0.00507 |
| +9.90 | 0.00597 | 0.00633 | 0.00496 |
| +10.15 | 0.00567 | 0.00573 | 0.00484 |
| +10.40 | 0.00537 | 0.00539 | 0.00465 |
| +10.65 | 0.00515 | 0.00526 | 0.00446 |
| +10.90 | 0.00501 | 0.00513 | 0.00434 |
| +11.15 | 0.00496 | 0.00501 | 0.00428 |
| +11.40 | 0.00496 | 0.00492 | 0.00421 |
| +11.65 | 0.00499 | 0.00483 | 0.00409 |
| +11.90 | 0.00501 | 0.00478 | 0.00395 |
| +12.15 | 0.00502 | 0.00473 | 0.00387 |
| +12.40 | 0.00508 | 0.00464 | 0.004 |
| +12.65 | 0.00524 | 0.00458 | 0.00434 |
| +12.90 | 0.00543 | 0.0047 | 0.00464 |
| +13.15 |  | 0.00493 | 0.00476 |
| +13.40 |  |  | 0.00481 |

| Element | Phase | Fitted shift (eV) | The fit's uncertainty (eV) | Difference of image energies (eV) |
| --- | --- | --- | --- | --- |
| Ga | Ba3Ta4Ga13 (S3) | +0.18 | 0.22 | none |
| Ba | Ba3Ta4Ga13 (S3) | +0.08 | 0.57 | none |

| Element | Phase | Reference | Up to five most prominent maxima, in eV (height in Mb) | Misfit to the reference (%) | Shift that aligns them (eV) |
| --- | --- | --- | --- | --- | --- |
| Ga | Ba3Ta4Ga13 (S3) | BaGa4 | +1.3 (0.033), +8.0 (0.0475) | 8.8 | +0.18 ± 0.22 |
| Ga | BaGa4 | BaGa4 | +7.8 (0.0452), +13.8 (0.0263), +17.0 (0.0281) | the reference |  |
| Ga | Ta3Ga2 | BaGa4 | +1.8 (0.0215), +7.9 (0.046), +12.6 (0.044) | 23.3 | shapes differ |
| Ga | BaGa2 | BaGa4 | +4.4 (0.0485), +6.7 (0.0456), +11.0 (0.0346), +15.6 (0.0313) | 19.6 | shapes differ |
| Ba | Ba3Ta4Ga13 (S3) | BaGa4 | -3.2 (0.00232), +3.5 (0.00533), +9.3 (0.00626) | 13.2 | +0.08 ± 0.57 |
| Ba | BaGa4 | BaGa4 | -2.7 (0.00264), +1.6 (0.00522), +6.4 (0.00725), +9.3 (0.00722) | the reference |  |
| Ba | BaGa2 | BaGa4 | -5.2 (0.00135), +1.0 (0.00428), +4.6 (0.00776), +7.0 (0.0061), +8.8 (0.00566) | 20.1 | shapes differ |

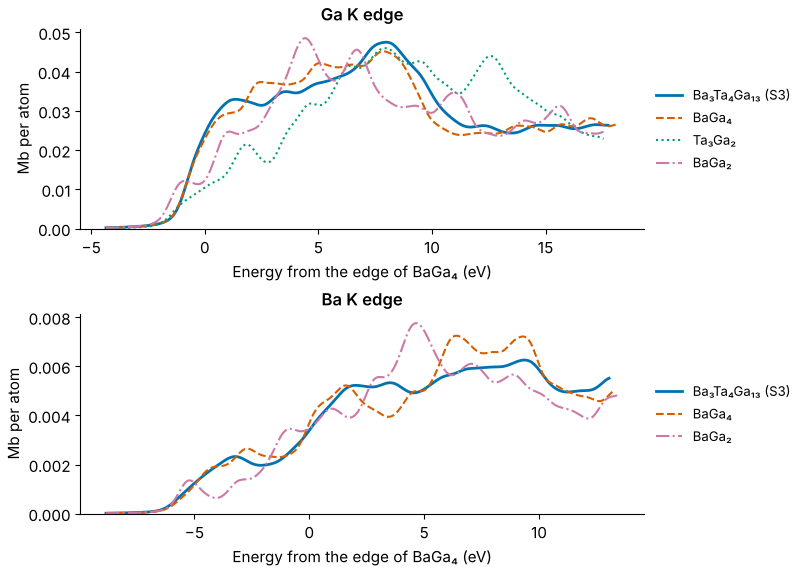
The K edges of a powder of Ba3Ta4Ga13 (S3) and of its competing phases, with a whole core hole, in r²SCAN. Lines are broadened by a Gaussian of 0.7 eV and a Lorentzian of 0.4 eV. The hole's lifetime isn't included, and would blur a heavy element's edge much more.

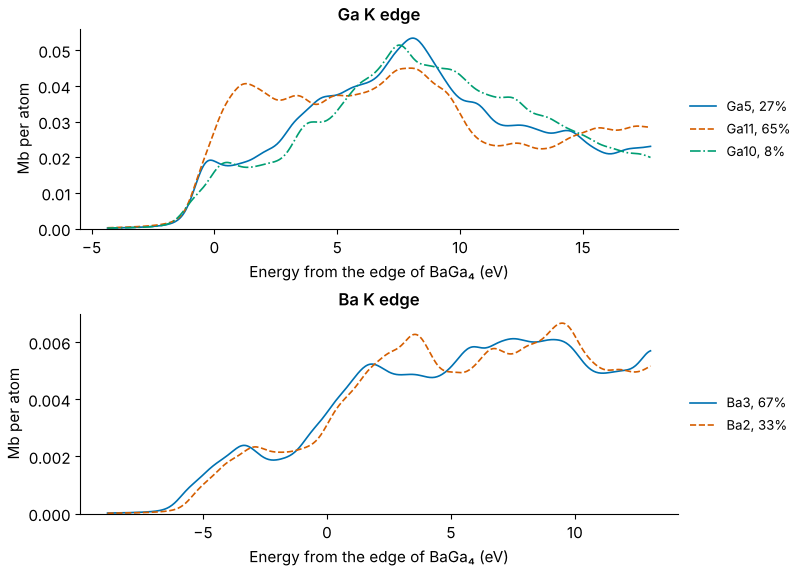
The K edges of single sites of Ba3Ta4Ga13 (S3), each with the share of the element's atoms that it stands for.

Each is the whole time from the start to the converged result. Like runs can differ several times over from one machine to another.

```
```

